# Simulated properties of SrVPo3, polymorph S3

The nominal charges in SrVPo3 are Sr +2, V +4 and Po -2. A structure search gave the polymorphs and their orderings their names. “The learned potential” is the interatomic potential of that search. PET-MAD and PET-OMat are open learned potentials, and are named wherever they're used. Our DFT code, like VASP, is a plane-wave DFT code. These logs supplement a report on the compound, whose other calculations supply the inputs that aren't derived here.

S3, an ordered state, as partly relaxed in r²SCAN+rVV10 with no U, in fractional coordinates:
P1; a 6.850, b 7.021, c 13.924, α 89.8, β 86.6, γ 89.4
Sr 0.024 0.004 0.880
Sr 0.996 0.499 0.120
Sr 0.523 0.503 0.877
Sr 0.484 0.000 0.122
V 0.964 0.250 0.500
V 0.537 0.996 0.500
V 0.963 0.746 0.501
V 0.518 0.501 0.494
Po 0.680 0.248 0.360
Po 0.187 0.502 0.376
Po 0.194 0.000 0.385
Po 0.983 0.000 0.128
Po 0.307 0.747 0.619
Po 0.794 0.500 0.635
Po 0.693 0.747 0.360
Po 0.027 0.503 0.883
Po 0.302 0.244 0.617
Po 0.813 0.006 0.639
Po 0.520 0.005 0.884
Po 0.493 0.500 0.119
Sr has 5 or 6 Po at 3.30–3.87 Å; V has 6 Po at 2.75–2.94 Å.
By those neighbours, the Sr polyhedra share corners and edges with one another and form sheets; the V polyhedra share edges with one another and form sheets. All the bonds between cations and anions together form a three-dimensional network.

A calculation below may use another cell or other axes, or relax the structure again.

## Magnetism of SrVPo3, polymorph S3

These runs look for the magnetic ground state. They fix a Hubbard U, try several fillings of the open shells, and go on to compare spin orders where there are any to compare.

Starting structure, polymorph S3, from a relaxation in r²SCAN+rVV10 that didn't meet its tolerances
atoms  volume (Å³ an atom)
20     33.421

Our DFT code, linear response in r²SCAN+U, polymorph S3, in a first state, with U in = V 4.0 eV, cell repeated 1×1×1
Crystal: 20 atoms, lattice volume = 668.422 Å³
V (atom 0 and its equivalents): n₀ = 3.6932, χ₀ = -0.3859 eV⁻¹, χ = -0.1452 eV⁻¹, U = 4.297 eV
V (atom 1 and its equivalents): n₀ = 3.8436, χ₀ = -0.3584 eV⁻¹, χ = -0.1383 eV⁻¹, U = 4.436 eV
V (atom 2 and its equivalents): n₀ = 3.8360, χ₀ = -0.3792 eV⁻¹, χ = -0.1389 eV⁻¹, U = 4.565 eV
V (atom 3 and its equivalents): n₀ = 3.6992, χ₀ = -0.3747 eV⁻¹, χ = -0.1441 eV⁻¹, U = 4.268 eV

Our DFT code, linear response in r²SCAN+U, polymorph S3, in the lowest state of the search below, with U in = V 4.39 eV, cell repeated 1×1×1
Crystal: 20 atoms, lattice volume = 668.422 Å³
V (atom 0 and its equivalents): n₀ = 3.8246, χ₀ = -0.3157 eV⁻¹, χ = -0.1339 eV⁻¹, U = 4.292 eV
V (atom 1 and its equivalents): n₀ = 3.8265, χ₀ = -0.3245 eV⁻¹, χ = -0.1351 eV⁻¹, U = 4.311 eV
V (atom 2 and its equivalents): n₀ = 3.6771, χ₀ = -0.3581 eV⁻¹, χ = -0.1411 eV⁻¹, U = 4.293 eV
V (atom 3 and its equivalents): n₀ = 3.6840, χ₀ = -0.3531 eV⁻¹, χ = -0.1409 eV⁻¹, U = 4.265 eV



Occupation-matrix control in r²SCAN+U, polymorph S3, V with 1 electrons: 5 of 5 starts converged (the shell has 5 high-spin fillings), and the lowest 5 are listed
start            above lowest (eV an ion)  gap (eV)  moments (μB)
↑ xy, ↓ none     0.0000                    0.00      V |m| 2.55 to 2.76 Po |m| 0.00 to 0.12
↑ yz, ↓ none     0.0013                    0.00      V |m| 2.54 to 2.76 Po |m| 0.00 to 0.11
↑ x2-y2, ↓ none  0.0222                    0.00      V |m| 2.52 to 2.75 Po |m| 0.04 to 0.14
↑ xz, ↓ none     0.0224                    0.00      V |m| 2.53 to 2.75 Po |m| 0.03 to 0.12
↑ z2, ↓ none     0.1110                    0.00      V |m| 2.52 to 2.59 Po |m| 0.05 to 0.19

The routes to the ground state at that U, polymorph S3. Each is named for its start, which the run is free to leave. The fillings tried have the nominal charge's count of electrons, or one within an electron of it. Where none of them beat the state that the search began with, an element's lowest filling is that state's
route                          E (eV)         gap (eV)  moments (μB)
lowest of all                  -228750.91223  0.0       V -2.71,+2.76,-2.51,+2.52 Po |m| 0.00 to 0.12
each element's lowest filling  -228750.69292  0.0       V +2.75,+2.76,+2.55,+2.55 Po |m| 0.00 to 0.12
Our code's search              -228750.91223  0.0       V -2.71,+2.76,-2.51,+2.52 Po |m| 0.00 to 0.12
U-ramping                      not converged            none

Unlike fillings after relaxation of the cell and atoms in r²SCAN+U+D4, polymorph S3. The spin orders are calculated on filling 1
state                      atoms  volume (Å³ an atom)  space group  E (eV)         gap (eV)  moments (μB)
filling 1                  20     34.768               P1           -228762.32536  0.0       V +2.85,+2.84,+2.79,+2.79
filling 2 (stopped short)  20     33.421               P1           -228758.47008  0.0       V +2.51,+2.51,+2.75,+2.57 Po |m| 0.03 to 0.14

The primitive cell to which the supercells and wavevectors below refer, and its spins, polymorph S3
a =   7.8795  -0.0370  -0.6002  (Å; length 7.902)
b =   0.0438   6.9022  -0.0460  (Å; length 6.902)
c =  -0.2741  -0.0382  12.8063  (Å; length 12.809)
element  fractional position   moment (μB)
V        0.0000 0.2496 0.4993  +2.85
V        0.4947 0.0008 0.4955  +2.84
V        1.0000 0.7507 0.4993  +2.79
V        0.5050 0.4995 0.5052  +2.79

The order that is called the lowest from here on, polymorph S3
uduududd in 100/020/001
By total energy a primitive cell, a run in another supercell lies below it, because the two supercells' parallel starts differ by more than its lead over that run. That can come from their k-meshes, or from a parallel start trapped in a higher state, which would flatter its supercell's orders, so this order may not be the lowest.

The lowest order after its own relaxation in r²SCAN+U+D4, polymorph S3. A supercell has its own k-mesh, so this energy doesn't compare with the primitive cell's
state         atoms  volume (Å³ an atom)  space group  E (eV)         gap (eV)  moments (μB)
lowest order  40     34.76                P1           -457524.65355  1.054     V +2.81,-2.81,+2.79,+2.79,-2.81,+2.81,-2.79,-2.79



Our DFT code, the lowest of the runs with spin–orbit coupling, polymorph S3. Fully relativistic potentials give this energy a zero of its own.
r²SCAN+U gives a shell that isn't half full too little orbital moment, in an f shell by several times, so its orbital and total moments here are unreliable
Magnetization: |M| = 0.0000 μB,  M = (-0.0000, +0.0000, -0.0000) μB
E sigma→0 (E₀):  -455988.580180 eV
--- Hubbard shell moments (per corrected site; Tr N in electrons; μ in μ_B) ---
  shell 0 (V): Tr N=3.5745  μ_S=(+3.0584, -0.2070, -0.0496)  μ_L=(+0.0136, -0.0059, +0.0151)  μ=(+3.0721, -0.2129, -0.0345)
  shell 1 (V): Tr N=3.5572  μ_S=(-3.0582, +0.2062, +0.0493)  μ_L=(-0.0087, +0.0029, -0.0126)  μ=(-3.0670, +0.2091, +0.0367)
  shell 2 (V): Tr N=3.5576  μ_S=(+3.0609, -0.2055, -0.0505)  μ_L=(+0.0078, +0.0011, +0.0125)  μ=(+3.0688, -0.2044, -0.0381)
  shell 3 (V): Tr N=3.5435  μ_S=(+3.0618, -0.2064, -0.0494)  μ_L=(+0.0050, -0.0019, +0.0095)  μ=(+3.0669, -0.2083, -0.0399)
  shell 4 (V): Tr N=3.5745  μ_S=(-3.0584, +0.2070, +0.0496)  μ_L=(-0.0136, +0.0059, -0.0151)  μ=(-3.0721, +0.2129, +0.0345)
  (the other shells' lines are left out)

Our DFT code, high-frequency dielectric response in HSE06, polymorph S3
The run had next to no gap, or gave an implausible tensor, so it sets no share of exact exchange, and the final method is HSE06+D4.

### Limits

An order is the lowest only among the collinear ones that were tried, and on the one state of the open shells that they started from. Any temperature is for classical spins with fitted couplings. For an open f shell that isn't half filled, those leave out the shell's large anisotropy, and the temperature is no prediction.

## The Hubbard U of SrVPo3, polymorph S3

Semilocal functionals spread the electrons of a partly filled d or f shell too far, because each electron partly repels itself. DFT+U adds a penalty on fractional occupations of that shell, and its strength U has to come from somewhere. Here it is calculated in two ways, in VASP 6.6.1 with r²SCAN.

The structure is polymorph S3. These are its lattice vectors in Å, and its atoms with their fractional coordinates:

```
   6.8500    0.0000    0.0000
   0.0717    7.0210    0.0000
   0.8378    0.0469   13.8983
1 V 0.9638 0.2502 0.4996
2 V 0.5369 0.9958 0.4996
3 V 0.9628 0.7461 0.5015
4 V 0.5185 0.5006 0.4944
5 Sr 0.0244 0.0042 0.8804
6 Sr 0.9956 0.4988 0.1203
7 Sr 0.5228 0.5034 0.8773
8 Sr 0.4841 0.9996 0.1221
9 Po 0.6804 0.2476 0.3598
10 Po 0.1872 0.5024 0.3761
11 Po 0.1942 0.9999 0.3853
12 Po 0.9832 0.9996 0.1275
13 Po 0.3068 0.7472 0.6186
14 Po 0.7936 0.5003 0.6353
15 Po 0.6927 0.7471 0.3599
16 Po 0.0270 0.5031 0.8831
17 Po 0.3015 0.2436 0.6168
18 Po 0.8126 0.0058 0.6391
19 Po 0.5200 0.0047 0.8838
20 Po 0.4928 0.4998 0.1185
```

### The U that matches a hybrid functional

A hybrid functional removes part of the same self-interaction error as a U does, with no parameter for each element. So one way to fix U is to ask at which value r²SCAN+U leaves the same moment on the open shell as HSE06 does. That moment measures how far the shell's electrons are shared with its neighbours. All these runs have the cell of 20 atoms, a 2×2×1 k-mesh and a cutoff of 500 eV, so that they can be compared directly. The U has Dudarev's form, in which it stands for U − J. The runs at U = 6 eV start from free atoms, like that at 4, as not every step away from it settled. Any other run, and HSE06, goes on from its orbitals. The inputs shown are excerpts, and the cycles shown are the last start's last. HSE06 has PRECFOCK = Fast. In the tables of moments, ion 1 is V, ion 2 is V, ion 3 is V, ion 4 is V.

#### r²SCAN+U at U = 0 eV

```
DAV:  18    -0.870932410733E+03   -0.24475E-04   -0.14445E-04  2600   0.670E-02    0.222E-02
DAV:  19    -0.870932422893E+03   -0.12160E-04   -0.69836E-05  2264   0.454E-02
   1 F= -.87093242E+03 E0= -.87091943E+03  d E =-.259957E-01  mag=     6.7028

 magnetization (x)
# of ion       s       p       d       f       tot
    1        0.012   0.012   1.690  -0.000   1.714
    2        0.013   0.013   1.701  -0.000   1.727
    3        0.012   0.012   1.696  -0.000   1.720
    4        0.012   0.011   1.675  -0.000   1.698
```

| Spin | Highest filled level (eV) | Lowest empty level (eV) |
| --- | --- | --- |
| 1 | 3.0058 | 3.1957 |
| 2 | 3.0817 | 3.5247 |

The number of filled bands differs between k-points. A band crosses the Fermi level on this mesh, so there is no gap.

#### r²SCAN+U at U = 2 eV

```
DAV:  24    -0.865171700732E+03   -0.36229E-04   -0.11610E-04  2576   0.813E-02    0.310E-02
DAV:  25    -0.865171713023E+03   -0.12291E-04   -0.59013E-05  2328   0.554E-02
   1 F= -.86517171E+03 E0= -.86515391E+03  d E =-.356084E-01  mag=     8.3657

 magnetization (x)
# of ion       s       p       d       f       tot
    1        0.014   0.015   1.937  -0.000   1.965
    2        0.014   0.016   1.958  -0.000   1.988
    3        0.014   0.015   1.948  -0.000   1.977
    4        0.013   0.014   1.932  -0.000   1.959
```

| Spin | Highest filled level (eV) | Lowest empty level (eV) |
| --- | --- | --- |
| 1 | 2.9742 | 3.2241 |
| 2 | 3.0278 | 3.1016 |

The number of filled bands differs between k-points. A band crosses the Fermi level on this mesh, so there is no gap.

#### r²SCAN+U at U = 4 eV

```
ENCUT = 500
LASPH = True
LMAXMIX = 6
EDIFF = 1.9999999999999998e-05
ISMEAR = 0
SIGMA = 0.1
ISPIN = 2
LDAU = True
LDAUTYPE = 2
LDAUL = 2 -1 -1
LDAUU = 4 0 0
LDAUJ = 0 0 0
METAGGA = R2SCAN
ISTART = 0
ICHARG = 2
```

```
DAV:  38    -0.860400961405E+03   -0.21628E-04   -0.47241E-05  2208   0.736E-02    0.151E-02
DAV:  39    -0.860400979813E+03   -0.18408E-04   -0.66561E-05  2408   0.443E-02
   1 F= -.86040098E+03 E0= -.86039870E+03  d E =-.455384E-02  mag=     9.9850

 magnetization (x)
# of ion       s       p       d       f       tot
    1        0.015   0.017   2.159   0.000   2.191
    2        0.015   0.018   2.249   0.000   2.282
    3        0.015   0.017   2.168   0.000   2.201
    4        0.015   0.015   2.109   0.000   2.139
```

| Spin | Highest filled level (eV) | Lowest empty level (eV) |
| --- | --- | --- |
| 1 | 2.8083 | 3.1722 |
| 2 | 2.8225 | 3.0970 |

The number of filled bands differs between k-points. A band crosses the Fermi level on this mesh, so there is no gap.

#### r²SCAN+U at U = 6 eV

```
DAV:  68    -0.856184203822E+03   -0.61103E-04   -0.92049E-05  2416   0.743E-02    0.322E-02
DAV:  69    -0.856184207672E+03   -0.38501E-05   -0.47178E-05  2408   0.458E-02
   1 F= -.85618421E+03 E0= -.85616646E+03  d E =-.354930E-01  mag=     9.5100

 magnetization (x)
# of ion       s       p       d       f       tot
    1        0.015   0.017   2.201   0.000   2.234
    2        0.015   0.017   2.214   0.000   2.247
    3        0.015   0.016   2.184   0.000   2.215
    4        0.015   0.016   2.175   0.000   2.207
```

| Spin | Highest filled level (eV) | Lowest empty level (eV) |
| --- | --- | --- |
| 1 | 3.0818 | 3.1681 |
| 2 | 2.8472 | 3.1354 |

The number of filled bands differs between k-points. A band crosses the Fermi level on this mesh, so there is no gap.

#### HSE06

```
ENCUT = 500
LASPH = True
LMAXMIX = 6
EDIFF = 7.999999999999999e-05
ISMEAR = 0
SIGMA = 0.1
ISPIN = 2
GGA = PE
LHFCALC = True
HFSCREEN = 0.20787
PRECFOCK = Fast
ISTART = 1
ICHARG = 0
```

```
DAV:  35    -0.138371885074E+03   -0.81873E-04   -0.35817E-04  2368   0.118E-01    0.147E-01
DAV:  36    -0.138371952832E+03   -0.67758E-04   -0.35222E-04  2368   0.106E-01
   1 F= -.13837195E+03 E0= -.13836330E+03  d E =-.173125E-01  mag=     8.5020

 magnetization (x)
# of ion       s       p       d       f       tot
    1        0.010   0.013   1.894  -0.000   1.917
    2        0.011   0.015   2.040  -0.000   2.066
    3        0.010   0.013   1.904  -0.000   1.927
    4        0.010   0.013   2.017  -0.000   2.040
```

| Spin | Highest filled level (eV) | Lowest empty level (eV) |
| --- | --- | --- |
| 1 | 2.7538 | 3.1455 |
| 2 | 2.9343 | 2.9947 |

The number of filled bands differs between k-points. A band crosses the Fermi level on this mesh, so there is no gap.

#### Matching

Every run is a metal, so the gap fixes no U.

V's mean moment is 1.9638 μB in HSE06, and 1.9438 and 2.1712 at U = 2 and 4 eV. So U = 2 + 2 × (1.9638 − 1.9438) / (2.1712 − 1.9438) = 2.18 eV. Atom by atom the same working gives 1.65, 2.56, 1.65, 2.96, and those that match have a standard deviation of 0.57 eV. The moment changes by 0.1137 μB per eV there, so its last printed digit is worth 0.01 eV. In quadrature these give ± 0.57 eV, which is numerical only.

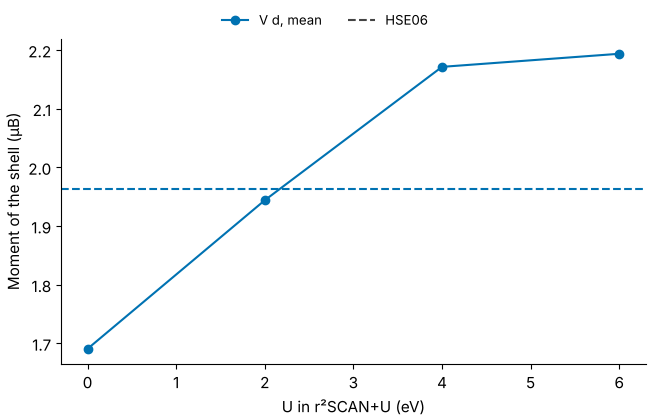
The open shell's moment in r²SCAN+U against U. The dashed lines are HSE06's values on the same cell and k-mesh.

### Linear response

The exact energy is straight between whole numbers of electrons, and a semilocal functional's is curved. DFT+U assumes that the same should hold for one shell. Linear response measures that curvature. The levels of one atom's shell are lowered by a small amount α, and the shell's electrons N are counted. With the density held the answer is χ₀ = dN/dα, which comes from the orbitals mixing anew, and in a metal also from their refilling. Once the density is self-consistent it is χ, which the electrons' repulsion has made smaller. Then U = 1/χ − 1/χ₀. In VASP the shift is LDAUTYPE = 3, whose LDAUU and LDAUJ lower the two spins' levels. It can't be joined with a U, so the state that answers is plain r²SCAN's. A meta-GGA's potential depends on the kinetic-energy density too, so that is held along with the density. The occupation matrices are held with them, which is why the bare count is read from the table of charges. Only the shifted atom's own answer is inverted, and not the matrix over all sites.

#### V (atom 1), in a cell of 20 atoms

The cell is the primitive one, which puts the shifted atom's nearest image 6.85 Å away, and the k-mesh is 4×4×2. The shifted atom is made a species of its own, so these outputs number the ions anew, with it as ion 1. Of the other V, ion 18 lies 3.44 Å from it, ion 19 lies 3.48 Å from it, ion 20 lies 3.51 Å from it.

The main lines of the ground state's input and its cycles, both from its last start if it needed several, the shell's occupation matrix for each spin, and the charges and moments:

```
ENCUT = 500
LASPH = True
LMAXMIX = 6
EDIFF = 4e-07
ISMEAR = 0
SIGMA = 0.1
ISPIN = 2
METAGGA = R2SCAN
LDAU = True
LDAUTYPE = 3
LDAUL = 2 -1 -1 2
LDAUU = 0 0 0 0
LDAUJ = 0 0 0 0
ISTART = 0
ICHARG = 2
```

```
       N       E                     dE             d eps       ncg     rms          rms(c)
DAV:   1     0.890879936950E+04    0.89088E+04   -0.12653E+05 20880   0.446E+03
DAV:   2     0.256553662972E+04   -0.63433E+04   -0.60939E+04 18856   0.201E+03
DAV:   3    -0.822041849942E+02   -0.26477E+04   -0.25917E+04 22904   0.881E+02
DAV:   4    -0.829686185616E+03   -0.74748E+03   -0.72136E+03 28160   0.553E+02
DAV:   5    -0.959242038597E+03   -0.12956E+03   -0.12453E+03 28136   0.244E+02
DAV:   6    -0.977409589631E+03   -0.18168E+02   -0.17674E+02 28144   0.126E+02    0.721E+01
DAV:   7    -0.867622219779E+03    0.10979E+03   -0.12867E+02 22184   0.867E+01    0.152E+01
DAV:   8    -0.870488196446E+03   -0.28660E+01   -0.29648E+01 27608   0.374E+01    0.123E+01
DAV:   9    -0.870698737070E+03   -0.21054E+00   -0.60297E+00 26600   0.180E+01    0.876E+00
DAV:  10    -0.870626637074E+03    0.72100E-01   -0.22822E+00 26496   0.801E+00    0.630E+00
DAV:  11    -0.870704095788E+03   -0.77459E-01   -0.16211E+00 25392   0.649E+00    0.466E+00
DAV:  12    -0.870757788145E+03   -0.53692E-01   -0.85919E-01 24352   0.557E+00    0.269E+00
DAV:  13    -0.870795900449E+03   -0.38112E-01   -0.17773E-01 25896   0.298E+00    0.174E+00
DAV:  14    -0.870807426605E+03   -0.11526E-01   -0.14596E-01 24040   0.286E+00    0.140E+00
DAV:  15    -0.870818784865E+03   -0.11358E-01   -0.34763E-02 26296   0.118E+00    0.127E+00
DAV:  16    -0.870817142148E+03    0.16427E-02   -0.83745E-03 25216   0.868E-01    0.944E-01
DAV:  17    -0.870819918041E+03   -0.27759E-02   -0.66913E-03 23736   0.588E-01    0.514E-01
DAV:  18    -0.870820894720E+03   -0.97668E-03   -0.53195E-03 23456   0.660E-01    0.284E-01
DAV:  19    -0.870820944234E+03   -0.49514E-04   -0.15809E-03 26352   0.285E-01    0.262E-01
DAV:  20    -0.870821194506E+03   -0.25027E-03   -0.62835E-04 24240   0.156E-01    0.738E-02
DAV:  21    -0.870821231903E+03   -0.37397E-04   -0.21862E-04 24832   0.104E-01    0.938E-02
DAV:  22    -0.870821258102E+03   -0.26199E-04   -0.92392E-05 22992   0.593E-02    0.277E-02
DAV:  23    -0.870821271246E+03   -0.13144E-04   -0.45531E-05 19496   0.322E-02    0.365E-02
DAV:  24    -0.870821278919E+03   -0.76726E-05   -0.16496E-05 17528   0.199E-02    0.250E-02
DAV:  25    -0.870821285285E+03   -0.63666E-05   -0.26899E-05 18168   0.224E-02    0.203E-02
DAV:  26    -0.870821289853E+03   -0.45675E-05   -0.23415E-05 16768   0.219E-02    0.222E-02
DAV:  27    -0.870821292407E+03   -0.25543E-05   -0.13843E-05 15816   0.211E-02    0.957E-03
DAV:  28    -0.870821294004E+03   -0.15963E-05   -0.38752E-06 14312   0.118E-02    0.367E-03
DAV:  29    -0.870821294116E+03   -0.11276E-06   -0.89145E-07 10744   0.877E-03
   1 F= -.87082129E+03 E0= -.87080549E+03  d E =-.316115E-01  mag=     6.4704
```

```
spin component  1
  0.5404  0.1229  0.0038 -0.0092  0.0518
  0.1229  0.4636  0.0078  0.0021  0.0236
  0.0038  0.0078  0.4579  0.0454 -0.1050
 -0.0092  0.0021  0.0454  0.3559 -0.0753
  0.0518  0.0236 -0.1050 -0.0753  0.3557
spin component  2
  0.0867 -0.0822  0.0042  0.0044 -0.0039
 -0.0822  0.1474 -0.0004  0.0010  0.0038
  0.0042 -0.0004  0.0375 -0.0018  0.0056
  0.0044  0.0010 -0.0018  0.1334  0.0537
 -0.0039  0.0038  0.0056  0.0537  0.0743
```

```
 total charge
# of ion       s       p       d       f       tot
    1        2.057   5.981   2.629   0.003  10.671
   18        2.058   5.982   2.628   0.003  10.671
   19        2.057   5.981   2.627   0.003  10.669
   20        2.058   5.983   2.632   0.003  10.676

 magnetization (x)
# of ion       s       p       d       f       tot
    1        0.012   0.011   1.682  -0.000   1.705
   18        0.012   0.012   1.668  -0.000   1.692
   19        0.012   0.011   1.682  -0.000   1.705
   20        0.012   0.011   1.672  -0.000   1.694
```

The two traces add to 2.1735 + 0.4793 = 2.6528 d electrons. The table of charges is a slightly different projection, and has 2.629. A run with the density held has this input, and a self-consistent one ICHARG = 1 in place of 11:

```
ENCUT = 500
LASPH = True
LMAXMIX = 6
EDIFF = 4e-07
ISMEAR = 0
SIGMA = 0.1
ISPIN = 2
METAGGA = R2SCAN
LDAU = True
LDAUTYPE = 3
LDAUL = 2 -1 -1 2
LDAUU = 0.1 0.0 0.0 0.0
LDAUJ = 0.1 0.0 0.0 0.0
ISTART = 1
ICHARG = 11
```

With the density held, and LDAUU = 0 and LDAUJ = 0, which should give back the ground state:

```
DAV:   5    -0.870821293718E+03   -0.76543E-08   -0.78043E-08  9032   0.364E-03
DAV:   6    -0.870821293724E+03   -0.60536E-08   -0.60200E-08  8960   0.320E-03
   1 F= -.87082129E+03 E0= -.87080549E+03  d E =-.316143E-01  mag=     6.4704

 total charge
# of ion       s       p       d       f       tot
    1        2.057   5.981   2.629   0.003  10.671
   18        2.058   5.982   2.628   0.003  10.671
   19        2.057   5.981   2.627   0.003  10.669
   20        2.058   5.983   2.632   0.003  10.676

 magnetization (x)
# of ion       s       p       d       f       tot
    1        0.012   0.011   1.682  -0.000   1.705
   18        0.012   0.012   1.668  -0.000   1.692
   19        0.012   0.011   1.682  -0.000   1.705
   20        0.012   0.011   1.672  -0.000   1.694
```

With the density held, and LDAUU = 0.1 and LDAUJ = 0.1:

```
DAV:   5    -0.871091042189E+03   -0.92892E-07   -0.92927E-07  9832   0.793E-03
DAV:   6    -0.871091042235E+03   -0.45467E-07   -0.45125E-07  9416   0.600E-03
   1 F= -.87109104E+03 E0= -.87107556E+03  d E =-.309731E-01  mag=     6.4704

 total charge
# of ion       s       p       d       f       tot
    1        2.057   5.981   2.718   0.003  10.759
   18        2.058   5.982   2.623   0.003  10.666
   19        2.057   5.981   2.612   0.003  10.653
   20        2.058   5.983   2.627   0.003  10.671

 magnetization (x)
# of ion       s       p       d       f       tot
    1        0.012   0.011   1.741  -0.000   1.764
   18        0.012   0.012   1.664  -0.000   1.688
   19        0.012   0.011   1.667  -0.000   1.691
   20        0.012   0.011   1.668  -0.000   1.690
```

With the density held, and LDAUU = -0.1 and LDAUJ = -0.1:

```
DAV:   5    -0.870560504180E+03   -0.10315E-06   -0.10325E-06  9808   0.786E-03
DAV:   6    -0.870560504227E+03   -0.46806E-07   -0.46583E-07  9464   0.609E-03
   1 F= -.87056050E+03 E0= -.87054444E+03  d E =-.321229E-01  mag=     6.4704

 total charge
# of ion       s       p       d       f       tot
    1        2.057   5.981   2.540   0.003  10.581
   18        2.058   5.982   2.633   0.003  10.676
   19        2.057   5.981   2.643   0.003  10.685
   20        2.058   5.983   2.637   0.003  10.682

 magnetization (x)
# of ion       s       p       d       f       tot
    1        0.012   0.011   1.621  -0.000   1.644
   18        0.012   0.012   1.671  -0.000   1.695
   19        0.012   0.012   1.696  -0.000   1.720
   20        0.012   0.011   1.676  -0.000   1.699
```

Self-consistent, with LDAUU = 0.1 and LDAUJ = 0.1:

```
DAV:   9    -0.871087077569E+03    0.62500E-08   -0.45846E-07 10152   0.795E-03    0.287E-03
DAV:  10    -0.871087077750E+03   -0.18104E-06   -0.46869E-07  9664   0.657E-03
   1 F= -.87108708E+03 E0= -.87107131E+03  d E =-.315321E-01  mag=     6.4743

spin component  1
  0.5424  0.1236  0.0040 -0.0092  0.0513
  0.1236  0.4650  0.0079  0.0022  0.0232
  0.0040  0.0079  0.4609  0.0452 -0.1051
 -0.0092  0.0022  0.0452  0.3574 -0.0762
  0.0513  0.0232 -0.1051 -0.0762  0.3587
spin component  2
  0.0865 -0.0822  0.0042  0.0045 -0.0038
 -0.0822  0.1473 -0.0004  0.0010  0.0038
  0.0042 -0.0004  0.0374 -0.0018  0.0056
  0.0045  0.0010 -0.0018  0.1333  0.0537
 -0.0038  0.0038  0.0056  0.0537  0.0741
```

The traces are 2.1844 + 0.4786 = 2.6630.

Self-consistent, with LDAUU = -0.1 and LDAUJ = -0.1:

```
DAV:   9    -0.870556535527E+03   -0.33906E-06   -0.54226E-07 10528   0.805E-03    0.298E-03
DAV:  10    -0.870556535779E+03   -0.25199E-06   -0.63102E-07 10240   0.628E-03
   1 F= -.87055654E+03 E0= -.87054069E+03  d E =-.316963E-01  mag=     6.4665

spin component  1
  0.5383  0.1222  0.0037 -0.0091  0.0522
  0.1222  0.4622  0.0077  0.0020  0.0239
  0.0037  0.0077  0.4549  0.0456 -0.1049
 -0.0091  0.0020  0.0456  0.3544 -0.0744
  0.0522  0.0239 -0.1049 -0.0744  0.3529
spin component  2
  0.0868 -0.0821  0.0042  0.0045 -0.0039
 -0.0821  0.1474 -0.0004  0.0010  0.0038
  0.0042 -0.0004  0.0376 -0.0018  0.0056
  0.0045  0.0010 -0.0018  0.1335  0.0537
 -0.0039  0.0038  0.0056  0.0537  0.0745
```

The traces are 2.1627 + 0.4798 = 2.6425.

With the density held, and LDAUU = 0.05 and LDAUJ = 0.05:

```
DAV:   5    -0.870955054344E+03   -0.52045E-07   -0.52490E-07  9336   0.722E-03
DAV:   6    -0.870955054379E+03   -0.35485E-07   -0.35137E-07  9144   0.491E-03
   1 F= -.87095505E+03 E0= -.87093940E+03  d E =-.313066E-01  mag=     6.4704

 total charge
# of ion       s       p       d       f       tot
    1        2.057   5.981   2.674   0.003  10.715
   18        2.058   5.982   2.625   0.003  10.668
   19        2.057   5.981   2.620   0.003  10.661
   20        2.058   5.983   2.629   0.003  10.673

 magnetization (x)
# of ion       s       p       d       f       tot
    1        0.012   0.011   1.712  -0.000   1.735
   18        0.012   0.012   1.666  -0.000   1.690
   19        0.012   0.011   1.675  -0.000   1.698
   20        0.012   0.011   1.670  -0.000   1.692
```

With the density held, and LDAUU = -0.05 and LDAUJ = -0.05:

```
DAV:   5    -0.870689772286E+03   -0.54941E-07   -0.54414E-07  9336   0.731E-03
DAV:   6    -0.870689772322E+03   -0.36001E-07   -0.36672E-07  9152   0.494E-03
   1 F= -.87068977E+03 E0= -.87067383E+03  d E =-.318888E-01  mag=     6.4704

 total charge
# of ion       s       p       d       f       tot
    1        2.057   5.981   2.585   0.003  10.626
   18        2.058   5.982   2.630   0.003  10.673
   19        2.057   5.981   2.635   0.003  10.677
   20        2.058   5.983   2.635   0.003  10.679

 magnetization (x)
# of ion       s       p       d       f       tot
    1        0.012   0.011   1.652  -0.000   1.675
   18        0.012   0.012   1.670  -0.000   1.693
   19        0.012   0.012   1.689  -0.000   1.713
   20        0.012   0.011   1.674  -0.000   1.697
```

Self-consistent, with LDAUU = 0.05 and LDAUJ = 0.05:

```
DAV:   9    -0.870954057141E+03    0.39719E-07   -0.14125E-07  9240   0.453E-03    0.140E-03
DAV:  10    -0.870954057191E+03   -0.49811E-07   -0.14117E-07  9128   0.370E-03
   1 F= -.87095406E+03 E0= -.87093827E+03  d E =-.315741E-01  mag=     6.4724

spin component  1
  0.5414  0.1232  0.0039 -0.0092  0.0516
  0.1232  0.4643  0.0079  0.0021  0.0234
  0.0039  0.0079  0.4594  0.0453 -0.1051
 -0.0092  0.0021  0.0453  0.3567 -0.0757
  0.0516  0.0234 -0.1051 -0.0757  0.3572
spin component  2
  0.0866 -0.0822  0.0042  0.0045 -0.0038
 -0.0822  0.1473 -0.0004  0.0010  0.0038
  0.0042 -0.0004  0.0374 -0.0018  0.0056
  0.0045  0.0010 -0.0018  0.1334  0.0537
 -0.0038  0.0038  0.0056  0.0537  0.0742
```

The traces are 2.1790 + 0.4789 = 2.6579.

Self-consistent, with LDAUU = -0.05 and LDAUJ = -0.05:

```
DAV:   9    -0.870688786051E+03   -0.75204E-07   -0.15653E-07  9232   0.458E-03    0.146E-03
DAV:  10    -0.870688786092E+03   -0.41597E-07   -0.18306E-07  9120   0.382E-03
   1 F= -.87068879E+03 E0= -.87067296E+03  d E =-.316561E-01  mag=     6.4685

spin component  1
  0.5393  0.1225  0.0038 -0.0092  0.0520
  0.1225  0.4629  0.0078  0.0021  0.0237
  0.0038  0.0078  0.4564  0.0455 -0.1050
 -0.0092  0.0021  0.0455  0.3552 -0.0748
  0.0520  0.0237 -0.1050 -0.0748  0.3543
spin component  2
  0.0867 -0.0821  0.0042  0.0045 -0.0039
 -0.0821  0.1474 -0.0004  0.0010  0.0038
  0.0042 -0.0004  0.0376 -0.0018  0.0056
  0.0045  0.0010 -0.0018  0.1335  0.0537
 -0.0039  0.0038  0.0056  0.0537  0.0744
```

The traces are 2.1681 + 0.4796 = 2.6477.

With the density held, and LDAUU = 0.1 and LDAUJ = -0.1:

```
DAV:   5    -0.870995199233E+03   -0.92543E-07   -0.92272E-07  9832   0.787E-03
DAV:   6    -0.870995199277E+03   -0.44638E-07   -0.44531E-07  9416   0.603E-03
   1 F= -.87099520E+03 E0= -.87097971E+03  d E =-.309748E-01  mag=     6.4704

 total charge
# of ion       s       p       d       f       tot
    1        2.057   5.981   2.689   0.003  10.730
   18        2.058   5.982   2.624   0.003  10.667
   19        2.057   5.981   2.613   0.003  10.655
   20        2.058   5.983   2.628   0.003  10.672

 magnetization (x)
# of ion       s       p       d       f       tot
    1        0.012   0.011   1.770  -0.000   1.794
   18        0.012   0.012   1.663  -0.000   1.687
   19        0.012   0.011   1.667  -0.000   1.690
   20        0.012   0.011   1.667  -0.000   1.690
```

With the density held, and LDAUU = -0.1 and LDAUJ = 0.1:

```
DAV:   5    -0.870656418669E+03   -0.10396E-06   -0.10389E-06  9808   0.792E-03
DAV:   6    -0.870656418717E+03   -0.47017E-07   -0.47175E-07  9464   0.606E-03
   1 F= -.87065642E+03 E0= -.87064036E+03  d E =-.321189E-01  mag=     6.4704

 total charge
# of ion       s       p       d       f       tot
    1        2.057   5.981   2.569   0.003  10.610
   18        2.058   5.982   2.632   0.003  10.675
   19        2.057   5.981   2.642   0.003  10.684
   20        2.058   5.983   2.636   0.003  10.680

 magnetization (x)
# of ion       s       p       d       f       tot
    1        0.012   0.011   1.591  -0.000   1.615
   18        0.012   0.012   1.672  -0.000   1.696
   19        0.012   0.012   1.697  -0.000   1.720
   20        0.012   0.011   1.677  -0.000   1.699
```

Self-consistent, with LDAUU = 0.1 and LDAUJ = -0.1:

```
DAV:  13    -0.870995940035E+03   -0.48963E-06   -0.10860E-06 11880   0.753E-03    0.246E-03
DAV:  14    -0.870995940362E+03   -0.32734E-06   -0.79889E-07  9952   0.659E-03
   1 F= -.87099594E+03 E0= -.87098032E+03  d E =-.312359E-01  mag=     6.4918

spin component  1
  0.5485  0.1238  0.0046 -0.0091  0.0489
  0.1238  0.4710  0.0083  0.0025  0.0218
  0.0046  0.0083  0.4715  0.0432 -0.1030
 -0.0091  0.0025  0.0432  0.3660 -0.0791
  0.0489  0.0218 -0.1030 -0.0791  0.3733
spin component  2
  0.0787 -0.0751  0.0038  0.0040 -0.0032
 -0.0751  0.1342 -0.0006  0.0008  0.0034
  0.0038 -0.0006  0.0337 -0.0016  0.0047
  0.0040  0.0008 -0.0016  0.1209  0.0488
 -0.0032  0.0034  0.0047  0.0488  0.0665
```

The traces are 2.2303 + 0.4340 = 2.6643.

Self-consistent, with LDAUU = -0.1 and LDAUJ = 0.1:

```
DAV:  12    -0.870657769290E+03   -0.12491E-05   -0.53058E-06 14992   0.142E-02    0.454E-03
DAV:  13    -0.870657769568E+03   -0.27790E-06   -0.10441E-06 11592   0.732E-03
   1 F= -.87065777E+03 E0= -.87064174E+03  d E =-.320567E-01  mag=     6.4447

spin component  1
  0.5297  0.1212  0.0026 -0.0092  0.0551
  0.1212  0.4545  0.0070  0.0015  0.0256
  0.0026  0.0070  0.4417  0.0475 -0.1061
 -0.0092  0.0015  0.0475  0.3446 -0.0707
  0.0551  0.0256 -0.1061 -0.0707  0.3364
spin component  2
  0.0963 -0.0903  0.0047  0.0050 -0.0048
 -0.0903  0.1628 -0.0001  0.0012  0.0041
  0.0047 -0.0001  0.0423 -0.0020  0.0068
  0.0050  0.0012 -0.0020  0.1486  0.0594
 -0.0048  0.0041  0.0068  0.0594  0.0841
```

The traces are 2.1069 + 0.5341 = 2.6410.

For shifts of ±0.1 eV, χ₀ = (2.718 − 2.540) / 0.2 = 0.89000 and χ = (2.6630 − 2.6425) / 0.2 = 0.10250 electrons per eV. So U = 1/χ − 1/χ₀ = 9.76 − 1.12 = 8.63 eV, which the rounding of the printed numbers leaves uncertain by 0.06.

The energy falls by Nα + χα²/2, so the last cycles' energies give the same quantities by another road: χ₀ = (2 × (-870.8212937) − (-871.0910422) − (-870.5605042)) / 0.1² = 0.89590, and χ = (2 × (-870.8212941) − (-871.0870778) − (-870.5565358)) / 0.1² = 0.10253. From these U = 8.64 eV.

For shifts of ±0.05 eV, χ₀ = (2.674 − 2.585) / 0.1 = 0.89000 and χ = (2.6579 − 2.6477) / 0.1 = 0.10200 electrons per eV. So U = 1/χ − 1/χ₀ = 9.80 − 1.12 = 8.68 eV, which the rounding of the printed numbers leaves uncertain by 0.12.

The energy falls by Nα + χα²/2, so the last cycles' energies give the same quantities by another road: χ₀ = (2 × (-870.8212937) − (-870.9550544) − (-870.6897723)) / 0.05² = 0.89570, and χ = (2 × (-870.8212941) − (-870.9540572) − (-870.6887861)) / 0.05² = 0.10202. From these U = 8.69 eV.

For Hund's J the two spins are counted apart. With the density held they are half the sum and half the difference of the charge and the moment.

| Run | Lowering of ↑ (eV) | Of ↓ (eV) | ↑ electrons | ↓ electrons |
| --- | --- | --- | --- | --- |
| bare | 0.1 | 0.1 | 2.2295 | 0.4885 |
| bare | -0.1 | -0.1 | 2.0805 | 0.4595 |
| bare | 0.1 | -0.1 | 2.2295 | 0.4595 |
| bare | -0.1 | 0.1 | 2.0800 | 0.4890 |
| screened | 0.1 | 0.1 | 2.1844 | 0.4786 |
| screened | -0.1 | -0.1 | 2.1627 | 0.4798 |
| screened | 0.1 | -0.1 | 2.2303 | 0.4340 |
| screened | -0.1 | 0.1 | 2.1069 | 0.5341 |

Half the sum of the two kinds of shift's slopes is the answer to ↑ alone, and half their difference that to ↓ alone. With a row for each spin that answers and a column for each that is shifted, χ₀ = [[0.7462, -0.0012], [-0.0013, 0.1462]] and χ = [[0.3628, -0.2543], [-0.2532, 0.2473]]. Then f = χ⁻¹ − χ₀⁻¹ = [[8.43, 10.04], [10.00, 7.50]] eV, and J = (f↑↓ + f↓↑ − f↑↑ − f↓↓) / 4 = 1.03 eV. With no numerical error f↑↓ and f↓↑ would be equal. That formula weighs the two spins equally. Under opposite shifts they really change by a = 0.6170 and b = -0.5005 per eV, and with those weights J = −((f↑↑ − f↓↑)a + (f↑↓ − f↓↓)b) / (2(a − b)) = 1.00 eV. The latter is the one quoted, and moving the printed numbers at random by their rounding moves it by 0.011 eV.

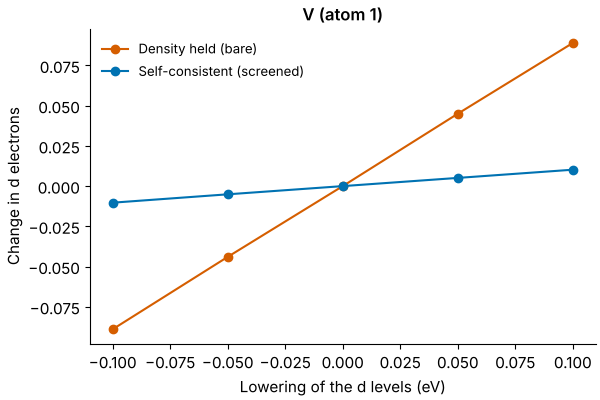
The electrons that one atom's shell gains as its levels are lowered, in the cell of 20 atoms. U is the inverse slope of the screened line less that of the bare one.

#### Results of the linear response

V (atom 1) has U = 8.63 eV in the cell of 20 atoms, from the counts. Its errors are 0.06 eV from the printed digits, 0.00 eV from the difference between counts and energies, 0.05 eV from halving the shift (by the energies), or 0.08 eV in quadrature. Its J is 1.00 ± 0.03 eV, with 0.01 from the printed digits, 0.03 from the weighting of the spins.

### The U that is adopted

All of this crystal's polymorphs share one U for each element, so that their results can be compared. It was fixed on polymorph S1, and is rounded to 0.1 eV. V takes the U that matches HSE06's moment, since a d shell's sharing of electrons with its neighbours sets bond lengths and magnetic couplings.

| Element | U (eV) | Fixed by |
| --- | --- | --- |
| V | 2.2 | HSE06's moment |

That U was fixed without the runs above, on state S1 of polymorph S1, which gave this scan.

| Functional | V d, mean (μB) | Gap (eV) |
| --- | --- | --- |
| r²SCAN+U, U = 0 eV | 1.706 | 0.000 |
| r²SCAN+U, U = 2 eV | 1.891 | 0.000 |
| r²SCAN+U, U = 4 eV | 2.171 | 0.000 |
| r²SCAN+U, U = 6 eV | 2.269 | 0.000 |
| HSE06 | 1.924 | 0.000 |

#### Matching, in state S1

Every run is a metal, so the gap fixes no U.

V's mean moment is 1.9238 μB in HSE06, and 1.8905 and 2.1710 at U = 2 and 4 eV. So U = 2 + 2 × (1.9238 − 1.8905) / (2.1710 − 1.8905) = 2.24 eV. Atom by atom the same working gives 2.03, 2.32, 2.08, 2.54, and those that match have a standard deviation of 0.20 eV. The moment changes by 0.1403 μB per eV there, so its last printed digit is worth 0.01 eV. In quadrature these give ± 0.20 eV, which is numerical only.

### Wall times of this state's scan and responses

```
VASP, r²SCAN+U at U = 4 eV, begun from free atoms: 20 atoms, 2×2×1 k-mesh, 758 s with any restarts, on 16 CPU cores (Intel(R) Xeon(R) Processor)
VASP, r²SCAN+U at U = 2 eV, begun from another U's orbitals: 20 atoms, 2×2×1 k-mesh, 479 s with any restarts, on 16 CPU cores (Intel(R) Xeon(R) Processor)
VASP, r²SCAN+U at U = 0 eV, begun from another U's orbitals: 20 atoms, 2×2×1 k-mesh, 370 s with any restarts, on 16 CPU cores (Intel(R) Xeon(R) Processor)
VASP, r²SCAN+U at U = 6 eV, begun from free atoms: 20 atoms, 2×2×1 k-mesh, 1047 s with any restarts, on 16 CPU cores (Intel(R) Xeon(R) Processor)
VASP, HSE06, begun from r²SCAN+U's orbitals: 20 atoms, 2×2×1 k-mesh, 5335 s with any restarts, on 16 CPU cores (Intel(R) Xeon(R) Processor)
VASP, r²SCAN's ground state, from free atoms: 20 atoms, 4×4×2 k-mesh, 2162 s with any restarts, on 16 CPU cores (AMD EPYC)
VASP, r²SCAN, with the density held, after a shift of 0 eV on atom 1: 20 atoms, 4×4×2 k-mesh, 299 s with any restarts, on 16 CPU cores (AMD EPYC)
VASP, r²SCAN, with the density held, after a shift of 0.1 eV on atom 1: 20 atoms, 4×4×2 k-mesh, 332 s with any restarts, on 16 CPU cores (AMD EPYC)
VASP, r²SCAN, with the density held, after a shift of -0.1 eV on atom 1: 20 atoms, 4×4×2 k-mesh, 348 s with any restarts, on 16 CPU cores (AMD EPYC)
VASP, r²SCAN, self-consistent, after a shift of 0.1 eV on atom 1: 20 atoms, 4×4×2 k-mesh, 683 s with any restarts, on 16 CPU cores (AMD EPYC)
VASP, r²SCAN, self-consistent, after a shift of -0.1 eV on atom 1: 20 atoms, 4×4×2 k-mesh, 649 s with any restarts, on 16 CPU cores (AMD EPYC)
VASP, r²SCAN, with the density held, after a shift of 0.05 eV on atom 1: 20 atoms, 4×4×2 k-mesh, 340 s with any restarts, on 16 CPU cores (AMD EPYC)
VASP, r²SCAN, with the density held, after a shift of -0.05 eV on atom 1: 20 atoms, 4×4×2 k-mesh, 329 s with any restarts, on 16 CPU cores (AMD EPYC)
VASP, r²SCAN, self-consistent, after a shift of 0.05 eV on atom 1: 20 atoms, 4×4×2 k-mesh, 635 s with any restarts, on 16 CPU cores (AMD EPYC)
VASP, r²SCAN, self-consistent, after a shift of -0.05 eV on atom 1: 20 atoms, 4×4×2 k-mesh, 629 s with any restarts, on 16 CPU cores (AMD EPYC)
VASP, r²SCAN, with the density held, after opposite shifts of 0.1 eV on atom 1: 20 atoms, 4×4×2 k-mesh, 333 s with any restarts, on 16 CPU cores (AMD EPYC)
VASP, r²SCAN, with the density held, after opposite shifts of -0.1 eV on atom 1: 20 atoms, 4×4×2 k-mesh, 334 s with any restarts, on 16 CPU cores (AMD EPYC)
VASP, r²SCAN, self-consistent, after opposite shifts of 0.1 eV on atom 1: 20 atoms, 4×4×2 k-mesh, 965 s with any restarts, on 16 CPU cores (AMD EPYC)
VASP, r²SCAN, self-consistent, after opposite shifts of -0.1 eV on atom 1: 20 atoms, 4×4×2 k-mesh, 894 s with any restarts, on 16 CPU cores (AMD EPYC)
```

### Limits

The open shells' moments start parallel. That need not be the lowest spin order, so gaps in another order or on another k-mesh will differ. There is no spin–orbit coupling, and the atoms are held where r²SCAN+rVV10 put them. The runs leave out rVV10. A U belongs to the projectors on which it acts, here those of VASP's V_sv_GW, and doesn't carry over to another code or another PAW file. Plain r²SCAN makes this state a metal. The linear response includes the refilling of levels. Only the atoms named were shifted. Any other kind of site may answer differently, which the errors leave out. A matched U is a fit to HSE06, and the linear response's is a curvature of r²SCAN's energy, so the two need not agree, and neither's error covers their difference. The response is from one cell only, whose size is untested, for V (atom 1). The cell's net moment with no U is 6.703 μB with the scan's k-mesh and smearing and 6.47 with the response's, so it isn't converged in those. The adopted U was fixed earlier, on state S1 of polymorph S1, and can differ from this state's.

## Charges and bonding of SrVPo3 in polymorph S3

It is one ordered structure, in space group P1.

Bader's analysis divides space at the surfaces across which the electron density has no gradient, so that each nucleus has a basin. The basins were found in the density of all electrons, rebuilt from the projector-augmented waves, with the weights of Yu and Trinkle in critic2. The smooth valence density was then added up in them, since a grid can't resolve the cusps at the nuclei.

The cell has 20 atoms, and these vectors in Å, which fix the axes x, y and z and all fractional coordinates: a₁ = (6.8500, 0.0000, 0.0000); a₂ = (0.0717, 7.0210, 0.0000); a₃ = (0.8378, 0.0469, 13.8983). The density is that of r²SCAN+rVV10 in VASP at 600 eV, on a 5×5×3 mesh of k-points, and is tabulated on a grid of 100×108×200 points. A Hubbard U − J of 2.2 eV on the d shell of V is added, as calculated in VASP for this composition, chosen within the range tried to match HSE06's moment, and the structure is kept as it was relaxed, without a U and with the relaxation's own spins. That relaxation ended with no gap. The spins are in the lowest collinear order that was found for a cell of 20 atoms, with all parallel.

```
       N       E                     dE             d eps       ncg     rms          rms(c)
DAV:   1     0.993756394182E+04    0.99376E+04   -0.13152E+05 39744   0.492E+03
DAV:   2     0.301148821350E+04   -0.69261E+04   -0.66356E+04 34808   0.224E+03
DAV:   3     0.883438514509E+02   -0.29231E+04   -0.28604E+04 43616   0.947E+02
DAV:   4    -0.778346859349E+03   -0.86669E+03   -0.83768E+03 53488   0.611E+02
DAV:   5    -0.937858425394E+03   -0.15951E+03   -0.15303E+03 53504   0.272E+02
DAV:   6    -0.962021342472E+03   -0.24163E+02   -0.23503E+02 53504   0.145E+02    0.946E+01
DAV:   7    -0.849543921114E+03    0.11248E+03   -0.14227E+02 43224   0.936E+01    0.153E+01
DAV:   8    -0.854069801243E+03   -0.45259E+01   -0.41357E+01 52816   0.442E+01    0.169E+01
DAV:   9    -0.854619798179E+03   -0.55000E+00   -0.88398E+00 50920   0.253E+01    0.125E+01
DAV:  10    -0.855389830560E+03   -0.77003E+00   -0.59598E+00 50376   0.138E+01    0.756E+00
DAV:  11    -0.855314646184E+03    0.75184E-01   -0.33053E+00 50392   0.111E+01    0.427E+00
DAV:  12    -0.855513647291E+03   -0.19900E+00   -0.88742E-01 48592   0.516E+00    0.306E+00
DAV:  13    -0.855596666154E+03   -0.83019E-01   -0.26797E-01 49688   0.322E+00    0.209E+00
DAV:  14    -0.855686094170E+03   -0.89428E-01   -0.24064E-01 48120   0.358E+00    0.953E-01
DAV:  15    -0.855707663078E+03   -0.21569E-01   -0.72072E-02 51880   0.168E+00    0.822E-01
DAV:  16    -0.855721058543E+03   -0.13395E-01   -0.28835E-02 45432   0.123E+00    0.587E-01
DAV:  17    -0.855726069190E+03   -0.50106E-02   -0.14835E-02 50384   0.746E-01    0.398E-01
DAV:  18    -0.855728157923E+03   -0.20887E-02   -0.57466E-03 47760   0.520E-01    0.181E-01
DAV:  19    -0.855729085409E+03   -0.92749E-03   -0.32380E-03 46280   0.341E-01    0.135E-01
DAV:  20    -0.855729494458E+03   -0.40905E-03   -0.13377E-03 48008   0.242E-01    0.111E-01
DAV:  21    -0.855729769173E+03   -0.27472E-03   -0.71410E-04 43008   0.163E-01    0.726E-02
DAV:  22    -0.855729953260E+03   -0.18409E-03   -0.38203E-04 35280   0.124E-01    0.564E-02
DAV:  23    -0.855730140806E+03   -0.18755E-03   -0.55044E-04 33664   0.137E-01    0.499E-02
DAV:  24    -0.855730270729E+03   -0.12992E-03   -0.44355E-04 35688   0.107E-01    0.433E-02
DAV:  25    -0.855730366721E+03   -0.95992E-04   -0.29810E-04 30800   0.105E-01    0.330E-02
DAV:  26    -0.855730457077E+03   -0.90356E-04   -0.41599E-04 32624   0.109E-01    0.279E-02
DAV:  27    -0.855730523154E+03   -0.66077E-04   -0.33467E-04 33064   0.990E-02    0.249E-02
DAV:  28    -0.855730567329E+03   -0.44175E-04   -0.15998E-04 28536   0.718E-02    0.213E-02
DAV:  29    -0.855730603425E+03   -0.36097E-04   -0.19234E-04 30936   0.757E-02    0.166E-02
DAV:  30    -0.855730631413E+03   -0.27988E-04   -0.21132E-04 28016   0.726E-02    0.143E-02
DAV:  31    -0.855730653433E+03   -0.22020E-04   -0.19860E-04 31296   0.747E-02    0.121E-02
DAV:  32    -0.855730671173E+03   -0.17740E-04   -0.92053E-05 25472   0.496E-02    0.107E-02
DAV:  33    -0.855730679877E+03   -0.87039E-05   -0.85094E-05 27856   0.542E-02    0.864E-03
DAV:  34    -0.855730687058E+03   -0.71810E-05   -0.26864E-05 23104   0.347E-02    0.638E-03
DAV:  35    -0.855730690349E+03   -0.32917E-05   -0.37283E-05 22192   0.454E-02
   1 F= -.85573069E+03 E0= -.85571294E+03  d E =-.355035E-01  mag=     7.3249
```

This is critic2's table, with the atoms in order of atomic number. Volumes are in bohr³, each of 0.14818 Å³. The last column has the valence electrons in each basin, and the columns cp, ncp and mult, which label the sites, aren't used. Nor are Pop and Lap, the sums of the whole density and its Laplacian, which the cusps spoil.

```
* Integrated atomic properties
# Integrable properties 1 to 4
# Id   cp   ncp   Name  Z   mult     Volume            Pop             Lap          electrons
  1    1    1      V    23  --   8.47945057E+01  2.21870659E+01  9.61778558E-03  1.19745369E+01
  2    2    2      V    23  --   8.46029098E+01  2.13495362E+01 -7.58002844E-04  1.19861985E+01
  3    3    3      V    23  --   8.48704057E+01  2.10921217E+01  5.57348439E-02  1.19779949E+01
  4    4    4      V    23  --   8.38266046E+01  2.50872361E+01 -7.24555833E-02  1.19713112E+01
  5    5    5      Sr   38  --   1.54520565E+02  3.49522769E+01 -3.20176524E-02  8.52334535E+00
  6    6    6      Sr   38  --   1.52227662E+02  3.54591762E+01  9.30578092E-01  8.53215008E+00
  7    7    7      Sr   38  --   1.53034522E+02  3.49229087E+01 -5.27292605E-02  8.52654460E+00
  8    8    8      Sr   38  --   1.52635652E+02  3.49582220E+01  8.84649354E-01  8.52996465E+00
  9    9    9      Po   84  --   2.50606255E+02  9.46594061E+01  6.65983494E-01  1.86147610E+01
  10   10   10     Po   84  --   2.54607027E+02  8.24340708E+01 -1.66158573E+00  1.85713950E+01
  11   11   11     Po   84  --   2.48206387E+02  8.33559860E+01 -6.40812374E-01  1.85251572E+01
  12   12   12     Po   84  --   3.83358629E+02  7.97040899E+01 -7.21195560E-02  1.92996591E+01
  13   13   13     Po   84  --   2.56859698E+02  7.89899886E+01  3.44871652E-01  1.85607047E+01
  14   14   14     Po   84  --   2.52245636E+02  8.57642517E+01 -5.20705293E-01  1.86212117E+01
  15   15   15     Po   84  --   2.49961963E+02  8.42468054E+01  4.85012260E-01  1.86187927E+01
  16   16   16     Po   84  --   3.88543416E+02  7.89013485E+01  8.57860032E-02  1.93415177E+01
  17   17   17     Po   84  --   2.55542398E+02  7.97986102E+01  1.35817948E-01  1.85476985E+01
  18   18   18     Po   84  --   2.51898852E+02  8.11965710E+01 -1.05902423E-01  1.86156161E+01
  19   19   19     Po   84  --   3.87482944E+02  8.18391705E+01 -1.38563769E-01  1.93324851E+01
  20   20   20     Po   84  --   3.80910475E+02  8.47981045E+01 -3.00401783E-01  1.93289546E+01
------------------------------------------------------------------------------------------------
  Sum                            4.51073651E+03  1.22569695E+03  1.43051126E-11  3.07999999E+02
```

critic2 took 6.5 s, reading the grids included, with 16 threads (AMD EPYC).

The basins hold 308.000 of the cell's 308 valence electrons, and fill 668.42 of its 668.42 Å³. An atom's charge is the valence count that the calculation gives it, less the electrons N in its basin. Its radius is that of a sphere of the basin's volume.

The moments are sums of VASP's spin density in soft-edged spheres round the atoms, as large as can be without overlapping (radii V 1.25 Å, Po 1.25 Å). They miss the spin between the spheres, so they can lie below VASP's projected moments.

| Site | Atoms | Fractional position | Valence | N | Charge (e) | Volume (Å³) | Radius (Å) | Moment in a sphere (μB) |
| --- | --- | --- | --- | --- | --- | --- | --- | --- |
| Sr1 | 1 | 0.024 0.004 0.880 | 10 | 8.523 | +1.477 | 22.90 | 1.76 | -0.01 |
| Sr2 | 1 | 0.996 0.499 0.120 | 10 | 8.532 | +1.468 | 22.56 | 1.75 | 0.00 |
| Sr3 | 1 | 0.523 0.503 0.877 | 10 | 8.527 | +1.473 | 22.68 | 1.76 | 0.00 |
| Sr4 | 1 | 0.484 0.000 0.122 | 10 | 8.530 | +1.470 | 22.62 | 1.75 | -0.01 |
| V1 | 1 | 0.964 0.250 0.500 | 13 | 11.975 | +1.025 | 12.57 | 1.44 | +2.15 |
| V2 | 1 | 0.537 0.996 0.500 | 13 | 11.986 | +1.014 | 12.54 | 1.44 | +2.18 |
| V3 | 1 | 0.963 0.746 0.501 | 13 | 11.978 | +1.022 | 12.58 | 1.44 | +2.17 |
| V4 | 1 | 0.518 0.501 0.494 | 13 | 11.971 | +1.029 | 12.42 | 1.44 | +2.14 |
| Po1 | 1 | 0.680 0.248 0.360 | 18 | 18.615 | -0.615 | 37.14 | 2.07 | -0.15 |
| Po2 | 1 | 0.187 0.502 0.376 | 18 | 18.571 | -0.571 | 37.73 | 2.08 | -0.13 |
| Po3 | 1 | 0.194 0.000 0.385 | 18 | 18.525 | -0.525 | 36.78 | 2.06 | -0.13 |
| Po4 | 1 | 0.983 0.000 0.128 | 18 | 19.300 | -1.300 | 56.81 | 2.38 | -0.04 |
| Po5 | 1 | 0.307 0.747 0.619 | 18 | 18.561 | -0.561 | 38.06 | 2.09 | -0.13 |
| Po6 | 1 | 0.794 0.500 0.635 | 18 | 18.621 | -0.621 | 37.38 | 2.07 | -0.15 |
| Po7 | 1 | 0.693 0.747 0.360 | 18 | 18.619 | -0.619 | 37.04 | 2.07 | -0.15 |
| Po8 | 1 | 0.027 0.503 0.883 | 18 | 19.341 | -1.341 | 57.58 | 2.40 | -0.03 |
| Po9 | 1 | 0.302 0.244 0.617 | 18 | 18.548 | -0.548 | 37.87 | 2.08 | -0.13 |
| Po10 | 1 | 0.813 0.006 0.639 | 18 | 18.616 | -0.616 | 37.33 | 2.07 | -0.16 |
| Po11 | 1 | 0.520 0.005 0.884 | 18 | 19.332 | -1.332 | 57.42 | 2.39 | -0.03 |
| Po12 | 1 | 0.493 0.500 0.119 | 18 | 19.329 | -1.329 | 56.45 | 2.38 | -0.03 |

For an error bar the charges were found again in r²SCAN+U with lighter settings: 500 eV, a 2×2×1 mesh, a grid of 90×90×180 points and no rVV10.

```
* Integrated atomic properties
# Integrable properties 1 to 4
# Id   cp   ncp   Name  Z   mult     Volume            Pop             Lap          electrons
  1    1    1      V    23  --   8.45336626E+01  2.11463562E+01  5.93060786E-01  1.19651804E+01
  2    2    2      V    23  --   8.44994972E+01  2.12625462E+01  7.63926144E-03  1.19807057E+01
  3    3    3      V    23  --   8.47278574E+01  2.14842793E+01  3.78047614E-02  1.19713070E+01
  4    4    4      V    23  --   8.36094567E+01  2.28375010E+01 -3.27257106E-02  1.19614146E+01
  5    5    5      Sr   38  --   1.53829013E+02  3.48359967E+01 -3.21772964E-01  8.50767758E+00
  6    6    6      Sr   38  --   1.51638244E+02  3.49419971E+01 -1.27665895E+00  8.51729005E+00
  7    7    7      Sr   38  --   1.52351021E+02  3.72400127E+01  3.38558329E-01  8.51024485E+00
  8    8    8      Sr   38  --   1.51915210E+02  3.54725703E+01 -2.07665231E-01  8.51262671E+00
  9    9    9      Po   84  --   2.50682314E+02  8.20848557E+01 -4.05360674E-01  1.86200272E+01
  10   10   10     Po   84  --   2.54954992E+02  8.34659902E+01 -7.50542254E-01  1.85779376E+01
  11   11   11     Po   84  --   2.48495018E+02  7.77389185E+01  9.55517853E-01  1.85345224E+01
  12   12   12     Po   84  --   3.84142162E+02  8.20746656E+01 -4.05786605E-01  1.93176951E+01
  13   13   13     Po   84  --   2.56917813E+02  7.81606815E+01  8.34281671E+00  1.85633572E+01
  14   14   14     Po   84  --   2.52900835E+02  7.80149937E+01 -5.18716413E-01  1.86399594E+01
  15   15   15     Po   84  --   2.49944083E+02  8.05329313E+01  1.84690156E-01  1.86202264E+01
  16   16   16     Po   84  --   3.88648902E+02  7.98911934E+01  8.86631648E-01  1.93461974E+01
  17   17   17     Po   84  --   2.55609726E+02  1.20887167E+02 -1.13373191E+01  1.85485446E+01
  18   18   18     Po   84  --   2.52193080E+02  8.01031161E+01  2.53845078E+00  1.86243935E+01
  19   19   19     Po   84  --   3.87884842E+02  8.08362639E+01  1.34766467E+00  1.93430147E+01
  20   20   20     Po   84  --   3.81258781E+02  7.99879438E+01  2.37129553E-02  1.93376774E+01
------------------------------------------------------------------------------------------------
  Sum                            4.51073651E+03  1.23299998E+03  2.13247649E-11  3.08000000E+02
```

critic2 took 3.5 s, reading the grids included, with 16 threads (AMD EPYC).

The error bar is the size of the change in each element's mean. It covers the settings, but neither the functional nor the choice of how to divide space.

| Element | First run (e) | Lighter settings (e) | ± |
| --- | --- | --- | --- |
| Sr | +1.472 | +1.488 | 0.016 |
| V | +1.022 | +1.030 | 0.008 |
| Po | -0.832 | -0.839 | 0.008 |

Hirshfeld's rule divides space otherwise. It shares the density at each point among the atoms in proportion to their free, neutral densities, and usually gives smaller charges. Here it was applied to the smooth valence density of the first run.

```
* Integrated atomic properties
# Integrable properties 1 to 4
# Id   cp   ncp   Name  Z   mult     Volume            Pop             Lap          electrons
  1    1    1      V    23  --   1.30179824E+02  2.32601067E+01  8.93599513E-01  1.30227704E+01
  2    2    2      V    23  --   1.29004749E+02  2.24150998E+01  8.94950459E-01  1.30267849E+01
  3    3    3      V    23  --   1.30104900E+02  2.21628340E+01  9.02367821E-01  1.30240090E+01
  4    4    4      V    23  --   1.28889476E+02  2.61651061E+01  8.66404844E-01  1.30238054E+01
  5    5    5      Sr   38  --   2.95584487E+02  3.61999707E+01  1.63311812E+00  9.76075645E+00
  6    6    6      Sr   38  --   2.89770564E+02  3.67166864E+01  1.65125843E+00  9.77899727E+00
  7    7    7      Sr   38  --   2.93338064E+02  3.61803635E+01  1.64969906E+00  9.77348260E+00
  8    8    8      Sr   38  --   2.89460654E+02  3.62134090E+01  1.65459675E+00  9.77447438E+00
  9    9    9      Po   84  --   2.16462551E+02  9.40003237E+01 -6.29239261E-01  1.79699778E+01
  10   10   10     Po   84  --   2.19932328E+02  8.18256860E+01 -6.14394028E-01  1.79753618E+01
  11   11   11     Po   84  --   2.16898651E+02  8.27846599E+01 -5.84040853E-01  1.79662901E+01
  12   12   12     Po   84  --   2.68680515E+02  7.86454161E+01 -1.28736008E+00  1.82493886E+01
  13   13   13     Po   84  --   2.22285198E+02  7.83959428E+01 -5.97566065E-01  1.79789216E+01
  14   14   14     Po   84  --   2.17540416E+02  8.50960013E+01 -6.37295039E-01  1.79677175E+01
  15   15   15     Po   84  --   2.15980712E+02  8.35829485E+01 -6.32043753E-01  1.79695281E+01
  16   16   16     Po   84  --   2.70283853E+02  7.78172421E+01 -1.31865594E+00  1.82662021E+01
  17   17   17     Po   84  --   2.21786806E+02  7.92158682E+01 -5.90014285E-01  1.79769720E+01
  18   18   18     Po   84  --   2.17662722E+02  8.05332752E+01 -6.36196979E-01  1.79670002E+01
  19   19   19     Po   84  --   2.70019687E+02  8.07595386E+01 -1.31417928E+00  1.82616050E+01
  20   20   20     Po   84  --   2.66870351E+02  8.37264683E+01 -1.30500943E+00  1.82659543E+01
------------------------------------------------------------------------------------------------
  Sum                            4.51073651E+03  1.22569695E+03 -4.49740467E-10  3.07999999E+02
```

critic2 took 11.9 s, reading the grids included, with 16 threads (AMD EPYC).

| Element | Valence | Mean N | Hirshfeld charge (e) | Bader charge (e) |
| --- | --- | --- | --- | --- |
| Sr | 10 | 9.772 | +0.228 | +1.472 |
| V | 13 | 13.024 | -0.024 | +1.022 |
| Po | 18 | 18.068 | -0.068 | -0.832 |

The nominal charges are oxidation states that were assumed with the composition, and not calculated, so they need not be this structure's. Against them the mean Bader charges are Sr +1.47 for +2 (74%), V +1.02 for +4 (26%) and Po -0.83 for -2 (42%).

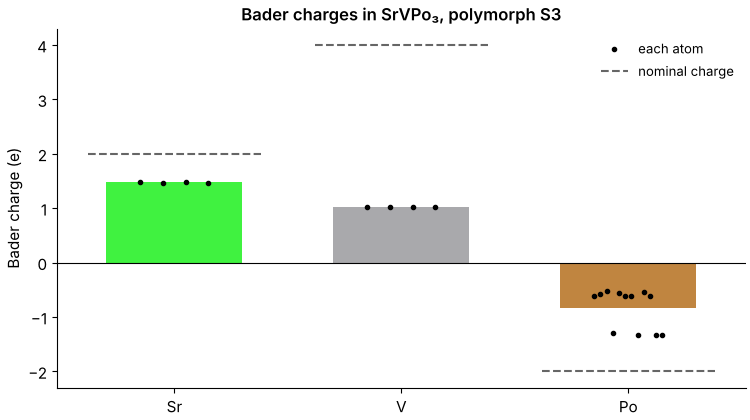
The Bader charge of each atom (dots) and each element's mean (bars), with the assumed nominal charges (dashed).

Neighbours are pairs with no third atom in the sphere that they span, and within 1.2 times either atom's nearest distance, with each distance scaled by the two covalent radii. A contact with under a fifth of the density of the densest one between the same elements is left out, as is one whose line dips twice. Along each pair's straight line the density of all electrons was interpolated, and its least value found. That lies close to the bond critical point of an unbent bond. It is low where closed shells touch, and higher where electrons are shared. Its place divides the distance into two radii.

| Pair | Distance (Å) | In the cell | Least density (e/Å³) | First radius (Å) | Second radius (Å) |
| --- | --- | --- | --- | --- | --- |
| V3–Po6 | 2.747 | 1 | 0.335 | 1.18 | 1.57 |
| V1–Po10 | 2.749 | 1 | 0.340 | 1.21 | 1.54 |
| V4–Po1 | 2.763 | 1 | 0.333 | 1.22 | 1.55 |
| V2–Po1 | 2.767 | 1 | 0.327 | 1.19 | 1.58 |
| V4–Po7 | 2.770 | 1 | 0.329 | 1.19 | 1.58 |
| V2–Po7 | 2.777 | 1 | 0.322 | 1.19 | 1.58 |
| V1–Po6 | 2.781 | 1 | 0.317 | 1.20 | 1.59 |
| V3–Po7 | 2.784 | 1 | 0.308 | 1.17 | 1.61 |
| V4–Po5 | 2.785 | 1 | 0.322 | 1.20 | 1.59 |
| V1–Po3 | 2.788 | 1 | 0.320 | 1.20 | 1.59 |
| V2–Po10 | 2.791 | 1 | 0.298 | 1.17 | 1.62 |
| V3–Po10 | 2.794 | 1 | 0.315 | 1.20 | 1.59 |
| V4–Po6 | 2.802 | 1 | 0.301 | 1.20 | 1.60 |
| V2–Po9 | 2.817 | 1 | 0.306 | 1.21 | 1.61 |
| V3–Po2 | 2.826 | 1 | 0.303 | 1.22 | 1.61 |
| V2–Po5 | 2.827 | 1 | 0.299 | 1.22 | 1.61 |
| V1–Po1 | 2.830 | 1 | 0.284 | 1.19 | 1.64 |
| V3–Po3 | 2.834 | 1 | 0.293 | 1.22 | 1.62 |
| V4–Po9 | 2.845 | 1 | 0.290 | 1.22 | 1.62 |
| V1–Po2 | 2.854 | 1 | 0.288 | 1.23 | 1.63 |
| V4–Po2 | 2.882 | 1 | 0.263 | 1.21 | 1.67 |
| V1–Po9 | 2.910 | 1 | 0.258 | 1.22 | 1.69 |
| V2–Po3 | 2.913 | 1 | 0.260 | 1.22 | 1.69 |
| V3–Po5 | 2.945 | 1 | 0.242 | 1.24 | 1.71 |
| V2–V3 | 3.390 | 1 | 0.123 | 1.70 | 1.70 |
| V1–V2 | 3.442 | 1 | 0.119 | 1.72 | 1.72 |
| Sr2–Po8 | 3.296 | 1 | 0.150 | 1.48 | 1.81 |
| Sr4–Po11 | 3.311 | 1 | 0.146 | 1.46 | 1.85 |
| Sr3–Po12 | 3.353 | 1 | 0.137 | 1.48 | 1.88 |
| Sr3–Po8 | 3.392 | 1 | 0.124 | 1.49 | 1.90 |
| Sr1–Po11 | 3.399 | 1 | 0.124 | 1.50 | 1.90 |
| Sr2–Po12 | 3.404 | 1 | 0.122 | 1.50 | 1.91 |
| Sr4–Po4 | 3.424 | 1 | 0.118 | 1.51 | 1.92 |
| Sr4–Po4 | 3.428 | 1 | 0.117 | 1.51 | 1.92 |
| Sr1–Po4 | 3.436 | 1 | 0.119 | 1.51 | 1.92 |
| Sr2–Po12 | 3.446 | 1 | 0.115 | 1.52 | 1.93 |
| Sr1–Po11 | 3.452 | 1 | 0.113 | 1.52 | 1.93 |
| Sr3–Po8 | 3.460 | 1 | 0.112 | 1.52 | 1.94 |
| Sr3–Po11 | 3.502 | 1 | 0.103 | 1.54 | 1.96 |
| Sr1–Po8 | 3.503 | 1 | 0.103 | 1.54 | 1.96 |
| Sr2–Po4 | 3.508 | 1 | 0.102 | 1.54 | 1.96 |
| Sr4–Po12 | 3.509 | 1 | 0.102 | 1.54 | 1.97 |
| Sr4–Po12 | 3.514 | 1 | 0.101 | 1.55 | 1.97 |
| Sr2–Po4 | 3.518 | 1 | 0.100 | 1.55 | 1.97 |
| Sr1–Po8 | 3.519 | 1 | 0.100 | 1.55 | 1.97 |
| Sr3–Po11 | 3.522 | 1 | 0.100 | 1.55 | 1.97 |
| Sr1–Po10 | 3.738 | 1 | 0.059 | 1.64 | 2.09 |
| Sr3–Po6 | 3.747 | 1 | 0.058 | 1.65 | 2.10 |
| Sr2–Po2 | 3.870 | 1 | 0.051 | 1.70 | 2.17 |

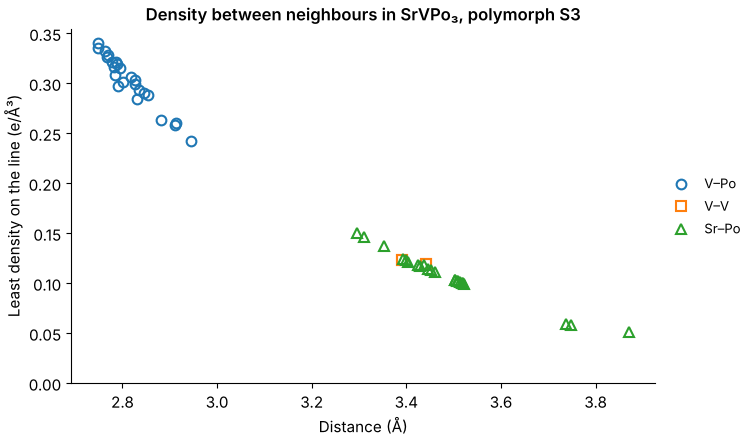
The least electron density on the straight line between each pair of neighbours, against their distance.

This is the density in e/Å³ along the densest contact of each pair of elements, against the share of the way from the first atom to the second.

| Share | V–Po, 2.75 Å | V–V, 3.39 Å | Sr–Po, 3.30 Å |
| --- | --- | --- | --- |
| 0.15 | 10.1 | 6.59 | 5.17 |
| 0.20 | 4.89 | 2.27 | 2.55 |
| 0.25 | 2.04 | 0.768 | 1.3 |
| 0.30 | 0.891 | 0.317 | 0.603 |
| 0.35 | 0.48 | 0.184 | 0.289 |
| 0.40 | 0.356 | 0.141 | 0.173 |
| 0.45 | 0.342 | 0.126 | 0.15 |
| 0.50 | 0.379 | 0.123 | 0.173 |
| 0.55 | 0.462 | 0.127 | 0.229 |
| 0.60 | 0.619 | 0.143 | 0.325 |
| 0.65 | 0.934 | 0.19 | 0.492 |
| 0.70 | 1.71 | 0.329 | 0.826 |
| 0.75 | 3.95 | 0.792 | 1.72 |
| 0.80 | 10.3 | 2.32 | 4.78 |
| 0.85 | 25.4 | 6.69 | 15.1 |

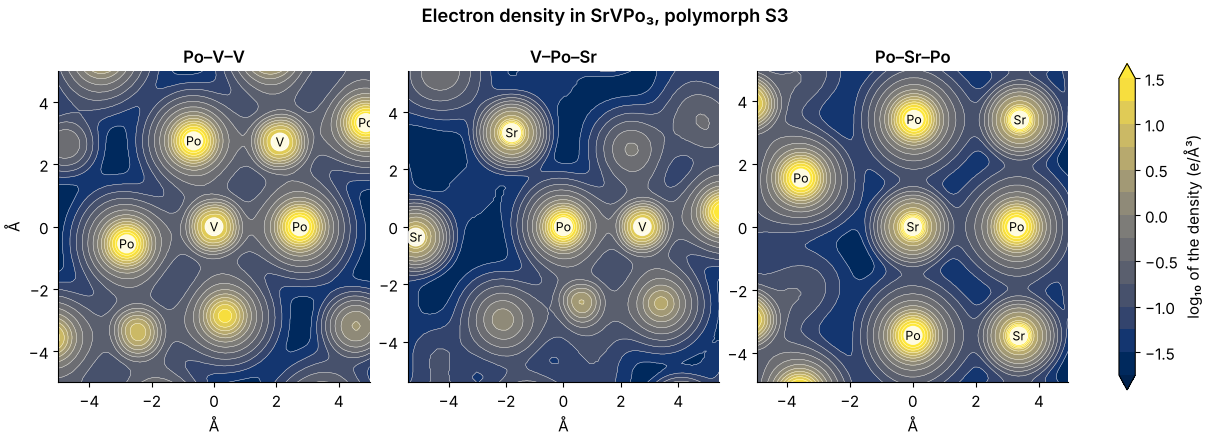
The density of all electrons in planes through Po–V–V, V–Po–Sr and Po–Sr–Po, with contours a quarter of a decade apart. Atoms within 0.35 Å of a plane are labelled.

The electron localisation function, ELF, is near 1 where electrons pair, 0.5 in a uniform gas, and near 0 between closed shells. It was found from the smooth valence orbitals, as the mean of the two spins', on a grid of 42×42×84 points, so it is only qualitative near a nucleus, and means nothing inside the cores. These are its values along the same lines.

| Share | V–Po | V–V | Sr–Po |
| --- | --- | --- | --- |
| 0.25 | 0.61 | 0.34 | 0.85 |
| 0.30 | 0.33 | 0.14 | 0.68 |
| 0.35 | 0.18 | 0.11 | 0.30 |
| 0.40 | 0.22 | 0.14 | 0.12 |
| 0.45 | 0.40 | 0.20 | 0.16 |
| 0.50 | 0.56 | 0.23 | 0.43 |
| 0.55 | 0.56 | 0.20 | 0.64 |
| 0.60 | 0.53 | 0.14 | 0.64 |
| 0.65 | 0.53 | 0.12 | 0.56 |
| 0.70 | 0.46 | 0.16 | 0.55 |
| 0.75 | 0.29 | 0.36 | 0.48 |

| Pair | Mean ELF where the density is least |
| --- | --- |
| V–Po | 0.30 |
| V–V | 0.22 |
| Sr–Po | 0.10 |

Its maxima above 0.6 that lie over 0.45 Å from every nucleus mark bonding pairs, lone pairs, or the closed outer shell of an anion or a cation. One this close to a heavy atom can lie inside its core. In a void with almost no density the function is unreliable. Those over 0.5 Å beyond the nearest atom's covalent radius aren't listed. This is the highest beside each site.

| Nearest site | ELF | Fractional position | Distance (Å) | Next nearest | Its distance (Å) |
| --- | --- | --- | --- | --- | --- |
| Sr2 | 0.89 | 0.000 0.595 0.107 | 0.70 | Po4 | 2.86 |
| Sr1 | 0.89 | 0.071 0.000 0.833 | 0.71 | Po11 | 3.19 |
| Sr3 | 0.89 | 0.500 0.595 0.893 | 0.69 | Po11 | 2.88 |
| Sr4 | 0.89 | 0.476 0.095 0.107 | 0.70 | Po12 | 2.85 |
| V4 | 0.81 | 0.571 0.548 0.500 | 0.50 | Po7 | 2.50 |
| V2 | 0.81 | 0.524 0.048 0.476 | 0.50 | Po1 | 2.36 |
| V1 | 0.80 | 0.952 0.310 0.476 | 0.54 | Po2 | 2.47 |
| V3 | 0.80 | 0.976 0.690 0.524 | 0.51 | Po6 | 2.35 |
| Po2 | 0.75 | 0.095 0.500 0.286 | 1.44 | Sr2 | 2.44 |
| Po10 | 0.74 | 0.929 0.000 0.726 | 1.49 | Sr1 | 2.28 |
| Po6 | 0.74 | 0.690 0.476 0.726 | 1.42 | Sr3 | 2.34 |
| Po3 | 0.72 | 0.286 0.000 0.286 | 1.49 | Sr4 | 2.58 |
| Po5 | 0.72 | 0.357 0.714 0.714 | 1.41 | Sr3 | 2.98 |
| Po9 | 0.72 | 0.357 0.262 0.714 | 1.44 | Sr3 | 3.11 |
| Po11 | 0.71 | 0.548 0.810 0.845 | 1.48 | Sr3 | 2.20 |
| Po4 | 0.70 | 0.048 0.190 0.155 | 1.47 | Sr2 | 2.25 |
| Po8 | 0.70 | 0.000 0.310 0.845 | 1.48 | Sr1 | 2.20 |
| Po12 | 0.70 | 0.429 0.690 0.155 | 1.49 | Sr4 | 2.25 |
| Po1 | 0.69 | 0.595 0.190 0.274 | 1.42 | Sr4 | 2.66 |
| Po7 | 0.69 | 0.619 0.810 0.274 | 1.40 | Sr4 | 2.70 |

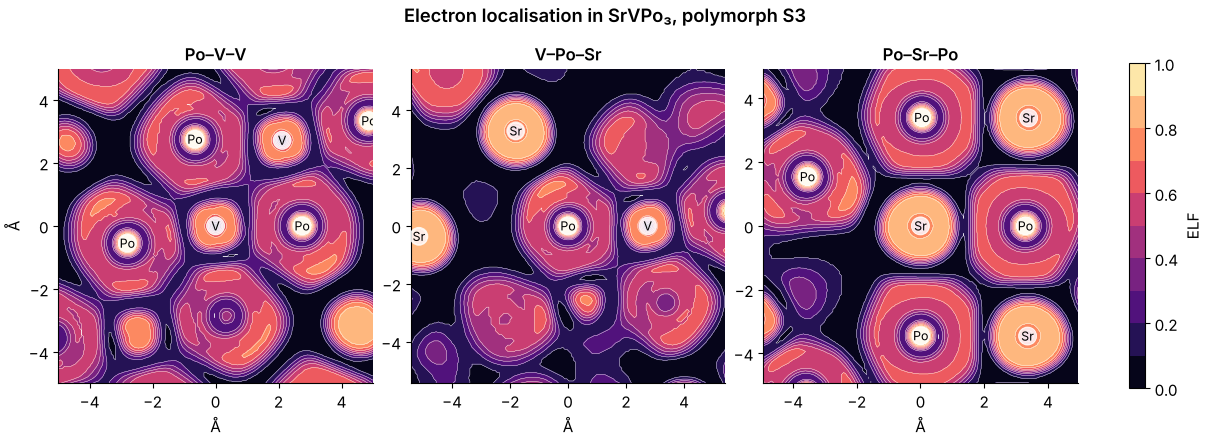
The electron localisation function of the valence electrons in planes through Po–V–V, V–Po–Sr and Po–Sr–Po. Atoms within 0.35 Å of a plane are labelled, and values inside their cores mean nothing. Any specks or ragged edges where the density is low are numerical noise.

VASP averages an electron's electrostatic energy in the smooth density over a small sphere round each nucleus. Between atoms of one element, a lower energy tends to bind the core electrons more tightly. It isn't a core level, which also feels exchange and correlation, and the true shape of the atom's own shells inside its sphere. So calculated core levels can split by more or less. These are VASP's values in eV, with the atoms in order of atomic number.

```
 average (electrostatic) potential at core
       1-103.2144       2-103.1920       3-103.1876       4-103.1606       5 -63.3918
       6 -63.2294       7 -63.2857       8 -63.2853       9 -65.3311      10 -65.2527
      11 -65.3040      12 -64.1043      13 -65.2360      14 -65.3935      15 -65.3320
      16 -64.0446      17 -65.2362      18 -65.4143      19 -64.0644      20 -63.9845
```

| Site | Energy at the core (eV) | Below the element's mean (eV) | Madelung potential of the Bader charges (V) | Of the nominal charges (V) |
| --- | --- | --- | --- | --- |
| Sr1 | -63.392 | +0.09 | -10.81 | -20.90 |
| Sr2 | -63.229 | -0.07 | -10.96 | -21.20 |
| Sr3 | -63.286 | -0.01 | -10.91 | -20.91 |
| Sr4 | -63.285 | -0.01 | -10.98 | -21.29 |
| V1 | -103.214 | +0.03 | -5.87 | -15.97 |
| V2 | -103.192 | 0.00 | -5.78 | -15.88 |
| V3 | -103.188 | 0.00 | -5.82 | -15.76 |
| V4 | -103.161 | -0.03 | -5.99 | -16.19 |
| Po1 | -65.331 | +0.44 | +5.73 | +24.31 |
| Po2 | -65.253 | +0.36 | +5.28 | +23.36 |
| Po3 | -65.304 | +0.41 | +5.01 | +23.81 |
| Po4 | -64.104 | -0.79 | +8.52 | +6.99 |
| Po5 | -65.236 | +0.34 | +5.29 | +23.76 |
| Po6 | -65.394 | +0.50 | +6.09 | +25.25 |
| Po7 | -65.332 | +0.44 | +5.82 | +24.56 |
| Po8 | -64.045 | -0.85 | +8.98 | +7.26 |
| Po9 | -65.236 | +0.34 | +5.15 | +23.60 |
| Po10 | -65.414 | +0.52 | +5.94 | +24.71 |
| Po11 | -64.064 | -0.83 | +8.93 | +7.27 |
| Po12 | -63.984 | -0.91 | +8.67 | +6.83 |

The Madelung potentials are Ewald sums over point charges at the other nuclei. A higher one binds electrons more tightly, but it leaves out the atom's own charge and the shapes of its neighbours, so it need not follow small shifts. Their energy, E = ½ Σ qV, is -4.02 eV per atom with the Bader charges and -21.68 with the nominal ones.

## Elastic constants of SrVPo3, polymorph S3

The elastic tensor says how hard the crystal is to deform in each way, and so whether it is mechanically stable, how stiff a polycrystal or a film of it would be, and how fast sound travels in it. It is found here by straining the cell a little, relaxing the atoms and reading the stress.

The runs' final points are from VASP's builds patched-r8, patched-r9 and patched-r10.

### The set-up

The calculations are in VASP, with the projector augmented-wave method, plane waves up to 600 eV and r²SCAN+rVV10 with a Hubbard U of 2.2 eV on V's d shell (fitted to HSE06's moment in polymorph S1). The cell has 20 atoms, and its k-mesh is 6×6×3, centred on Γ. Since it is treated as a metal, as this cell has no gap at rest in this functional, the levels are filled by linear tetrahedra, without Blöchl's correction and ignoring SIGMA, and the strains are twice the usual ones. Both lessen the swing of the shear constants with the mesh. There is no spin–orbit coupling. Every distorted cell keeps that mesh and the same Fourier grids, of which the finer is 100×108×200, so that the errors of the grids cancel between cells. VASP calculates one fixed geometry at a time, which is called a point, and a quasi-Newton optimiser outside it moves the atoms between points, with a first guess at the curvatures that it corrects as it goes. The U comes from a separate calculation on this compound, and is held fixed as the cell is strained. No error bar here covers its uncertainty. The spins are parallel, since no other order had been established for this structure in a cell of this size. The cell's moment is 9.69 μB, and the moments within the atoms' spheres are 2.48, 2.49, 2.48, 2.49 μB on V.

The U and these settings move the minimum a little, so the cell was relaxed again, from where an earlier relaxation had ended, and then the atoms alone. The points' volumes were 675.77, 689.36, 681.56, 668.14, 683.45, 680.06, 677.52, 674.89, 675.97, 678.67, 678.87, 678.22, 678.22, 678.59, 678.52, 678.83, 678.41, 678.33, 678.50, 678.53, 678.53, 678.45, 678.46, 678.43, 678.43, 678.43, 678.43, 678.43, 678.43, 678.43, 678.43, 678.43, 678.43, 678.43, 678.43, 678.43, 678.43 and 678.43 Å³. The second is a deliberate change, which tests the stress against the energy. A soft crystal's stress depends strongly on where its atoms sit, so the limit on forces is 3 meV/Å, or 6 after eight points. A relaxation that never meets its limits ends by calculating its best geometry again. VASP's input for the last of these points was:

```
ENCUT = 600
PREC = Normal
LASPH = True
GGA_COMPAT = False
LMAXMIX = 6
LREAL = False
ISIF = 2
ALGO = Normal
EDIFF = 1e-06
NELM = 100
NELMIN = 14
NBANDS = 176
ISMEAR = -4
SIGMA = 0.03
NGXF = 100
NGYF = 108
NGZF = 200
NGX = 48
NGY = 48
NGZ = 90
AMIX = 0.2
AMIX_MAG = 0.6
BMIX_MAG = 0.3
AMIN = 0.03
ISPIN = 2
MAGMOM = 1.681 1.666 1.681 1.675 0.0 0.0 0.0 0.0 0.0 0.0 0.0 0.0 0.0 0.0 0.0 0.0 0.0 0.0 0.0 0.0
LDAU = True
LDAUTYPE = 2
LDAUL = 2 -1 -1
LDAUU = 2.2 0.0 0.0
LDAUJ = 0 0 0
METAGGA = R2SCAN
LUSE_VDW = True
IVDW_NL = 2
BPARAM = 11.95
CPARAM = 0.0093
```

The run was last resumed at point 32, which starts the electrons afresh. There they settled in these cycles, whose columns are the step, the energy in eV, its change, the change of the band energy, the number of evaluations, and the residuals of the orbitals and of the density:

```
DAV:   1     0.869780406667E+04    0.86978E+04   -0.14457E+05 61152   0.478E+03
DAV:   2     0.238195225093E+04   -0.63159E+04   -0.60629E+04 52236   0.207E+03
DAV:   3    -0.167373155148E+03   -0.25493E+04   -0.24891E+04 66528   0.834E+02
DAV:   4    -0.842682774336E+03   -0.67531E+03   -0.65197E+03 80640   0.513E+02
DAV:   5    -0.953843477201E+03   -0.11116E+03   -0.10783E+03 80640   0.232E+02
DAV:   6    -0.967293278532E+03   -0.13450E+02   -0.13065E+02 80328   0.109E+02    0.552E+01
DAV:   7    -0.849947273214E+03    0.11735E+03   -0.10617E+02 64356   0.831E+01    0.163E+01
DAV:   8    -0.853338574373E+03   -0.33913E+01   -0.26588E+01 78696   0.329E+01    0.137E+01
DAV:   9    -0.854597377222E+03   -0.12588E+01   -0.61071E+00 76368   0.159E+01    0.941E+00
DAV:  10    -0.855373419605E+03   -0.77604E+00   -0.41790E+00 73260   0.987E+00    0.749E+00
DAV:  11    -0.855663997241E+03   -0.29058E+00   -0.24932E+00 72996   0.777E+00    0.470E+00
DAV:  12    -0.855932864667E+03   -0.26887E+00   -0.69842E-01 74664   0.649E+00    0.324E+00
DAV:  13    -0.856075711011E+03   -0.14285E+00   -0.33135E-01 72384   0.422E+00    0.221E+00
DAV:  14    -0.856160191465E+03   -0.84480E-01   -0.15617E-01 72552   0.276E+00    0.155E+00
DAV:  15    -0.856197484876E+03   -0.37293E-01   -0.54624E-02 72168   0.169E+00    0.991E-01
DAV:  16    -0.856206840896E+03   -0.93560E-02   -0.13331E-02 69228   0.841E-01    0.607E-01
DAV:  17    -0.856208088481E+03   -0.12476E-02   -0.64458E-03 70752   0.662E-01    0.249E-01
DAV:  18    -0.856208905707E+03   -0.81723E-03   -0.27590E-03 76668   0.382E-01    0.180E-01
DAV:  19    -0.856209128238E+03   -0.22253E-03   -0.46790E-04 73380   0.164E-01    0.133E-01
DAV:  20    -0.856209191968E+03   -0.63730E-04   -0.22276E-04 69360   0.110E-01    0.717E-02
DAV:  21    -0.856209208538E+03   -0.16569E-04   -0.20424E-04 66684   0.987E-02    0.409E-02
DAV:  22    -0.856209236114E+03   -0.27576E-04   -0.50442E-05 68532   0.483E-02    0.260E-02
DAV:  23    -0.856209251712E+03   -0.15598E-04   -0.11668E-05 50100   0.255E-02    0.209E-02
DAV:  24    -0.856209269032E+03   -0.17321E-04   -0.20005E-05 51180   0.348E-02    0.126E-02
DAV:  25    -0.856209276110E+03   -0.70771E-05   -0.12826E-05 51276   0.241E-02    0.103E-02
DAV:  26    -0.856209278513E+03   -0.24035E-05   -0.47838E-06 37452   0.197E-02    0.784E-03
DAV:  27    -0.856209281086E+03   -0.25733E-05   -0.56251E-06 37908   0.173E-02    0.583E-03
DAV:  28    -0.856209282869E+03   -0.17832E-05   -0.95015E-06 41592   0.193E-02    0.407E-03
DAV:  29    -0.856209283948E+03   -0.10790E-05   -0.35453E-06 36636   0.133E-02    0.344E-03
DAV:  30    -0.856209284730E+03   -0.78121E-06   -0.18801E-06 33036   0.102E-02
```

For each point the next listing has VASP's last cycle, its energy in eV and its stress, and then the largest force. The stress is in kbar, in the order xx, yy, zz, xy, yz, zx, and is positive in compression. Below, stresses are multiplied by −0.1, to be in GPa and positive in tension, and are put in the order xx, yy, zz, yz, xz, xy.

```
point 1
DAV:  30    -0.856191588008E+03   -0.90548E-06   -0.36143E-06 33440   0.153E-02
   1 F= -.85619159E+03 E0= -.85619159E+03  d E =0.000000E+00  mag=     9.4945
  in kB       0.79177    -6.00801    -0.58307    -0.06163     0.02650    -0.84700
  largest force 68.7 meV/Å
point 2
DAV:  19    -0.856169208152E+03    0.77386E-06   -0.45743E-06 32088   0.152E-02
   1 F= -.85616921E+03 E0= -.85616921E+03  d E =0.000000E+00  mag=     9.5070
  in kB      -4.30842   -11.81414    -4.98485    -0.05816     0.04064    -1.09473
  largest force 142.4 meV/Å
point 3
DAV:  23    -0.856189976963E+03   -0.52137E-06   -0.19210E-06 31480   0.107E-02
   1 F= -.85618998E+03 E0= -.85618998E+03  d E =0.000000E+00  mag=     9.8027
  in kB      -7.18927     0.83663    -6.21137     0.05937     0.02788    -0.48610
  largest force 143.7 meV/Å
point 4
DAV:  19    -0.856061153559E+03    0.43757E-06   -0.50113E-06 34712   0.154E-02
   1 F= -.85606115E+03 E0= -.85606115E+03  d E =0.000000E+00  mag=     9.7201
  in kB       0.47991     4.46094     1.03893     0.08827     0.01463     1.36686
  largest force 904.1 meV/Å
point 5
DAV:  31    -0.856190428811E+03   -0.55686E-06   -0.14270E-06 31992   0.114E-02
   1 F= -.85619043E+03 E0= -.85619043E+03  d E =0.000000E+00  mag=     9.8170
  in kB      -7.07032    -2.11182    -6.14152     0.04606     0.00233     0.99851
  largest force 146.9 meV/Å
point 6
DAV:  18    -0.856107863529E+03   -0.92009E-06   -0.31900E-06 35304   0.134E-02
   1 F= -.85610786E+03 E0= -.85610786E+03  d E =0.000000E+00  mag=     9.6532
  in kB      -1.39118    -5.40000    -2.03887    -0.02725    -0.01245     1.05165
  largest force 747.0 meV/Å
point 7
DAV:  19    -0.856158373700E+03   -0.36289E-06   -0.10095E-06 31488   0.116E-02
   1 F= -.85615837E+03 E0= -.85615837E+03  d E =0.000000E+00  mag=     9.4945
  in kB       0.89648    -5.33615    -0.58615    -0.07672    -0.00934    -0.47841
  largest force 349.7 meV/Å
point 8
DAV:  18    -0.856178616219E+03   -0.88911E-06   -0.23926E-06 34656   0.127E-02
   1 F= -.85617862E+03 E0= -.85617862E+03  d E =0.000000E+00  mag=     9.5368
  in kB       0.78618    -4.27940     0.07339    -0.02445     0.02880    -1.46946
  largest force 272.5 meV/Å
point 9
DAV:  18    -0.856195737434E+03   -0.82399E-06   -0.15601E-06 31884   0.122E-02
   1 F= -.85619574E+03 E0= -.85619574E+03  d E =0.000000E+00  mag=     9.6791
  in kB      -3.04895    -1.73542    -2.32098     0.01335     0.02227    -0.67586
  largest force 260.0 meV/Å
point 10
DAV:  17    -0.856206964261E+03   -0.64512E-06   -0.29296E-06 37128   0.124E-02
   1 F= -.85620696E+03 E0= -.85620696E+03  d E =0.000000E+00  mag=     9.6621
  in kB      -1.74068    -4.11839    -2.76749    -0.00982     0.00199     0.20552
  largest force 50.1 meV/Å
point 11
DAV:  14    -0.856207907423E+03   -0.77092E-06   -0.47092E-06 34284   0.132E-02
   1 F= -.85620791E+03 E0= -.85620791E+03  d E =0.000000E+00  mag=     9.6979
  in kB      -3.40138    -3.01361    -3.17602     0.00994     0.01380    -0.05400
  largest force 58.1 meV/Å
point 12
DAV:  11    -0.856208540519E+03   -0.48531E-06   -0.33916E-06 34860   0.228E-02
   1 F= -.85620854E+03 E0= -.85620854E+03  d E =0.000000E+00  mag=     9.7084
  in kB      -3.83614    -2.46565    -3.21716     0.01072     0.00992    -0.18491
  largest force 36.2 meV/Å
point 13
DAV:  31    -0.856208542447E+03   -0.42393E-06   -0.17654E-06 33420   0.981E-03
   1 F= -.85620854E+03 E0= -.85620854E+03  d E =0.000000E+00  mag=     9.7084
  in kB      -3.69521    -2.38834    -3.15035     0.01224     0.01949    -0.17964
  largest force 33.5 meV/Å
point 14
DAV:  14    -0.856205693609E+03   -0.92779E-06   -0.46750E-06 35712   0.153E-02
   1 F= -.85620569E+03 E0= -.85620569E+03  d E =0.000000E+00  mag=     9.6600
  in kB      -1.93851    -4.14337    -2.66123    -0.00760     0.00614     0.12940
  largest force 88.6 meV/Å
point 15
DAV:  11    -0.856208693389E+03   -0.50375E-06   -0.12825E-06 32220   0.211E-02
   1 F= -.85620869E+03 E0= -.85620869E+03  d E =0.000000E+00  mag=     9.6832
  in kB      -2.76095    -3.28769    -2.96546    -0.00259     0.00853     0.08946
  largest force 47.3 meV/Å
point 16
DAV:  13    -0.856201712149E+03   -0.22026E-06   -0.10146E-06 30468   0.144E-02
   1 F= -.85620171E+03 E0= -.85620171E+03  d E =0.000000E+00  mag=     9.6783
  in kB      -1.73386    -4.12142    -2.69713    -0.00481     0.00782     0.41909
  largest force 195.7 meV/Å
point 17
DAV:  15    -0.856207787767E+03   -0.74861E-06   -0.28107E-06 35040   0.117E-02
   1 F= -.85620779E+03 E0= -.85620779E+03  d E =0.000000E+00  mag=     9.6986
  in kB      -3.18691    -2.69896    -3.07150     0.01248     0.01931    -0.01947
  largest force 99.0 meV/Å
point 18
DAV:   9    -0.856208657518E+03    0.79368E-06   -0.82441E-06 46980   0.364E-02
   1 F= -.85620866E+03 E0= -.85620866E+03  d E =0.000000E+00  mag=     9.7032
  in kB      -3.42964    -2.61955    -3.00495     0.01482    -0.01612    -0.16172
  largest force 48.9 meV/Å
point 19
DAV:   9    -0.856208958632E+03   -0.88807E-06   -0.53842E-06 38388   0.317E-02
   1 F= -.85620896E+03 E0= -.85620896E+03  d E =0.000000E+00  mag=     9.6900
  in kB      -2.78279    -3.09257    -2.91740    -0.00269     0.02443    -0.00567
  largest force 38.9 meV/Å
point 20
DAV:   9    -0.856209113712E+03   -0.27518E-06   -0.23109E-06 34392   0.218E-02
   1 F= -.85620911E+03 E0= -.85620911E+03  d E =0.000000E+00  mag=     9.6999
  in kB      -3.23534    -2.84547    -3.11931     0.00639    -0.00164     0.01111
  largest force 26.5 meV/Å
point 21
DAV:  27    -0.856209108666E+03   -0.37875E-06   -0.95713E-06 45300   0.214E-02
   1 F= -.85620911E+03 E0= -.85620911E+03  d E =0.000000E+00  mag=     9.6978
  in kB      -3.19633    -2.87263    -3.16538     0.00328     0.01919     0.00466
  largest force 19.5 meV/Å
point 22
DAV:  11    -0.856205707389E+03   -0.28518E-06   -0.90380E-07 32232   0.145E-02
   1 F= -.85620571E+03 E0= -.85620571E+03  d E =0.000000E+00  mag=     9.6731
  in kB      -2.79867    -3.24291    -2.93176    -0.00574    -0.00431    -0.01461
  largest force 142.6 meV/Å
point 23
DAV:  11    -0.856207852600E+03   -0.50510E-06   -0.54030E-07 31008   0.125E-02
   1 F= -.85620785E+03 E0= -.85620785E+03  d E =0.000000E+00  mag=     9.6822
  in kB      -2.56885    -3.47970    -2.77405     0.00341     0.00053     0.00495
  largest force 80.9 meV/Å
point 24
DAV:   9    -0.856209284764E+03   -0.70022E-06   -0.74548E-06 45588   0.372E-02
   1 F= -.85620928E+03 E0= -.85620928E+03  d E =0.000000E+00  mag=     9.6892
  in kB      -2.98653    -3.02724    -2.90250     0.00778     0.00736     0.00829
  largest force 14.4 meV/Å
point 25
DAV:   5    -0.856209285666E+03   -0.12073E-06   -0.79978E-07 27012   0.113E-02
   1 F= -.85620929E+03 E0= -.85620929E+03  d E =0.000000E+00  mag=     9.6890
  in kB      -2.93636    -3.10438    -2.94842     0.00681     0.01357    -0.00050
  largest force 7.0 meV/Å
point 26
DAV:  10    -0.856208473538E+03   -0.39263E-06   -0.26525E-06 38292   0.146E-02
   1 F= -.85620847E+03 E0= -.85620847E+03  d E =0.000000E+00  mag=     9.6933
  in kB      -2.93789    -3.10749    -2.92663     0.00943     0.03039    -0.03788
  largest force 77.8 meV/Å
point 27
DAV:   9    -0.856209224426E+03    0.99315E-06   -0.61219E-06 46476   0.270E-02
   1 F= -.85620922E+03 E0= -.85620922E+03  d E =0.000000E+00  mag=     9.6889
  in kB      -2.95475    -3.11317    -2.99130     0.00673     0.02676    -0.01630
  largest force 23.7 meV/Å
point 28
DAV:   7    -0.856209285053E+03   -0.83339E-06   -0.40389E-06 43020   0.189E-02
   1 F= -.85620929E+03 E0= -.85620929E+03  d E =0.000000E+00  mag=     9.6904
  in kB      -2.97750    -3.14325    -3.01848     0.00539     0.02677    -0.02006
  largest force 7.1 meV/Å
point 29
DAV:  14    -0.856209283849E+03   -0.34051E-07   -0.20033E-07 24780   0.595E-03
   1 F= -.85620928E+03 E0= -.85620928E+03  d E =0.000000E+00  mag=     9.6907
  in kB      -2.96377    -3.13641    -3.00357     0.00187     0.03599    -0.00758
  largest force 8.1 meV/Å
point 30
DAV:  14    -0.856209286094E+03   -0.25400E-07   -0.21138E-07 25632   0.602E-03
   1 F= -.85620929E+03 E0= -.85620929E+03  d E =0.000000E+00  mag=     9.6889
  in kB      -2.92286    -3.11371    -2.94848    -0.00076     0.04061     0.01825
  largest force 11.6 meV/Å
point 31
DAV:  14    -0.856209281953E+03   -0.20584E-07   -0.15935E-07 25332   0.522E-03
   1 F= -.85620928E+03 E0= -.85620928E+03  d E =0.000000E+00  mag=     9.6896
  in kB      -2.93769    -3.11775    -2.96749     0.00264     0.03950    -0.00172
  largest force 16.7 meV/Å
point 32
DAV:  30    -0.856209284730E+03   -0.78121E-06   -0.18801E-06 33036   0.102E-02
   1 F= -.85620928E+03 E0= -.85620928E+03  d E =0.000000E+00  mag=     9.6890
  in kB      -2.91811    -3.09990    -2.95848     0.00603     0.01403    -0.00019
  largest force 7.5 meV/Å
point 33
DAV:  14    -0.856207625081E+03   -0.10201E-07   -0.33182E-07 27348   0.791E-03
   1 F= -.85620763E+03 E0= -.85620763E+03  d E =0.000000E+00  mag=     9.6944
  in kB      -2.92704    -3.11391    -2.89691     0.00382     0.03556    -0.03385
  largest force 95.6 meV/Å
point 34
DAV:  14    -0.856209257884E+03   -0.23472E-07   -0.22206E-07 27072   0.602E-03
   1 F= -.85620926E+03 E0= -.85620926E+03  d E =0.000000E+00  mag=     9.6890
  in kB      -2.94502    -3.11199    -2.97693     0.00111     0.03410    -0.01351
  largest force 20.5 meV/Å
point 35
DAV:  14    -0.856209328960E+03   -0.21420E-07   -0.22641E-07 26148   0.662E-03
   1 F= -.85620933E+03 E0= -.85620933E+03  d E =0.000000E+00  mag=     9.6906
  in kB      -2.95473    -3.12744    -2.99356    -0.00310     0.05317    -0.01508
  largest force 12.9 meV/Å
point 36
DAV:  14    -0.856209299108E+03    0.45839E-09   -0.21939E-07 26052   0.701E-03
   1 F= -.85620930E+03 E0= -.85620930E+03  d E =0.000000E+00  mag=     9.6900
  in kB      -2.94203    -3.13306    -2.98337     0.00141     0.03000     0.00512
  largest force 8.5 meV/Å
point 37
DAV:  14    -0.856209334910E+03   -0.62428E-08   -0.18735E-07 25248   0.588E-03
   1 F= -.85620933E+03 E0= -.85620933E+03  d E =0.000000E+00  mag=     9.6900
  in kB      -2.94862    -3.13932    -2.99386     0.00065     0.03378     0.00967
  largest force 5.2 meV/Å
point 38
DAV:  14    -0.856209335008E+03   -0.61555E-08   -0.23945E-08 24048   0.213E-03
   1 F= -.85620934E+03 E0= -.85620934E+03  d E =0.000000E+00  mag=     9.6900
  in kB      -2.94291    -3.13376    -2.98803     0.00062     0.03376     0.00986
  largest force 5.2 meV/Å
```

The last point's cell, and its atoms' positions in Å and forces in eV/Å, follow. The atoms are in the order 4 V, 4 Sr and 12 Po.

```
  volume of cell :      678.43
      direct lattice vectors                 reciprocal lattice vectors
     7.108787100 -0.037027000 -0.071965600     0.140593608 -0.000695429 -0.007284409
     0.035830300  6.826517500  0.039832200     0.000749616  0.146491366 -0.001323933
     0.724577600  0.122575700 13.973093700     0.000721962 -0.000421175  0.071532370

 POSITION                                       TOTAL-FORCE (eV/Angst)
 -----------------------------------------------------------------------------------
      7.47620      1.70491      6.92051         0.003105      0.001430      0.000882
      4.00729      6.84688      7.03450        -0.004974     -0.001559     -0.000035
      0.39245      5.15592      7.01713        -0.003969     -0.000208     -0.001009
      3.87736      3.43426      6.92596         0.003687     -0.000981      0.000503
      0.74643      0.16526     12.27103         0.000230     -0.000156     -0.000468
      7.10830      3.40462      1.64792        -0.000133     -0.000071     -0.000351
      4.28543      3.56164     12.16163        -0.000310      0.000074     -0.000388
      3.56999      0.00966      1.75996        -0.000366     -0.000071     -0.000408
      5.22269      1.73032      5.05494        -0.001229      0.000354      0.000030
      1.62125      3.45548      5.07827        -0.001190     -0.000730      0.000382
      1.72548      0.04095      5.13453         0.001060     -0.000321      0.000332
      7.08368     -0.00851      1.59084         0.000118      0.001264      0.000367
      2.64931      5.13642      8.88671         0.002143      0.000126      0.000475
      6.12341      3.40752      8.78355        -0.000199     -0.000919     -0.000712
      5.24348      5.14405      5.07744         0.001547     -0.000045      0.000384
      0.76985      3.57715     12.33093         0.000141      0.001596     -0.000411
      2.61943      1.72367      8.86158        -0.000887     -0.000329     -0.000581
      6.26439      6.81894      8.87978         0.001270     -0.000571      0.000796
      4.29949      0.14687     12.35301        -0.000136      0.000620     -0.000128
      3.55703      3.42482      1.56713         0.000094      0.000496      0.000341
 -----------------------------------------------------------------------------------
    total drift:                               -0.000033     -0.006792      0.000961
```

This is the unstrained structure of polymorph S3. Reduced by its symmetry, with the conventional cell in Å and degrees and one atom of each site, it is:

```
P1; a 6.827, b 7.109, c 13.992, α 92.4, β 90.9, γ 90.0
Sr 0.009 0.015 0.122
Sr 0.502 0.985 0.878
Sr 0.509 0.511 0.128
Sr 0.002 0.489 0.872
V 0.246 0.000 0.500
V 0.997 0.507 0.497
V 0.746 0.000 0.500
V 0.497 0.492 0.503
Po 0.251 0.696 0.635
Po 0.501 0.189 0.637
Po 0.000 0.205 0.631
Po 0.002 0.984 0.881
Po 0.743 0.304 0.365
Po 0.492 0.795 0.369
Po 0.751 0.697 0.635
Po 0.508 0.016 0.119
Po 0.243 0.303 0.365
Po 0.992 0.811 0.363
Po 0.008 0.514 0.113
Po 0.502 0.486 0.887
Sr has 6 or 7 Po at 3.36–4.04 Å; V has 6 Po at 2.86–2.93 Å.
```

Tensors and directions refer to the Cartesian frame of the conventional cell's vectors. In it the conventional cell's vectors, in Å, are:

```
a = 0.0358 6.8265 0.0398
b = 7.1088 -0.0370 -0.0720
c = -0.7246 -0.1226 -13.9731
```

### The strained cells

Hooke's law in Voigt's notation is σ = C ε, where the indices 1 to 6 stand for xx, yy, zz, yz, xz and xy, and a shear is the engineering strain, twice the tensor's entry. The symmetry of this cell leaves 21 independent constants. Each strain gives six stresses, and 6 strains fix them all. Each is taken with both signs, and half the difference of the two stresses is used, which cancels the stress at rest and the term of second order. In each run the first point has the atoms carried along by the strain, and the later ones relax them at a fixed cell. The last geometry is calculated again, from its own orbitals, since the stress settles later than the energy. The forces' change between such repeats is their noise, and can take them a little over the limit.

Strain 1 is ε₄ = 3%.

```
point 1
DAV:  30    -0.856171833983E+03   -0.95736E-06   -0.11205E-06 31464   0.107E-02
   1 F= -.85617183E+03 E0= -.85617183E+03  d E =0.000000E+00  mag=     9.6745
  in kB      -2.69076    -2.93491    -2.65476     2.42984    -5.94744    -0.16123
  largest force 166.2 meV/Å
point 2
DAV:  16    -0.856205887049E+03   -0.72475E-06   -0.26609E-06 36240   0.122E-02
   1 F= -.85620589E+03 E0= -.85620589E+03  d E =0.000000E+00  mag=     9.6719
  in kB      -2.72216    -2.81153    -2.21489     0.00721     0.19827    -0.30741
  largest force 141.1 meV/Å
point 3
DAV:  18    -0.856116034932E+03   -0.47415E-06   -0.17322E-06 33048   0.114E-02
   1 F= -.85611603E+03 E0= -.85611603E+03  d E =0.000000E+00  mag=     9.5618
  in kB      -2.60827    -2.88122    -2.30971    -0.91823     2.02138     0.74209
  largest force 762.4 meV/Å
point 4
DAV:  17    -0.856207988839E+03   -0.99015E-06   -0.29359E-06 35172   0.130E-02
   1 F= -.85620799E+03 E0= -.85620799E+03  d E =0.000000E+00  mag=     9.6819
  in kB      -2.92309    -3.43656    -3.09672     0.09234    -0.07757     0.27533
  largest force 77.9 meV/Å
point 5
DAV:  14    -0.856204488288E+03   -0.58461E-06   -0.15753E-06 31368   0.133E-02
   1 F= -.85620449E+03 E0= -.85620449E+03  d E =0.000000E+00  mag=     9.6786
  in kB      -2.98330    -3.53182    -3.27500     0.17330    -0.22186     0.40208
  largest force 150.9 meV/Å
point 6
DAV:  14    -0.856209322189E+03   -0.13071E-06   -0.65951E-07 29052   0.839E-03
   1 F= -.85620932E+03 E0= -.85620932E+03  d E =0.000000E+00  mag=     9.6788
  in kB      -2.90374    -3.25826    -2.89020     0.10465    -0.04448     0.11440
  largest force 33.2 meV/Å
point 7
DAV:  14    -0.856209395446E+03   -0.19980E-07   -0.22994E-07 26496   0.673E-03
   1 F= -.85620940E+03 E0= -.85620940E+03  d E =0.000000E+00  mag=     9.6748
  in kB      -2.89391    -3.13177    -2.75388     0.07472     0.04763    -0.03937
  largest force 36.0 meV/Å
point 8
DAV:  14    -0.856209677037E+03   -0.14435E-07   -0.14075E-07 26160   0.464E-03
   1 F= -.85620968E+03 E0= -.85620968E+03  d E =0.000000E+00  mag=     9.6774
  in kB      -2.90289    -3.23274    -2.87040     0.09798    -0.00588     0.07358
  largest force 3.3 meV/Å
point 9
DAV:  14    -0.856209679603E+03   -0.27838E-07   -0.16066E-07 24768   0.510E-03
   1 F= -.85620968E+03 E0= -.85620968E+03  d E =0.000000E+00  mag=     9.6775
  in kB      -2.90402    -3.22855    -2.85858     0.09764     0.00185     0.07236
  largest force 9.3 meV/Å
point 10
DAV:  14    -0.856209704297E+03   -0.90804E-08   -0.11861E-07 24204   0.456E-03
   1 F= -.85620970E+03 E0= -.85620970E+03  d E =0.000000E+00  mag=     9.6773
  in kB      -2.90180    -3.22114    -2.84986     0.09724     0.00643     0.06634
  largest force 5.6 meV/Å
point 11
DAV:  14    -0.856209704375E+03    0.45693E-08   -0.23877E-08 23424   0.218E-03
   1 F= -.85620970E+03 E0= -.85620970E+03  d E =0.000000E+00  mag=     9.6773
  in kB      -2.90207    -3.22155    -2.85063     0.09729     0.00654     0.06629
  largest force 3.3 meV/Å
```

The last point's cell, positions and forces are:

```
  volume of cell :      678.28
      direct lattice vectors                 reciprocal lattice vectors
     7.108787100 -0.038106500 -0.072521000     0.140593608 -0.000586295 -0.007275615
     0.035830300  6.827115000  0.142230000     0.000749616  0.146544197 -0.003522096
     0.724577600  0.332172100 13.974932300     0.000721962 -0.001494497  0.071554788

 POSITION                                       TOTAL-FORCE (eV/Angst)
 -----------------------------------------------------------------------------------
      7.47450      1.80264      6.94566        -0.000608     -0.001351     -0.000096
      4.00566      6.94583      7.13469        -0.000728     -0.001080     -0.000185
      0.39039      5.25383      7.09480         0.001522      0.002533      0.001448
      3.88032      3.53162      6.97910         0.001402     -0.001027     -0.001082
      0.74602      0.40611     12.26734        -0.000462      0.001232      0.000065
      7.10912      3.39262      1.70279        -0.000150     -0.000251      0.000533
      4.29068      3.80027     12.22166         0.000261      0.001109     -0.000469
      3.60360      6.82615      1.90014        -0.000178     -0.000715     -0.000388
      5.22602      1.85518      5.08175        -0.000034      0.000259     -0.000312
      1.62207      3.58578      5.13268         0.001171     -0.000839     -0.000633
      1.72359      0.16884      5.13456         0.000155     -0.000117      0.001480
      7.11929      6.80851      1.72684        -0.000203     -0.000323      0.000017
      2.65454      5.20808      8.96212        -0.000883      0.000288     -0.000342
      6.12459      3.47430      8.83708        -0.000770      0.000005      0.000426
      5.23875      5.26879      5.15368        -0.000856     -0.000435      0.000187
      0.77098      3.81692     12.39097         0.000029      0.000619     -0.000311
      2.61379      1.79448      8.88334        -0.000030     -0.000227     -0.000061
      6.26248      6.88453      8.98123         0.000416     -0.000177     -0.000728
      4.30185      0.38194     12.35160         0.000397      0.001247      0.000106
      3.55636      3.41868      1.62299        -0.000452     -0.000750      0.000346
 -----------------------------------------------------------------------------------
    total drift:                                0.000920      0.001949     -0.000453
```

Strain 1 reversed is ε₄ = −3%.

```
point 1
DAV:  28    -0.856171447130E+03   -0.56664E-06   -0.46548E-06 39960   0.169E-02
   1 F= -.85617145E+03 E0= -.85617145E+03  d E =0.000000E+00  mag=     9.6811
  in kB      -2.81966    -2.79484    -2.65968    -2.37434     5.95674    -0.25843
  largest force 167.0 meV/Å
point 2
DAV:  16    -0.856207861986E+03   -0.53876E-06   -0.23205E-06 35028   0.124E-02
   1 F= -.85620786E+03 E0= -.85620786E+03  d E =0.000000E+00  mag=     9.6817
  in kB      -2.81125    -2.67059    -2.47023     0.03255    -0.11693    -0.40538
  largest force 60.5 meV/Å
point 3
DAV:  16    -0.856147057313E+03   -0.73893E-06   -0.42315E-06 34848   0.179E-02
   1 F= -.85614706E+03 E0= -.85614706E+03  d E =0.000000E+00  mag=     9.6080
  in kB      -2.74111    -2.93448    -2.80262     0.38453    -0.75200     0.66883
  largest force 628.6 meV/Å
point 4
DAV:  31    -0.856208317838E+03   -0.50507E-05   -0.30309E-05 34704   0.293E-02
   1 F= -.85620832E+03 E0= -.85620832E+03  d E =0.000000E+00  mag=     9.6920
  in kB      -3.26066    -3.47361    -3.46328    -0.04067     0.03074     0.17204
  largest force 63.2 meV/Å
point 5
DAV:  31    -0.856208383427E+03   -0.80856E-06   -0.37569E-06 33612   0.116E-02
   1 F= -.85620838E+03 E0= -.85620838E+03  d E =0.000000E+00  mag=     9.6981
  in kB      -2.88516    -3.28828    -3.10497    -0.04269     0.03736     0.26970
  largest force 63.3 meV/Å
point 6
DAV:  14    -0.856197787998E+03   -0.96060E-06   -0.34528E-06 33864   0.944E-03
   1 F= -.85619779E+03 E0= -.85619779E+03  d E =0.000000E+00  mag=     9.6760
  in kB      -2.91210    -2.90488    -2.78606    -0.04106    -0.04140    -0.08233
  largest force 246.4 meV/Å
point 7
DAV:  14    -0.856208650789E+03   -0.39252E-06   -0.15044E-06 31104   0.853E-03
   1 F= -.85620865E+03 E0= -.85620865E+03  d E =0.000000E+00  mag=     9.6939
  in kB      -2.92541    -3.05579    -2.88945    -0.05488     0.02108    -0.05397
  largest force 67.8 meV/Å
point 8
DAV:  14    -0.856208551045E+03   -0.20445E-07   -0.23348E-07 27072   0.657E-03
   1 F= -.85620855E+03 E0= -.85620855E+03  d E =0.000000E+00  mag=     9.6826
  in kB      -2.94406    -2.93666    -2.87144    -0.04104     0.00748    -0.14441
  largest force 71.6 meV/Å
point 9
DAV:  14    -0.856209178958E+03   -0.54715E-08   -0.22377E-07 26628   0.576E-03
   1 F= -.85620918E+03 E0= -.85620918E+03  d E =0.000000E+00  mag=     9.6921
  in kB      -2.92034    -3.06902    -2.92900    -0.04319     0.01949    -0.02858
  largest force 24.0 meV/Å
point 10
DAV:  14    -0.856209215269E+03   -0.17200E-07   -0.23474E-07 26328   0.635E-03
   1 F= -.85620922E+03 E0= -.85620922E+03  d E =0.000000E+00  mag=     9.6881
  in kB      -2.91684    -3.05487    -2.94477    -0.03384    -0.01380    -0.00665
  largest force 23.0 meV/Å
point 11
DAV:  28    -0.856209210358E+03   -0.43771E-06   -0.60606E-06 39060   0.155E-02
   1 F= -.85620921E+03 E0= -.85620921E+03  d E =0.000000E+00  mag=     9.6869
  in kB      -2.92220    -3.06123    -2.97478    -0.03507    -0.01458    -0.00647
  largest force 24.5 meV/Å
point 12
DAV:  14    -0.856194367347E+03   -0.56870E-06   -0.29039E-06 33972   0.119E-02
   1 F= -.85619437E+03 E0= -.85619437E+03  d E =0.000000E+00  mag=     9.6984
  in kB      -2.85931    -3.03724    -2.60750    -0.04086    -0.02693    -0.01811
  largest force 295.3 meV/Å
point 13
DAV:  14    -0.856208738900E+03   -0.18173E-06   -0.69103E-07 29496   0.118E-02
   1 F= -.85620874E+03 E0= -.85620874E+03  d E =0.000000E+00  mag=     9.6884
  in kB      -2.91802    -3.03959    -2.91284    -0.03120    -0.01241    -0.01964
  largest force 59.6 meV/Å
point 14
DAV:  14    -0.856209343090E+03   -0.32363E-07   -0.38426E-07 27300   0.870E-03
   1 F= -.85620934E+03 E0= -.85620934E+03  d E =0.000000E+00  mag=     9.6901
  in kB      -2.91114    -3.05087    -2.92361    -0.03253    -0.01249    -0.01768
  largest force 6.6 meV/Å
point 15
DAV:  14    -0.856209365352E+03   -0.19674E-07   -0.16128E-07 25356   0.548E-03
   1 F= -.85620937E+03 E0= -.85620937E+03  d E =0.000000E+00  mag=     9.6909
  in kB      -2.90926    -3.07179    -2.93410    -0.03425    -0.02973     0.01201
  largest force 13.2 meV/Å
point 16
DAV:  14    -0.856209372852E+03   -0.11467E-07   -0.13671E-07 24228   0.527E-03
   1 F= -.85620937E+03 E0= -.85620937E+03  d E =0.000000E+00  mag=     9.6902
  in kB      -2.91009    -3.06451    -2.93451    -0.03112    -0.02524     0.00232
  largest force 3.9 meV/Å
point 17
DAV:  14    -0.856209372931E+03   -0.36380E-08   -0.20110E-08 24084   0.196E-03
   1 F= -.85620937E+03 E0= -.85620937E+03  d E =0.000000E+00  mag=     9.6902
  in kB      -2.90808    -3.06277    -2.93277    -0.03111    -0.02523     0.00229
  largest force 3.2 meV/Å
```

The last point's cell, positions and forces are:

```
  volume of cell :      678.28
      direct lattice vectors                 reciprocal lattice vectors
     7.108787100 -0.035947500 -0.071410200     0.140593608 -0.000804876 -0.007296483
     0.035830300  6.825920000 -0.062565600     0.000749615  0.146504471  0.000873634
     0.724577600 -0.087020700 13.971255100     0.000721962  0.000651957  0.071542149

 POSITION                                       TOTAL-FORCE (eV/Angst)
 -----------------------------------------------------------------------------------
      7.47638      1.59586      6.89637         0.001472     -0.000349     -0.001023
      4.00878      6.73643      6.93063         0.000329      0.000655     -0.000047
      0.39355      5.04418      6.94215        -0.002789     -0.001358     -0.000793
      3.88010      3.32380      6.87356         0.000856     -0.000867      0.001450
      0.74445     -0.05457     12.26950         0.000078      0.000692     -0.000126
      7.10625      3.43322      1.59821        -0.000395      0.001635      0.000086
      4.28275      3.34020     12.10679        -0.000274      0.000726     -0.000297
      3.56744      0.03905      1.75806        -0.000236      0.001284     -0.000522
      5.21879      1.59357      5.02694        -0.000779     -0.001154      0.000010
      1.62256      3.31211      5.02798        -0.000067     -0.000430      0.001230
      1.76344      6.72585      5.07287        -0.000481      0.000029      0.000113
      7.08302      0.01885      1.58871        -0.000016      0.000528     -0.000324
      2.64731      5.05338      8.80795         0.000709     -0.000776      0.000202
      6.12548      3.32735      8.73357         0.000542      0.000298      0.000082
      5.25055      5.00688      5.00147         0.000871     -0.000481      0.000747
      0.76899      3.35898     12.27613        -0.000149     -0.000510      0.000073
      2.62444      1.64087      8.83598         0.000261     -0.000376     -0.000579
      6.26565      6.74062      8.77815         0.000285     -0.000356      0.000300
      4.29561     -0.07012     12.35098         0.000068     -0.000322     -0.000317
      3.55323      3.45019      1.51556        -0.000285      0.001134     -0.000267
 -----------------------------------------------------------------------------------
    total drift:                               -0.000391      0.000735     -0.002418
```

Strain 2 is ε₅ = 3%.

```
point 1
DAV:  30    -0.856161731564E+03   -0.47567E-06   -0.94049E-07 31044   0.109E-02
   1 F= -.85616173E+03 E0= -.85616173E+03  d E =0.000000E+00  mag=     9.5968
  in kB      -4.94098     0.50869    -1.40481     0.04521     0.08299    -7.37221
  largest force 189.6 meV/Å
point 2
DAV:  19    -0.856189414168E+03   -0.79181E-06   -0.37772E-06 34752   0.109E-02
   1 F= -.85618941E+03 E0= -.85618941E+03  d E =0.000000E+00  mag=     9.7692
  in kB      -2.76202    -4.78015    -3.45948    -0.03912     0.04252     1.85924
  largest force 134.0 meV/Å
point 3
DAV:  17    -0.856154901234E+03   -0.82262E-06   -0.34610E-06 33432   0.148E-02
   1 F= -.85615490E+03 E0= -.85615490E+03  d E =0.000000E+00  mag=     9.7562
  in kB      -3.10867    -3.49092    -2.43063    -0.01144     0.09556    -0.35192
  largest force 555.4 meV/Å
point 4
DAV:  15    -0.856199859130E+03   -0.92347E-06   -0.46214E-06 35784   0.159E-02
   1 F= -.85619986E+03 E0= -.85619986E+03  d E =0.000000E+00  mag=     9.7212
  in kB      -3.44430    -3.26775    -3.05741    -0.00805     0.06019    -0.87138
  largest force 75.9 meV/Å
point 5
DAV:  14    -0.856193493281E+03   -0.68332E-06   -0.33909E-06 34344   0.112E-02
   1 F= -.85619349E+03 E0= -.85619349E+03  d E =0.000000E+00  mag=     9.7098
  in kB      -3.62073    -2.63157    -2.67455     0.00741     0.08341    -1.94576
  largest force 216.4 meV/Å
point 6
DAV:  30    -0.856199858656E+03   -0.87738E-06   -0.33213E-06 33468   0.139E-02
   1 F= -.85619986E+03 E0= -.85619986E+03  d E =0.000000E+00  mag=     9.7210
  in kB      -3.41780    -3.25690    -3.07146    -0.00673     0.06082    -0.86708
  largest force 78.2 meV/Å
point 7
DAV:  18    -0.856112416208E+03   -0.67053E-06   -0.17556E-06 33780   0.153E-02
   1 F= -.85611242E+03 E0= -.85611242E+03  d E =0.000000E+00  mag=     9.7149
  in kB      -3.19522    -2.85807    -1.71170     0.01049     0.11876    -1.13499
  largest force 776.4 meV/Å
point 8
DAV:  17    -0.856199844945E+03   -0.77121E-06   -0.37686E-06 36888   0.123E-02
   1 F= -.85619984E+03 E0= -.85619984E+03  d E =0.000000E+00  mag=     9.7140
  in kB      -3.57568    -2.88873    -2.89529     0.00241     0.07517    -1.53574
  largest force 82.9 meV/Å
point 9
DAV:  14    -0.856200061203E+03   -0.97585E-07   -0.90520E-07 29760   0.836E-03
   1 F= -.85620006E+03 E0= -.85620006E+03  d E =0.000000E+00  mag=     9.7162
  in kB      -3.59361    -2.89960    -2.91329    -0.00061     0.07973    -1.56895
  largest force 58.2 meV/Å
point 10
DAV:  14    -0.856199388537E+03   -0.19281E-06   -0.15260E-06 31476   0.927E-03
   1 F= -.85619939E+03 E0= -.85619939E+03  d E =0.000000E+00  mag=     9.7234
  in kB      -3.47508    -3.18238    -3.03861    -0.00806     0.07897    -1.07514
  largest force 107.0 meV/Å
point 11
DAV:  14    -0.856200728181E+03   -0.50168E-07   -0.39160E-07 27288   0.649E-03
   1 F= -.85620073E+03 E0= -.85620073E+03  d E =0.000000E+00  mag=     9.7180
  in kB      -3.56180    -3.01102    -2.97846    -0.00265     0.07735    -1.37659
  largest force 16.4 meV/Å
point 12
DAV:  14    -0.856200821537E+03   -0.17557E-07   -0.24437E-07 26268   0.650E-03
   1 F= -.85620082E+03 E0= -.85620082E+03  d E =0.000000E+00  mag=     9.7205
  in kB      -3.52291    -3.07557    -3.00096    -0.00484     0.07184    -1.25247
  largest force 8.9 meV/Å
point 13
DAV:  14    -0.856200827273E+03   -0.83091E-08   -0.27560E-07 26304   0.763E-03
   1 F= -.85620083E+03 E0= -.85620083E+03  d E =0.000000E+00  mag=     9.7209
  in kB      -3.51768    -3.08742    -3.00842    -0.00252     0.07288    -1.22887
  largest force 15.7 meV/Å
point 14
DAV:  14    -0.856200843583E+03   -0.66575E-08   -0.15808E-07 25344   0.550E-03
   1 F= -.85620084E+03 E0= -.85620084E+03  d E =0.000000E+00  mag=     9.7200
  in kB      -3.52747    -3.06393    -2.99755    -0.00384     0.07440    -1.27131
  largest force 3.9 meV/Å
point 15
DAV:  30    -0.856200842552E+03   -0.82897E-06   -0.28772E-06 34128   0.122E-02
   1 F= -.85620084E+03 E0= -.85620084E+03  d E =0.000000E+00  mag=     9.7202
  in kB      -3.51518    -3.05518    -2.99592    -0.00052     0.07585    -1.26776
  largest force 2.4 meV/Å
point 16
DAV:  14    -0.856200843537E+03   -0.15309E-07   -0.16251E-07 26196   0.438E-03
   1 F= -.85620084E+03 E0= -.85620084E+03  d E =0.000000E+00  mag=     9.7200
  in kB      -3.52620    -3.06275    -2.99736    -0.00352     0.07450    -1.27107
  largest force 2.5 meV/Å
```

The last point's cell, positions and forces are:

```
  volume of cell :      678.28
      direct lattice vectors                 reciprocal lattice vectors
     7.107707600 -0.037027000  0.034666200     0.140734539 -0.000695429 -0.009395427
     0.036427800  6.826517500  0.040369700     0.000769648  0.146491366 -0.001335477
     0.934174000  0.122575700 13.983962400    -0.000351102 -0.000421176  0.071537636

 POSITION                                       TOTAL-FORCE (eV/Angst)
 -----------------------------------------------------------------------------------
      7.57927      1.69331      7.03255        -0.000113     -0.002015      0.001015
      4.11723      6.83443      7.08236         0.000063      0.001508     -0.002002
      0.49954      5.14342      7.02412         0.000594      0.000515      0.000186
      3.98066      3.42245      6.99596         0.000538      0.001430     -0.000068
      0.93258      0.18285     12.26690        -0.000117      0.001429     -0.000852
      7.12672      3.42202      1.77167        -0.000079      0.001315      0.000064
      4.47495      3.58121     12.23966        -0.000191      0.001201     -0.000293
      3.58537      0.02651      1.79758        -0.000041      0.001411      0.000147
      5.35257      1.72576      5.13147        -0.000896     -0.000822     -0.000227
      1.75090      3.44292      5.10398        -0.000036     -0.000238     -0.000464
      1.89509      6.85501      5.19653        -0.000009     -0.000188      0.000144
      7.11184      0.00991      1.68638         0.000426     -0.000501      0.000558
      2.73151      5.13172      8.92777        -0.000132     -0.001006      0.000094
      6.20230      3.39554      8.88125        -0.000332     -0.000296      0.000642
      5.37826      5.12548      5.15555        -0.000517     -0.000851      0.000130
      0.94682      3.59402     12.35336         0.000302     -0.000967     -0.000240
      2.69665      1.70564      8.89988        -0.000578     -0.000477      0.000174
      6.34684      6.80593      8.97397         0.000883      0.000106      0.000294
      4.47331      0.16735     12.40741        -0.000025     -0.000750      0.000124
      3.58701      3.44184      1.62901         0.000259     -0.000801      0.000572
 -----------------------------------------------------------------------------------
    total drift:                                0.000935      0.008115      0.002082
```

Strain 2 reversed is ε₅ = −3%.

```
point 1
DAV:  32    -0.856160568445E+03   -0.96491E-06   -0.21806E-06 34284   0.112E-02
   1 F= -.85616057E+03 E0= -.85616057E+03  d E =0.000000E+00  mag=     9.7823
  in kB      -0.10805    -6.27793    -3.56617    -0.07071    -0.01515     7.77200
  largest force 189.3 meV/Å
point 2
DAV:  30    -0.856180135108E+03   -0.78118E-06   -0.67554E-07 28188   0.121E-02
   1 F= -.85618014E+03 E0= -.85618014E+03  d E =0.000000E+00  mag=     9.5700
  in kB      -2.36845    -0.26725    -0.19043     0.05449    -0.04044    -1.84408
  largest force 273.7 meV/Å
point 3
DAV:  15    -0.856136973727E+03   -0.58553E-06   -0.36870E-06 37764   0.157E-02
   1 F= -.85613697E+03 E0= -.85613697E+03  d E =0.000000E+00  mag=     9.5597
  in kB      -1.65599    -2.66828    -2.29971    -0.02151    -0.07189     2.14869
  largest force 668.3 meV/Å
point 4
DAV:  15    -0.856197832221E+03   -0.71856E-06   -0.36718E-06 36312   0.172E-02
   1 F= -.85619783E+03 E0= -.85619783E+03  d E =0.000000E+00  mag=     9.6896
  in kB      -1.94575    -3.71856    -3.05131    -0.01364    -0.02088     2.58161
  largest force 94.1 meV/Å
point 5
DAV:  14    -0.856200061935E+03   -0.34503E-06   -0.13402E-06 29988   0.115E-02
   1 F= -.85620006E+03 E0= -.85620006E+03  d E =0.000000E+00  mag=     9.6428
  in kB      -2.23694    -2.70853    -2.47871    -0.00223    -0.01367     1.07750
  largest force 83.5 meV/Å
point 6
DAV:  31    -0.856198008718E+03   -0.55556E-05   -0.22829E-05 36276   0.368E-02
   1 F= -.85619801E+03 E0= -.85619801E+03  d E =0.000000E+00  mag=     9.6319
  in kB      -2.63377    -2.82044    -2.70813    -0.00137    -0.01927     0.80552
  largest force 152.0 meV/Å
point 7
DAV:  28    -0.856200058606E+03    0.22743E-06   -0.74615E-06 44376   0.164E-02
   1 F= -.85620006E+03 E0= -.85620006E+03  d E =0.000000E+00  mag=     9.6415
  in kB      -2.23432    -2.71249    -2.52446    -0.00358    -0.01521     1.06560
  largest force 88.3 meV/Å
point 8
DAV:  18    -0.856106374622E+03   -0.72689E-06   -0.22833E-06 36504   0.126E-02
   1 F= -.85610637E+03 E0= -.85610637E+03  d E =0.000000E+00  mag=     9.6407
  in kB      -1.75127    -2.71380    -1.25164     0.01571     0.01323     1.91847
  largest force 792.2 meV/Å
point 9
DAV:  15    -0.856198047254E+03   -0.78993E-06   -0.26828E-06 35112   0.151E-02
   1 F= -.85619805E+03 E0= -.85619805E+03  d E =0.000000E+00  mag=     9.6527
  in kB      -2.02668    -2.89190    -2.42377    -0.01494    -0.02317     1.50638
  largest force 177.4 meV/Å
point 10
DAV:  14    -0.856201337383E+03   -0.14721E-06   -0.92898E-07 29568   0.828E-03
   1 F= -.85620134E+03 E0= -.85620134E+03  d E =0.000000E+00  mag=     9.6515
  in kB      -2.14089    -2.76333    -2.39387    -0.00377    -0.01178     1.20152
  largest force 21.8 meV/Å
point 11
DAV:  14    -0.856201380830E+03   -0.17746E-07   -0.18497E-07 26196   0.502E-03
   1 F= -.85620138E+03 E0= -.85620138E+03  d E =0.000000E+00  mag=     9.6556
  in kB      -2.03329    -2.85707    -2.40721    -0.00884    -0.00725     1.39141
  largest force 37.1 meV/Å
point 12
DAV:  14    -0.856201526737E+03   -0.13031E-07   -0.11298E-07 25788   0.485E-03
   1 F= -.85620153E+03 E0= -.85620153E+03  d E =0.000000E+00  mag=     9.6552
  in kB      -2.01751    -2.86171    -2.39608    -0.00909    -0.01006     1.42023
  largest force 9.7 meV/Å
point 13
DAV:  14    -0.856201529832E+03   -0.17011E-07   -0.13304E-07 24468   0.502E-03
   1 F= -.85620153E+03 E0= -.85620153E+03  d E =0.000000E+00  mag=     9.6531
  in kB      -2.04456    -2.78478    -2.33963    -0.00680    -0.01103     1.31443
  largest force 11.9 meV/Å
point 14
DAV:  14    -0.856201539401E+03   -0.11220E-07   -0.98004E-08 24192   0.460E-03
   1 F= -.85620154E+03 E0= -.85620154E+03  d E =0.000000E+00  mag=     9.6534
  in kB      -2.03637    -2.79725    -2.35211    -0.00690    -0.01117     1.33157
  largest force 7.6 meV/Å
point 15
DAV:  14    -0.856201536916E+03   -0.74433E-08   -0.11155E-07 24216   0.464E-03
   1 F= -.85620154E+03 E0= -.85620154E+03  d E =0.000000E+00  mag=     9.6545
  in kB      -2.01673    -2.84450    -2.38537    -0.00773    -0.00986     1.40113
  largest force 9.2 meV/Å
point 16
DAV:  27    -0.856201533880E+03   -0.92755E-06   -0.61545E-06 40968   0.169E-02
   1 F= -.85620153E+03 E0= -.85620153E+03  d E =0.000000E+00  mag=     9.6531
  in kB      -2.01796    -2.85723    -2.40619    -0.00686    -0.00958     1.40562
  largest force 7.3 meV/Å
point 17
DAV:  14    -0.856201467799E+03   -0.57014E-07   -0.27212E-07 26964   0.606E-03
   1 F= -.85620147E+03 E0= -.85620147E+03  d E =0.000000E+00  mag=     9.6527
  in kB      -2.04455    -2.80485    -2.36549    -0.00829    -0.01001     1.33835
  largest force 22.6 meV/Å
point 18
DAV:  14    -0.856201501482E+03   -0.10179E-07   -0.12347E-07 26232   0.474E-03
   1 F= -.85620150E+03 E0= -.85620150E+03  d E =0.000000E+00  mag=     9.6548
  in kB      -2.04606    -2.80471    -2.35145    -0.00707    -0.00925     1.32913
  largest force 16.9 meV/Å
point 19
DAV:  14    -0.856201547977E+03   -0.13955E-07   -0.94408E-08 25044   0.427E-03
   1 F= -.85620155E+03 E0= -.85620155E+03  d E =0.000000E+00  mag=     9.6535
  in kB      -2.04678    -2.79772    -2.35718    -0.00701    -0.00953     1.32432
  largest force 7.1 meV/Å
point 20
DAV:  14    -0.856201529567E+03   -0.16873E-07   -0.13347E-07 24432   0.475E-03
   1 F= -.85620153E+03 E0= -.85620153E+03  d E =0.000000E+00  mag=     9.6540
  in kB      -2.01728    -2.84026    -2.38444    -0.00801    -0.00896     1.39513
  largest force 12.1 meV/Å
point 21
DAV:  14    -0.856201552601E+03   -0.11583E-07   -0.85301E-08 24264   0.414E-03
   1 F= -.85620155E+03 E0= -.85620155E+03  d E =0.000000E+00  mag=     9.6539
  in kB      -2.02371    -2.82295    -2.36634    -0.00772    -0.00793     1.37323
  largest force 6.4 meV/Å
point 22
DAV:  14    -0.856201552618E+03    0.95315E-09   -0.24447E-08 23976   0.197E-03
   1 F= -.85620155E+03 E0= -.85620155E+03  d E =0.000000E+00  mag=     9.6539
  in kB      -2.02492    -2.82406    -2.36707    -0.00774    -0.00798     1.37290
  largest force 4.6 meV/Å
```

The last point's cell, positions and forces are:

```
  volume of cell :      678.28
      direct lattice vectors                 reciprocal lattice vectors
     7.109866600 -0.037027000 -0.178597400     0.140515957 -0.000695429 -0.005176670
     0.035232800  6.826517500  0.039294700     0.000729921  0.146491366 -0.001312984
     0.514981200  0.122575700 13.962225000     0.001795352 -0.000421175  0.071559300

 POSITION                                       TOTAL-FORCE (eV/Angst)
 -----------------------------------------------------------------------------------
      7.37066      1.69949      6.80699         0.004055      0.002105      0.000089
      3.89636      6.84313      6.98698         0.003024     -0.001916     -0.002315
      0.28526      5.15107      7.01155        -0.002130      0.000382     -0.001573
      3.77717      3.42993      6.85495        -0.002146     -0.002096      0.002272
      0.55732      0.17440     12.27157         0.000081      0.000043     -0.000385
      7.09209      3.41070      1.52809        -0.000182      0.000226     -0.000163
      4.08967      3.56679     12.08533         0.000026      0.000181     -0.000013
      3.56085      0.01676      1.72136        -0.000029      0.000363     -0.000311
      5.09107      1.71868      4.97732        -0.001522     -0.000513     -0.000172
      1.49368      3.45069      5.05526        -0.001134     -0.000037      0.000433
      1.62841      6.86267      5.15666        -0.000714     -0.000932     -0.000413
      7.06394     -0.00298      1.49181         0.000159      0.000099      0.000035
      2.56857      5.12506      8.84410         0.000900     -0.000457     -0.000337
      6.04468      3.40145      8.68251         0.000588     -0.000032      0.000443
      5.11264      5.14719      5.00095         0.000212      0.001300      0.000346
      0.58433      3.58720     12.31283         0.000068      0.000126      0.000377
      2.53907      1.72677      8.81984        -0.001069      0.001389     -0.000434
      6.18055      6.81421      8.78473        -0.000098     -0.000138      0.001763
      4.11910      0.15141     12.29947        -0.000197     -0.000075      0.000225
      3.53271      3.43271      1.50469         0.000107     -0.000019      0.000134
 -----------------------------------------------------------------------------------
    total drift:                                0.002038     -0.000044     -0.002177
```

Strain 3 is ε₆ = 3%.

```
point 1
DAV:  32    -0.856170871892E+03   -0.11237E-06   -0.15294E-06 31224   0.103E-02
   1 F= -.85617087E+03 E0= -.85617087E+03  d E =0.000000E+00  mag=     9.6650
  in kB      -2.88185    -3.02546    -2.69520    -6.28679     2.37035     0.05026
  largest force 75.0 meV/Å
point 2
DAV:  13    -0.856176521822E+03   -0.90835E-06   -0.37141E-06 37212   0.127E-02
   1 F= -.85617652E+03 E0= -.85617652E+03  d E =0.000000E+00  mag=     9.6732
  in kB      -3.04549    -3.04064    -2.79057    -5.28802    -0.02833    -0.10791
  largest force 43.6 meV/Å
point 3
DAV:  18    -0.856118879668E+03   -0.62772E-06   -0.13459E-06 31992   0.113E-02
   1 F= -.85611888E+03 E0= -.85611888E+03  d E =0.000000E+00  mag=     9.5948
  in kB      -3.05670    -2.93117    -2.78364    -4.47975    -1.68731     0.35313
  largest force 584.6 meV/Å
point 4
DAV:  17    -0.856176343703E+03   -0.94724E-06   -0.35880E-06 36336   0.102E-02
   1 F= -.85617634E+03 E0= -.85617634E+03  d E =0.000000E+00  mag=     9.6749
  in kB      -3.00162    -3.14771    -2.87400    -5.26790    -0.07382     0.08252
  largest force 63.6 meV/Å
point 5
DAV:  14    -0.856176821216E+03   -0.32356E-07   -0.30625E-07 26988   0.681E-03
   1 F= -.85617682E+03 E0= -.85617682E+03  d E =0.000000E+00  mag=     9.6721
  in kB      -3.02801    -3.05720    -2.81428    -5.28705    -0.02337    -0.06065
  largest force 19.7 meV/Å
point 6
DAV:  14    -0.856176933365E+03   -0.17564E-07   -0.18357E-07 26100   0.574E-03
   1 F= -.85617693E+03 E0= -.85617693E+03  d E =0.000000E+00  mag=     9.6728
  in kB      -3.00137    -3.12158    -2.83659    -5.37330     0.17863     0.06084
  largest force 10.6 meV/Å
point 7
DAV:  14    -0.856176960330E+03   -0.13097E-07   -0.12085E-07 24096   0.470E-03
   1 F= -.85617696E+03 E0= -.85617696E+03  d E =0.000000E+00  mag=     9.6735
  in kB      -2.99614    -3.11147    -2.83513    -5.35203     0.12464     0.04401
  largest force 9.6 meV/Å
point 8
DAV:  14    -0.856176955396E+03   -0.24593E-07   -0.14582E-07 24324   0.543E-03
   1 F= -.85617696E+03 E0= -.85617696E+03  d E =0.000000E+00  mag=     9.6739
  in kB      -2.99749    -3.10536    -2.82949    -5.32753     0.06471     0.03145
  largest force 8.8 meV/Å
point 9
DAV:  14    -0.856176969040E+03   -0.12391E-07   -0.10509E-07 24132   0.499E-03
   1 F= -.85617697E+03 E0= -.85617697E+03  d E =0.000000E+00  mag=     9.6739
  in kB      -2.99821    -3.11287    -2.82933    -5.33605     0.08507     0.04507
  largest force 7.5 meV/Å
point 10
DAV:  14    -0.856176968108E+03   -0.12187E-07   -0.12216E-07 24060   0.508E-03
   1 F= -.85617697E+03 E0= -.85617697E+03  d E =0.000000E+00  mag=     9.6737
  in kB      -2.99787    -3.11708    -2.83186    -5.34860     0.11336     0.05124
  largest force 8.4 meV/Å
point 11
DAV:  14    -0.856176973248E+03   -0.10106E-07   -0.11483E-07 23916   0.498E-03
   1 F= -.85617697E+03 E0= -.85617697E+03  d E =0.000000E+00  mag=     9.6737
  in kB      -2.99894    -3.11023    -2.82984    -5.33964     0.09047     0.03924
  largest force 6.6 meV/Å
point 12
DAV:  14    -0.856176963004E+03   -0.12522E-07   -0.11844E-07 24144   0.463E-03
   1 F= -.85617696E+03 E0= -.85617696E+03  d E =0.000000E+00  mag=     9.6739
  in kB      -3.00232    -3.10588    -2.82743    -5.32441     0.05595     0.02893
  largest force 12.3 meV/Å
point 13
DAV:  14    -0.856176979015E+03   -0.91604E-08   -0.94674E-08 23304   0.439E-03
   1 F= -.85617698E+03 E0= -.85617698E+03  d E =0.000000E+00  mag=     9.6739
  in kB      -2.99968    -3.11542    -2.83046    -5.33965     0.09086     0.04759
  largest force 5.3 meV/Å
point 14
DAV:  31    -0.856176978262E+03   -0.44572E-06   -0.12607E-06 32412   0.103E-02
   1 F= -.85617698E+03 E0= -.85617698E+03  d E =0.000000E+00  mag=     9.6742
  in kB      -2.99668    -3.11347    -2.82085    -5.34329     0.08984     0.05160
  largest force 3.2 meV/Å
point 15
DAV:  14    -0.856176978933E+03   -0.13526E-07   -0.11799E-07 26208   0.339E-03
   1 F= -.85617698E+03 E0= -.85617698E+03  d E =0.000000E+00  mag=     9.6739
  in kB      -3.00121    -3.11697    -2.83205    -5.34044     0.09101     0.04842
  largest force 3.2 meV/Å
```

The last point's cell, positions and forces are:

```
  volume of cell :      678.28
      direct lattice vectors                 reciprocal lattice vectors
     7.108231700  0.069604800 -0.071965600     0.140635682 -0.002804965 -0.007284409
     0.138228100  6.827055000  0.039832200    -0.001448081  0.146513087 -0.001323933
     0.726416200  0.133444400 13.973093700     0.000728444 -0.000432102  0.071532370

 POSITION                                       TOTAL-FORCE (eV/Angst)
 -----------------------------------------------------------------------------------
      7.50143      1.81241      6.92069         0.000325      0.000256     -0.001673
      4.11023      6.90082      7.03411        -0.000173     -0.000974      0.000623
      0.46922      5.15644      7.01818         0.003066     -0.000844     -0.000087
      3.92920      3.48989      6.92550         0.001795     -0.000178     -0.000319
      0.74797      0.17689     12.27202         0.000034      0.000486      0.000015
      7.15933      3.52463      1.64520         0.000051      0.000520     -0.000056
      4.34039      3.63055     12.16502         0.000119      0.000615     -0.000045
      3.56880      0.07228      1.75878         0.000026      0.000699     -0.000091
      5.24808      1.78205      5.05632        -0.000504      0.000005     -0.000183
      1.67147      3.44919      5.07767        -0.001333     -0.000001      0.001036
      1.86488      6.86577      5.17446        -0.000191     -0.000590      0.000297
      7.08251      0.11017      1.59007        -0.000061      0.000364     -0.000005
      2.72942      5.19472      8.89029        -0.000326      0.000086     -0.000330
      6.17460      3.51691      8.78454        -0.000273     -0.000036      0.000001
      5.32025      5.19631      5.07392        -0.000975     -0.000390     -0.000016
      0.82511      3.59053     12.32945         0.000011      0.000113     -0.000064
      2.64462      1.78089      8.85892        -0.000490     -0.000407     -0.000108
      6.36840      6.93340      8.88077        -0.000828     -0.000263      0.001071
      4.30000      0.21427     12.35274        -0.000117      0.000057     -0.000055
      3.60847      3.48942      1.56855        -0.000155      0.000481     -0.000011
 -----------------------------------------------------------------------------------
    total drift:                                0.001392      0.002213     -0.000231
```

Strain 3 reversed is ε₆ = −3%.

```
point 1
DAV:  31    -0.856170580857E+03   -0.39771E-06   -0.66323E-07 29124   0.857E-03
   1 F= -.85617058E+03 E0= -.85617058E+03  d E =0.000000E+00  mag=     9.6743
  in kB      -2.88687    -2.84223    -2.72892     6.30189    -2.39607    -0.05705
  largest force 73.7 meV/Å
point 2
DAV:  13    -0.856176384284E+03   -0.74652E-06   -0.30528E-06 36528   0.143E-02
   1 F= -.85617638E+03 E0= -.85617638E+03  d E =0.000000E+00  mag=     9.6820
  in kB      -3.01862    -2.99592    -2.82085     5.32555    -0.01511    -0.03656
  largest force 26.4 meV/Å
point 3
DAV:  14    -0.856164454475E+03   -0.64168E-06   -0.35201E-06 35028   0.105E-02
   1 F= -.85616445E+03 E0= -.85616445E+03  d E =0.000000E+00  mag=     9.6567
  in kB      -3.03991    -3.05950    -2.96868     5.08852     0.46329     0.20506
  largest force 267.8 meV/Å
point 4
DAV:  13    -0.856175567819E+03   -0.60321E-06   -0.17419E-06 33096   0.114E-02
   1 F= -.85617557E+03 E0= -.85617557E+03  d E =0.000000E+00  mag=     9.6849
  in kB      -3.00362    -3.11072    -2.89030     5.26619     0.12452     0.11089
  largest force 71.8 meV/Å
point 5
DAV:  14    -0.856176540737E+03   -0.46901E-07   -0.44521E-07 27684   0.848E-03
   1 F= -.85617654E+03 E0= -.85617654E+03  d E =0.000000E+00  mag=     9.6820
  in kB      -3.01379    -3.04766    -2.88073     5.31683    -0.01278     0.03692
  largest force 9.5 meV/Å
point 6
DAV:  14    -0.856176561738E+03   -0.29220E-07   -0.19062E-07 25728   0.518E-03
   1 F= -.85617656E+03 E0= -.85617656E+03  d E =0.000000E+00  mag=     9.6824
  in kB      -3.00609    -3.06626    -2.89315     5.37555    -0.14717     0.06816
  largest force 16.6 meV/Å
point 7
DAV:  14    -0.856176606410E+03   -0.13722E-07   -0.12854E-07 24540   0.535E-03
   1 F= -.85617661E+03 E0= -.85617661E+03  d E =0.000000E+00  mag=     9.6824
  in kB      -2.99944    -3.04146    -2.86536     5.36625    -0.12134     0.04489
  largest force 6.9 meV/Å
point 8
DAV:  14    -0.856176598296E+03   -0.14385E-07   -0.99629E-08 24144   0.472E-03
   1 F= -.85617660E+03 E0= -.85617660E+03  d E =0.000000E+00  mag=     9.6824
  in kB      -2.99798    -3.04020    -2.86366     5.36105    -0.10525     0.03905
  largest force 8.9 meV/Å
point 9
DAV:  14    -0.856176608610E+03   -0.81127E-08   -0.79747E-08 24144   0.404E-03
   1 F= -.85617661E+03 E0= -.85617661E+03  d E =0.000000E+00  mag=     9.6825
  in kB      -2.99943    -3.04469    -2.86842     5.36446    -0.11325     0.04289
  largest force 6.5 meV/Å
point 10
DAV:  14    -0.856176612475E+03   -0.79744E-08   -0.90975E-08 23796   0.417E-03
   1 F= -.85617661E+03 E0= -.85617661E+03  d E =0.000000E+00  mag=     9.6826
  in kB      -2.99824    -3.04711    -2.86919     5.37022    -0.12602     0.05025
  largest force 5.2 meV/Å
point 11
DAV:  14    -0.856176612514E+03   -0.30559E-09   -0.12533E-08 23616   0.148E-03
   1 F= -.85617661E+03 E0= -.85617661E+03  d E =0.000000E+00  mag=     9.6826
  in kB      -2.99824    -3.04713    -2.86907     5.37038    -0.12619     0.05029
  largest force 3.4 meV/Å
```

The last point's cell, positions and forces are:

```
  volume of cell :      678.28
      direct lattice vectors                 reciprocal lattice vectors
     7.109342500 -0.143658800 -0.071965600     0.140614815  0.001413794 -0.007284410
    -0.066567500  6.825980000  0.039832200     0.002947649  0.146535582 -0.001323932
     0.722739000  0.111707000 13.973093700     0.000715806 -0.000410438  0.071532370

 POSITION                                       TOTAL-FORCE (eV/Angst)
 -----------------------------------------------------------------------------------
      7.45000      1.59007      6.92104        -0.002184     -0.001832      0.001919
      3.90653      6.78605      7.03419        -0.001945      0.000964      0.000371
      0.31454      5.14655      7.01842        -0.001780      0.001560      0.001011
      3.82774      3.37026      6.92469        -0.000498     -0.000727     -0.001064
      0.74320      0.16938     12.27227         0.000205      0.000947      0.000012
      7.05631      3.29211      1.64770         0.000266     -0.000101      0.000273
      4.23059      3.50572     12.16378         0.000137      0.000514      0.000055
      3.56943     -0.04304      1.75706         0.000202      0.000197      0.000360
      5.19667      1.67040      5.04995         0.000057      0.000625     -0.000049
      1.56964      3.45336      5.07902         0.001060     -0.000136     -0.001069
      1.72682      0.03483      5.13524         0.000079     -0.000219      0.000816
      7.08432     -0.11995      1.59058         0.000098      0.000251     -0.000127
      2.57258      5.07163      8.88288         0.000400     -0.000248     -0.000223
      6.07215      3.28943      8.78523         0.000561     -0.001181      0.000365
      5.16859      5.08422      5.07925         0.000795     -0.000222     -0.000707
      0.71475      3.58024     12.33066         0.000088      0.000901     -0.000199
      2.59300      1.66033      8.86322         0.000963     -0.000697     -0.000732
      6.16265      6.69654      8.88215         0.001354     -0.000617     -0.000882
      4.29587      0.09251     12.35261         0.000177      0.000193     -0.000023
      3.50435      3.37054      1.56739        -0.000035     -0.000171     -0.000105
 -----------------------------------------------------------------------------------
    total drift:                                0.000560      0.000092      0.001128
```

Strain 4 is ε₁ = 2%.

```
point 1
DAV:  32    -0.856159205674E+03    0.87042E-07   -0.24483E-06 34284   0.117E-02
   1 F= -.85615921E+03 E0= -.85615921E+03  d E =0.000000E+00  mag=     9.7697
  in kB     -14.42871    -7.63090    -8.35202     0.01235     0.06614    -1.47531
  largest force 91.3 meV/Å
point 2
DAV:  13    -0.856166187903E+03   -0.57090E-06   -0.23657E-06 34092   0.120E-02
   1 F= -.85616619E+03 E0= -.85616619E+03  d E =0.000000E+00  mag=     9.7768
  in kB     -12.80026    -7.46551    -6.96724    -0.00767     0.06587    -0.20032
  largest force 30.8 meV/Å
point 3
DAV:  15    -0.856162828706E+03   -0.86343E-06   -0.49861E-06 34068   0.111E-02
   1 F= -.85616283E+03 E0= -.85616283E+03  d E =0.000000E+00  mag=     9.7449
  in kB     -12.48899    -6.85563    -6.28623    -0.00258     0.04189    -0.58290
  largest force 113.7 meV/Å
point 4
DAV:  11    -0.856166677350E+03   -0.55355E-06   -0.56568E-07 30456   0.154E-02
   1 F= -.85616668E+03 E0= -.85616668E+03  d E =0.000000E+00  mag=     9.7596
  in kB     -12.73801    -6.99541    -6.52401     0.00182     0.05605    -0.69093
  largest force 16.3 meV/Å
point 5
DAV:  14    -0.856166649151E+03   -0.35121E-07   -0.28592E-07 27132   0.610E-03
   1 F= -.85616665E+03 E0= -.85616665E+03  d E =0.000000E+00  mag=     9.7588
  in kB     -12.71012    -7.06930    -6.63185    -0.00026     0.05204    -0.58529
  largest force 22.8 meV/Å
point 6
DAV:  14    -0.856166664309E+03   -0.22599E-07   -0.16161E-07 26136   0.561E-03
   1 F= -.85616666E+03 E0= -.85616666E+03  d E =0.000000E+00  mag=     9.7629
  in kB     -12.72620    -7.12618    -6.67366    -0.00157     0.05496    -0.53350
  largest force 21.8 meV/Å
point 7
DAV:  14    -0.856166642924E+03   -0.61831E-07   -0.45911E-07 27564   0.733E-03
   1 F= -.85616664E+03 E0= -.85616664E+03  d E =0.000000E+00  mag=     9.7621
  in kB     -12.75826    -7.12031    -6.66561    -0.00046     0.05684    -0.56796
  largest force 31.4 meV/Å
point 8
DAV:  14    -0.856166739186E+03   -0.14741E-07   -0.13402E-07 25836   0.483E-03
   1 F= -.85616674E+03 E0= -.85616674E+03  d E =0.000000E+00  mag=     9.7607
  in kB     -12.73062    -7.07677    -6.62607    -0.00019     0.05481    -0.61095
  largest force 10.9 meV/Å
point 9
DAV:  14    -0.856166746456E+03   -0.23632E-07   -0.13685E-07 25716   0.569E-03
   1 F= -.85616675E+03 E0= -.85616675E+03  d E =0.000000E+00  mag=     9.7612
  in kB     -12.72144    -7.10602    -6.65425    -0.00136     0.05554    -0.55322
  largest force 10.8 meV/Å
point 10
DAV:  14    -0.856166738830E+03   -0.12493E-07   -0.10164E-07 25260   0.505E-03
   1 F= -.85616674E+03 E0= -.85616674E+03  d E =0.000000E+00  mag=     9.7615
  in kB     -12.72826    -7.10774    -6.65005    -0.00256     0.05806    -0.55929
  largest force 11.8 meV/Å
point 11
DAV:  31    -0.856166745697E+03   -0.52130E-06   -0.84127E-07 30708   0.916E-03
   1 F= -.85616675E+03 E0= -.85616675E+03  d E =0.000000E+00  mag=     9.7615
  in kB     -12.71481    -7.09688    -6.64875    -0.00096     0.05589    -0.55118
  largest force 9.8 meV/Å
point 12
DAV:  14    -0.856166364647E+03   -0.11648E-06   -0.68173E-07 29112   0.675E-03
   1 F= -.85616636E+03 E0= -.85616636E+03  d E =0.000000E+00  mag=     9.7623
  in kB     -12.72475    -7.08671    -6.61428    -0.00199     0.05839    -0.60030
  largest force 35.5 meV/Å
point 13
DAV:  14    -0.856166773599E+03   -0.61700E-08   -0.19280E-07 26796   0.540E-03
   1 F= -.85616677E+03 E0= -.85616677E+03  d E =0.000000E+00  mag=     9.7608
  in kB     -12.72667    -7.09318    -6.63965    -0.00164     0.05685    -0.58206
  largest force 7.9 meV/Å
point 14
DAV:  14    -0.856166730214E+03   -0.35019E-07   -0.26586E-07 26232   0.698E-03
   1 F= -.85616673E+03 E0= -.85616673E+03  d E =0.000000E+00  mag=     9.7616
  in kB     -12.73225    -7.08500    -6.61832    -0.00179     0.05906    -0.60827
  largest force 17.8 meV/Å
point 15
DAV:  14    -0.856166784890E+03   -0.17775E-07   -0.20312E-07 25836   0.642E-03
   1 F= -.85616678E+03 E0= -.85616678E+03  d E =0.000000E+00  mag=     9.7615
  in kB     -12.72815    -7.09843    -6.64009    -0.00224     0.05786    -0.57725
  largest force 4.7 meV/Å
point 16
DAV:  14    -0.856166762757E+03   -0.76325E-08   -0.23332E-07 26028   0.691E-03
   1 F= -.85616676E+03 E0= -.85616676E+03  d E =0.000000E+00  mag=     9.7608
  in kB     -12.72423    -7.10890    -6.65278    -0.00119     0.05246    -0.55428
  largest force 13.2 meV/Å
point 17
DAV:  14    -0.856166798056E+03   -0.15600E-07   -0.13604E-07 25332   0.554E-03
   1 F= -.85616680E+03 E0= -.85616680E+03  d E =0.000000E+00  mag=     9.7615
  in kB     -12.72474    -7.09446    -6.63551    -0.00210     0.05708    -0.58132
  largest force 8.8 meV/Å
point 18
DAV:  14    -0.856166798373E+03   -0.12325E-07   -0.10094E-07 24216   0.444E-03
   1 F= -.85616680E+03 E0= -.85616680E+03  d E =0.000000E+00  mag=     9.7608
  in kB     -12.72395    -7.08993    -6.63629    -0.00294     0.05944    -0.57582
  largest force 7.7 meV/Å
point 19
DAV:  14    -0.856166797759E+03   -0.12711E-07   -0.12606E-07 24708   0.538E-03
   1 F= -.85616680E+03 E0= -.85616680E+03  d E =0.000000E+00  mag=     9.7618
  in kB     -12.72418    -7.09724    -6.63484    -0.00260     0.05819    -0.57348
  largest force 8.5 meV/Å
point 20
DAV:  30    -0.856166784165E+03   -0.93911E-06   -0.24601E-06 33792   0.950E-03
   1 F= -.85616678E+03 E0= -.85616678E+03  d E =0.000000E+00  mag=     9.7619
  in kB     -12.72054    -7.08587    -6.63497    -0.00224     0.05780    -0.57493
  largest force 2.1 meV/Å
point 21
DAV:  14    -0.856166784899E+03   -0.11692E-07   -0.91563E-08 26208   0.328E-03
   1 F= -.85616678E+03 E0= -.85616678E+03  d E =0.000000E+00  mag=     9.7614
  in kB     -12.72597    -7.09503    -6.63794    -0.00251     0.05788    -0.57629
  largest force 2.6 meV/Å
```

The last point's cell, positions and forces are:

```
  volume of cell :      692.00
      direct lattice vectors                 reciprocal lattice vectors
     7.250962800 -0.037027000 -0.071965600     0.137836871 -0.000695429 -0.007284410
     0.036546900  6.826517500  0.039832200     0.000734917  0.146491366 -0.001323933
     0.739069200  0.122575700 13.973093700     0.000707806 -0.000421175  0.071532370

 POSITION                                       TOTAL-FORCE (eV/Angst)
 -----------------------------------------------------------------------------------
      7.62464      1.69976      6.91964         0.001358     -0.000429     -0.001468
      4.08188      6.84085      7.03311         0.002389     -0.000991     -0.000515
      0.39929      5.15081      7.01691         0.001120     -0.001149     -0.000475
      3.95777      3.42846      6.92764        -0.001616     -0.000571     -0.000374
      0.75473      0.17370     12.26436        -0.000236      0.000457     -0.000154
      7.25934      3.41247      1.65397         0.000221      0.000412      0.000103
      4.35001      3.57024     12.15709         0.000061      0.000460      0.000006
      3.66705      0.01825      1.76606         0.000136      0.000560     -0.000008
      5.33858      1.72460      5.07154        -0.000390      0.000280      0.000365
      1.66843      3.44953      5.09316         0.000433     -0.000158      0.000652
      1.80507      6.86147      5.18695        -0.000828     -0.000121      0.000119
      7.23556     -0.00054      1.59438         0.000033      0.000342     -0.000067
      2.68860      5.13037      8.87051        -0.000727      0.000187      0.000402
      6.23493      3.40250      8.76989         0.000622      0.000024      0.000113
      5.36164      5.13856      5.09424        -0.000577      0.000067      0.000652
      0.77779      3.58545     12.32800        -0.000245      0.000338      0.000055
      2.65679      1.71751      8.84450        -0.000312      0.000131      0.000403
      6.37302      6.81411      8.86413        -0.001402     -0.000294      0.000176
      4.38058      0.15533     12.35107         0.000012      0.000122     -0.000042
      3.63664      3.43391      1.57004        -0.000052      0.000334      0.000060
 -----------------------------------------------------------------------------------
    total drift:                                0.001941     -0.001127     -0.001341
```

Strain 4 reversed is ε₁ = −2%.

```
point 1
DAV:  28    -0.856151338738E+03   -0.34577E-06   -0.88059E-06 44916   0.172E-02
   1 F= -.85615134E+03 E0= -.85615134E+03  d E =0.000000E+00  mag=     9.5953
  in kB      11.09052     1.84869     2.75736    -0.05168     0.00028     1.77809
  largest force 104.1 meV/Å
point 2
DAV:  14    -0.856158558324E+03   -0.20397E-06   -0.27312E-06 31092   0.143E-02
   1 F= -.85615856E+03 E0= -.85615856E+03  d E =0.000000E+00  mag=     9.6030
  in kB       9.18414     1.64088     1.15866    -0.02394     0.02041     0.17843
  largest force 55.0 meV/Å
point 3
DAV:  19    -0.856052377461E+03   -0.62372E-06   -0.10287E-06 29712   0.134E-02
   1 F= -.85605238E+03 E0= -.85605238E+03  d E =0.000000E+00  mag=     9.5820
  in kB       7.58491     1.24453     0.60919    -0.03153     0.08879    -0.70516
  largest force 761.1 meV/Å
point 4
DAV:  17    -0.856157026962E+03   -0.94333E-06   -0.33449E-06 34740   0.131E-02
   1 F= -.85615703E+03 E0= -.85615703E+03  d E =0.000000E+00  mag=     9.6202
  in kB       8.97246     1.15795     0.61840    -0.03165     0.02524     0.45491
  largest force 115.2 meV/Å
point 5
DAV:  14    -0.856159247244E+03   -0.23101E-07   -0.34322E-07 27324   0.800E-03
   1 F= -.85615925E+03 E0= -.85615925E+03  d E =0.000000E+00  mag=     9.6164
  in kB       9.09127     1.34688     0.84590    -0.02534     0.02437     0.33413
  largest force 14.7 meV/Å
point 6
DAV:  29    -0.856159247128E+03   -0.51731E-06   -0.71934E-07 31032   0.100E-02
   1 F= -.85615925E+03 E0= -.85615925E+03  d E =0.000000E+00  mag=     9.6163
  in kB       9.10637     1.35830     0.84581    -0.02549     0.02431     0.33361
  largest force 18.5 meV/Å
point 7
DAV:  14    -0.856135296685E+03   -0.68435E-06   -0.21360E-06 32496   0.145E-02
   1 F= -.85613530E+03 E0= -.85613530E+03  d E =0.000000E+00  mag=     9.6207
  in kB       9.21134     1.24625     1.32327    -0.04899     0.04197     0.62578
  largest force 340.0 meV/Å
point 8
DAV:  30    -0.856157475445E+03   -0.42399E-06   -0.62535E-07 29304   0.991E-03
   1 F= -.85615748E+03 E0= -.85615748E+03  d E =0.000000E+00  mag=     9.6149
  in kB       9.14936     1.25407     0.81784    -0.03487     0.02505     0.53135
  largest force 94.1 meV/Å
point 9
DAV:  19    -0.855972582277E+03   -0.70398E-06   -0.14565E-06 33264   0.122E-02
   1 F= -.85597258E+03 E0= -.85597258E+03  d E =0.000000E+00  mag=     9.4634
  in kB       9.41386     1.92881     2.85972     0.06313     0.09864     1.20076
  largest force 765.9 meV/Å
point 10
DAV:  20    -0.856150978110E+03   -0.56699E-06   -0.18521E-06 33720   0.106E-02
   1 F= -.85615098E+03 E0= -.85615098E+03  d E =0.000000E+00  mag=     9.6010
  in kB       8.98297     1.33315     0.74645    -0.04080     0.02755     0.39995
  largest force 174.3 meV/Å
point 11
DAV:  14    -0.856159227427E+03   -0.12385E-06   -0.49001E-07 28764   0.778E-03
   1 F= -.85615923E+03 E0= -.85615923E+03  d E =0.000000E+00  mag=     9.6234
  in kB       9.08111     1.22507     0.83267    -0.02708     0.03024     0.44531
  largest force 21.3 meV/Å
point 12
DAV:  14    -0.856159435330E+03    0.50932E-10   -0.19074E-07 25920   0.610E-03
   1 F= -.85615944E+03 E0= -.85615944E+03  d E =0.000000E+00  mag=     9.6216
  in kB       9.11972     1.20241     0.81190    -0.02948     0.03015     0.51335
  largest force 4.9 meV/Å
point 13
DAV:  14    -0.856159435426E+03   -0.80036E-10   -0.32648E-08 24048   0.180E-03
   1 F= -.85615944E+03 E0= -.85615944E+03  d E =0.000000E+00  mag=     9.6216
  in kB       9.12140     1.20346     0.81277    -0.02962     0.03007     0.51385
  largest force 4.9 meV/Å
```

The last point's cell, positions and forces are:

```
  volume of cell :      664.86
      direct lattice vectors                 reciprocal lattice vectors
     6.966611400 -0.037027000 -0.071965600     0.143462864 -0.000695429 -0.007284409
     0.035113700  6.826517500  0.039832200     0.000764914  0.146491366 -0.001323933
     0.710086000  0.122575700 13.973093700     0.000736696 -0.000421175  0.071532370

 POSITION                                       TOTAL-FORCE (eV/Angst)
 -----------------------------------------------------------------------------------
      7.32576      1.69692      6.92027        -0.002080      0.001664     -0.001265
      3.93060      6.84017      7.03668        -0.002418     -0.000006     -0.001433
      0.38537      5.14788      7.01807        -0.000532     -0.001129      0.000253
      3.79819      3.42747      6.92324        -0.000075     -0.001733      0.003431
      0.73534      0.17745     12.27828         0.000017      0.000881     -0.001219
      6.96119      3.41590      1.64080         0.000337      0.000524      0.000334
      4.21272      3.57170     12.16528        -0.000237      0.000327      0.001291
      3.48459      0.02035      1.75641         0.000161      0.000773     -0.001015
      5.10252      1.72301      5.03694        -0.000219     -0.001648      0.003171
      1.57248      3.44777      5.06348        -0.000592      0.000707      0.003467
      1.71625      6.86043      5.16272        -0.001319     -0.002852      0.000469
      6.93739      0.00297      1.58827         0.000375      0.000170     -0.000423
      2.61289      5.12941      8.90317         0.001083     -0.000926     -0.002908
      6.01165      3.39894      8.79625         0.003065     -0.003591     -0.001263
      5.12612      5.13740      5.06174        -0.001701      0.002554     -0.000725
      0.75870      3.58949     12.33316        -0.000045      0.000279      0.000310
      2.57991      1.71741      8.87721         0.003403      0.001965     -0.001680
      6.15584      6.80993      8.89540         0.001397      0.001011     -0.001389
      4.21671      0.15687     12.35560        -0.001034      0.000787      0.000576
      3.48097      3.43586      1.56420         0.000415      0.000243      0.000018
 -----------------------------------------------------------------------------------
    total drift:                                0.000320      0.003259      0.000298
```

Strain 5 is ε₂ = 2%.

```
point 1
DAV:  30    -0.856134000298E+03    0.11496E-08   -0.73114E-07 30312   0.907E-03
   1 F= -.85613400E+03 E0= -.85613400E+03  d E =0.000000E+00  mag=     9.5560
  in kB      -7.52926   -19.77149    -8.30302    -0.07751    -0.02722     2.14904
  largest force 119.7 meV/Å
point 2
DAV:  15    -0.856142557816E+03   -0.46170E-06   -0.27639E-06 34848   0.113E-02
   1 F= -.85614256E+03 E0= -.85614256E+03  d E =0.000000E+00  mag=     9.4188
  in kB      -7.56258   -16.10796    -5.37797    -0.01640    -0.02362    -1.54016
  largest force 64.7 meV/Å
point 3
DAV:  36    -0.856142541995E+03   -0.57247E-05   -0.15053E-05 34512   0.262E-02
   1 F= -.85614254E+03 E0= -.85614254E+03  d E =0.000000E+00  mag=     9.4185
  in kB      -7.13794   -15.80718    -4.95260     0.00316    -0.02759    -1.53547
  largest force 66.7 meV/Å
point 4
DAV:  31    -0.856097775503E+03   -0.16602E-06   -0.10667E-06 30576   0.108E-02
   1 F= -.85609778E+03 E0= -.85609778E+03  d E =0.000000E+00  mag=     9.3925
  in kB      -6.85714   -17.45648    -6.32685    -0.07218    -0.08400     1.13989
  largest force 559.8 meV/Å
point 5
DAV:  36    -0.856120683025E+03   -0.49778E-05   -0.14026E-05 31224   0.338E-02
   1 F= -.85612068E+03 E0= -.85612068E+03  d E =0.000000E+00  mag=     9.4878
  in kB      -6.94191   -17.39810    -5.75548    -0.04139    -0.03157     0.17361
  largest force 395.0 meV/Å
point 6
DAV:  16    -0.856144866291E+03   -0.65916E-06   -0.29495E-06 35088   0.108E-02
   1 F= -.85614487E+03 E0= -.85614487E+03  d E =0.000000E+00  mag=     9.4340
  in kB      -7.35785   -17.04312    -6.07881    -0.04005    -0.03180    -0.50470
  largest force 33.8 meV/Å
point 7
DAV:  14    -0.856144793832E+03   -0.16078E-06   -0.11390E-06 29412   0.765E-03
   1 F= -.85614479E+03 E0= -.85614479E+03  d E =0.000000E+00  mag=     9.4509
  in kB      -7.10499   -17.19279    -5.90578    -0.04143    -0.03601    -0.04559
  largest force 46.2 meV/Å
point 8
DAV:  14    -0.856145161242E+03   -0.10697E-06   -0.67045E-07 27876   0.714E-03
   1 F= -.85614516E+03 E0= -.85614516E+03  d E =0.000000E+00  mag=     9.4377
  in kB      -7.25502   -17.05348    -5.95566    -0.04000    -0.03285    -0.37885
  largest force 14.9 meV/Å
point 9
DAV:  14    -0.856145278514E+03   -0.35638E-07   -0.25706E-07 25812   0.671E-03
   1 F= -.85614528E+03 E0= -.85614528E+03  d E =0.000000E+00  mag=     9.4414
  in kB      -7.11193   -17.13170    -5.92636    -0.04352    -0.03447    -0.16850
  largest force 11.6 meV/Å
point 10
DAV:  14    -0.856145225982E+03   -0.29504E-07   -0.22811E-07 26208   0.679E-03
   1 F= -.85614523E+03 E0= -.85614523E+03  d E =0.000000E+00  mag=     9.4446
  in kB      -7.09580   -17.12839    -5.88538    -0.04240    -0.03056    -0.12611
  largest force 18.6 meV/Å
point 11
DAV:  14    -0.856145291504E+03   -0.26812E-07   -0.18806E-07 25812   0.589E-03
   1 F= -.85614529E+03 E0= -.85614529E+03  d E =0.000000E+00  mag=     9.4422
  in kB      -7.13394   -17.10182    -5.87289    -0.04186    -0.03134    -0.19522
  largest force 11.0 meV/Å
point 12
DAV:  14    -0.856145293505E+03   -0.12333E-07   -0.11889E-07 24576   0.501E-03
   1 F= -.85614529E+03 E0= -.85614529E+03  d E =0.000000E+00  mag=     9.4433
  in kB      -7.12379   -17.12227    -5.91392    -0.04439    -0.03051    -0.17916
  largest force 13.9 meV/Å
point 13
DAV:  14    -0.856145306610E+03   -0.96625E-08   -0.11412E-07 24096   0.465E-03
   1 F= -.85614531E+03 E0= -.85614531E+03  d E =0.000000E+00  mag=     9.4438
  in kB      -7.11187   -17.13790    -5.91091    -0.04256    -0.03071    -0.14559
  largest force 6.3 meV/Å
point 14
DAV:  14    -0.856145308413E+03   -0.17360E-07   -0.11439E-07 24228   0.487E-03
   1 F= -.85614531E+03 E0= -.85614531E+03  d E =0.000000E+00  mag=     9.4430
  in kB      -7.12170   -17.11446    -5.88690    -0.04184    -0.03243    -0.17248
  largest force 5.8 meV/Å
point 15
DAV:  14    -0.856145308472E+03   -0.59663E-09   -0.27473E-08 23400   0.200E-03
   1 F= -.85614531E+03 E0= -.85614531E+03  d E =0.000000E+00  mag=     9.4430
  in kB      -7.12243   -17.11537    -5.88777    -0.04186    -0.03242    -0.17265
  largest force 5.5 meV/Å
```

The last point's cell, positions and forces are:

```
  volume of cell :      692.00
      direct lattice vectors                 reciprocal lattice vectors
     7.108787100 -0.037767500 -0.071965600     0.140593608 -0.000681793 -0.007284409
     0.035830300  6.963047900  0.039832200     0.000749615  0.143618986 -0.001323933
     0.724577600  0.125027200 13.973093700     0.000721962 -0.000412917  0.071532370

 POSITION                                       TOTAL-FORCE (eV/Angst)
 -----------------------------------------------------------------------------------
      7.47605      1.74219      6.92047        -0.001154     -0.003977      0.001185
      4.00140      6.98460      7.03182        -0.001376      0.005345     -0.000077
      0.39031      5.26241      7.01621        -0.000529     -0.000745      0.002059
      3.88207      3.50465      6.92859        -0.001706     -0.001358     -0.000466
      0.74611      0.16601     12.26416        -0.000079      0.000547      0.000253
      7.11207      3.46858      1.65421        -0.000492     -0.000210      0.000244
      4.29214      3.62970     12.16569        -0.001213      0.000051     -0.000364
      3.56612      0.00622      1.75694         0.000927     -0.000095      0.000619
      5.20314      1.76614      5.07027         0.000053     -0.000455      0.000622
      1.60714      3.52678      5.09817         0.001530      0.000559     -0.001670
      1.69725      0.04417      5.14478         0.000855      0.001383      0.000008
      7.08168     -0.01248      1.59353        -0.000177      0.000045      0.000168
      2.66644      5.24083      8.87057        -0.001332     -0.000576      0.001327
      6.14989      3.47814      8.77271         0.000469      0.000780     -0.000273
      5.22330      5.24915      5.09229         0.001091     -0.000268     -0.001870
      0.77465      3.64602     12.32911         0.000393     -0.000199      0.000130
      2.63721      1.76064      8.84617         0.001704     -0.000975     -0.000550
      6.27617      6.95829      8.86006         0.000942      0.000335     -0.001089
      4.30036      0.14637     12.34939         0.000009     -0.000177     -0.000242
      3.55945      3.49004      1.57224         0.000085     -0.000011     -0.000013
 -----------------------------------------------------------------------------------
    total drift:                               -0.003006      0.007761      0.002446
```

Strain 5 reversed is ε₂ = −2%.

```
point 1
DAV:  32    -0.856125337689E+03   -0.23001E-06   -0.23919E-06 32736   0.997E-03
   1 F= -.85612534E+03 E0= -.85612534E+03  d E =0.000000E+00  mag=     9.7965
  in kB       1.94278    17.80681     2.67982     0.08788     0.11342    -2.41076
  largest force 129.0 meV/Å
point 2
DAV:  17    -0.856133740361E+03   -0.99173E-06   -0.18183E-06 32064   0.137E-02
   1 F= -.85613374E+03 E0= -.85613374E+03  d E =0.000000E+00  mag=     9.8946
  in kB       1.75126    14.30444    -0.45883     0.04204     0.09133     1.49337
  largest force 72.5 meV/Å
point 3
DAV:  17    -0.856096933173E+03   -0.73340E-06   -0.43449E-06 35316   0.118E-02
   1 F= -.85609693E+03 E0= -.85609693E+03  d E =0.000000E+00  mag=     9.8400
  in kB       1.34975    14.05606    -0.98439     0.00451     0.07009     1.53607
  largest force 502.4 meV/Å
point 4
DAV:  15    -0.856135658807E+03   -0.74046E-06   -0.41602E-06 35472   0.180E-02
   1 F= -.85613566E+03 E0= -.85613566E+03  d E =0.000000E+00  mag=     9.8641
  in kB       1.03868    15.47835    -0.00922     0.05709     0.10820    -0.78417
  largest force 65.4 meV/Å
point 5
DAV:  14    -0.856134477007E+03   -0.36700E-06   -0.15058E-06 30528   0.118E-02
   1 F= -.85613448E+03 E0= -.85613448E+03  d E =0.000000E+00  mag=     9.8668
  in kB       1.20497    15.23623    -0.10396     0.05439     0.10186    -0.35792
  largest force 126.7 meV/Å
point 6
DAV:  14    -0.856136911350E+03   -0.93387E-07   -0.10491E-06 30264   0.872E-03
   1 F= -.85613691E+03 E0= -.85613691E+03  d E =0.000000E+00  mag=     9.8727
  in kB       1.21568    15.09384    -0.21769     0.05072     0.10162    -0.16396
  largest force 16.5 meV/Å
point 7
DAV:  14    -0.856136996018E+03   -0.38664E-07   -0.30420E-07 26916   0.784E-03
   1 F= -.85613700E+03 E0= -.85613700E+03  d E =0.000000E+00  mag=     9.8782
  in kB       1.33226    14.91463    -0.25340     0.04575     0.09439     0.16452
  largest force 14.7 meV/Å
point 8
DAV:  31    -0.856136995863E+03   -0.60826E-06   -0.21608E-06 34380   0.118E-02
   1 F= -.85613700E+03 E0= -.85613700E+03  d E =0.000000E+00  mag=     9.8788
  in kB       1.32947    14.91715    -0.24479     0.04579     0.09445     0.17103
  largest force 14.9 meV/Å
point 9
DAV:  14    -0.856136933762E+03   -0.49723E-06   -0.12169E-06 30432   0.995E-03
   1 F= -.85613693E+03 E0= -.85613693E+03  d E =0.000000E+00  mag=     9.8763
  in kB       1.30730    15.00660    -0.20918     0.05030     0.09716     0.03468
  largest force 26.5 meV/Å
point 10
DAV:  31    -0.856137044312E+03   -0.83011E-06   -0.32040E-06 38232   0.118E-02
   1 F= -.85613704E+03 E0= -.85613704E+03  d E =0.000000E+00  mag=     9.8771
  in kB       1.31596    14.97182    -0.21202     0.04565     0.09831     0.08618
  largest force 9.5 meV/Å
point 11
DAV:  37    -0.856133190801E+03   -0.34663E-05   -0.83147E-06 29076   0.228E-02
   1 F= -.85613319E+03 E0= -.85613319E+03  d E =0.000000E+00  mag=     9.8852
  in kB       1.61676    15.23995     0.11166     0.05044     0.10913     0.07866
  largest force 156.0 meV/Å
point 12
DAV:  31    -0.856137065109E+03   -0.75474E-07   -0.19990E-06 33936   0.105E-02
   1 F= -.85613707E+03 E0= -.85613707E+03  d E =0.000000E+00  mag=     9.8772
  in kB       1.30376    14.96162    -0.24090     0.04743     0.10187     0.08020
  largest force 4.1 meV/Å
point 13
DAV:  14    -0.856137065284E+03   -0.10055E-07   -0.64821E-08 26100   0.280E-03
   1 F= -.85613707E+03 E0= -.85613707E+03  d E =0.000000E+00  mag=     9.8770
  in kB       1.30508    14.95957    -0.24472     0.04722     0.10107     0.07812
  largest force 4.5 meV/Å
```

The last point's cell, positions and forces are:

```
  volume of cell :      664.86
      direct lattice vectors                 reciprocal lattice vectors
     7.108787100 -0.036286500 -0.071965600     0.140593608 -0.000709621 -0.007284409
     0.035830300  6.689987200  0.039832200     0.000749617  0.149480985 -0.001323933
     0.724577600  0.120124200 13.973093700     0.000721962 -0.000429771  0.071532370

 POSITION                                       TOTAL-FORCE (eV/Angst)
 -----------------------------------------------------------------------------------
      7.47506      1.66452      6.92021         0.003653     -0.001906      0.000271
      4.01503      6.70370      7.03986         0.000556     -0.000032     -0.000002
      0.39320      5.04584      7.01812        -0.004473     -0.000216      0.000191
      3.87088      3.35923      6.92002         0.000092      0.000584     -0.000562
      0.74742      0.17001     12.27924        -0.000152      0.000726      0.000646
      7.10596      3.34872      1.63977         0.000050      0.000117      0.000053
      4.27616      3.49711     12.15193        -0.000286      0.000702      0.000095
      3.57906      0.02116      1.76996         0.000080      0.000208     -0.000695
      5.23949      1.69010      5.03867        -0.001282     -0.000457      0.000129
      1.63033      3.37967      5.05732         0.000440     -0.000546      0.000512
      1.79271      6.72312      5.16729        -0.000035      0.000861      0.000648
      7.09234      0.00410      1.59199        -0.000034     -0.000120     -0.000388
      2.63284      5.02767      8.90179         0.001636     -0.000308     -0.000931
      6.09293      3.33213      8.79149        -0.000331      0.000358     -0.000095
      5.26337      5.03529      5.06245         0.000609     -0.000730      0.001394
      0.76107      3.51382     12.32900         0.000208      0.000761      0.000281
      2.60062      1.68295      8.87619        -0.001363     -0.000416     -0.001548
      6.25582      6.67511      8.90170         0.000656      0.000051     -0.000920
      4.29881      0.15033     12.36187        -0.000034      0.000394      0.000817
      3.55567      3.36860      1.55831         0.000011     -0.000033      0.000104
 -----------------------------------------------------------------------------------
    total drift:                               -0.000024      0.003728     -0.000555
```

Strain 6 is ε₃ = 2%.

```
point 1
DAV:  33    -0.856154644434E+03   -0.20349E-06   -0.32580E-06 36072   0.117E-02
   1 F= -.85615464E+03 E0= -.85615464E+03  d E =0.000000E+00  mag=     9.8417
  in kB      -8.18488    -8.24804   -15.67671     0.01743     0.02312     0.71675
  largest force 178.0 meV/Å
point 2
DAV:  17    -0.856152161323E+03   -0.95478E-06   -0.40792E-06 36444   0.161E-02
   1 F= -.85615216E+03 E0= -.85615216E+03  d E =0.000000E+00  mag=     9.7780
  in kB      -6.30755    -4.90645    -6.93142     0.00019     0.12566    -0.94791
  largest force 441.3 meV/Å
point 3
DAV:  17    -0.856178381349E+03   -0.64776E-06   -0.31290E-06 33192   0.131E-02
   1 F= -.85617838E+03 E0= -.85617838E+03  d E =0.000000E+00  mag=     9.7833
  in kB      -6.74744    -6.15902   -10.92645     0.02069     0.03466    -0.08244
  largest force 121.0 meV/Å
point 4
DAV:  28    -0.856178378842E+03   -0.67536E-06   -0.39417E-06 36528   0.145E-02
   1 F= -.85617838E+03 E0= -.85617838E+03  d E =0.000000E+00  mag=     9.7827
  in kB      -6.76616    -6.16547   -10.97125     0.01770     0.03260    -0.08174
  largest force 123.1 meV/Å
point 5
DAV:  18    -0.856094559888E+03   -0.49410E-06   -0.10012E-06 31080   0.110E-02
   1 F= -.85609456E+03 E0= -.85609456E+03  d E =0.000000E+00  mag=     9.7715
  in kB      -6.04334    -5.53811    -7.69553     0.01093     0.09556     0.21282
  largest force 753.1 meV/Å
point 6
DAV:  17    -0.856185217331E+03   -0.73438E-06   -0.38671E-06 36660   0.113E-02
   1 F= -.85618522E+03 E0= -.85618522E+03  d E =0.000000E+00  mag=     9.7826
  in kB      -6.34121    -5.38051    -7.88946    -0.00573     0.07110    -0.40233
  largest force 26.9 meV/Å
point 7
DAV:  14    -0.856184365665E+03   -0.93714E-07   -0.51331E-07 28140   0.715E-03
   1 F= -.85618437E+03 E0= -.85618437E+03  d E =0.000000E+00  mag=     9.7904
  in kB      -6.30715    -5.67752    -8.11173     0.00783     0.05259     0.01023
  largest force 83.0 meV/Å
point 8
DAV:  32    -0.856185213287E+03   -0.38740E-06   -0.26468E-06 31968   0.113E-02
   1 F= -.85618521E+03 E0= -.85618521E+03  d E =0.000000E+00  mag=     9.7831
  in kB      -6.34409    -5.38574    -7.89958     0.00253     0.07357    -0.40193
  largest force 28.6 meV/Å
point 9
DAV:  14    -0.856178723393E+03   -0.16962E-06   -0.12037E-06 30804   0.102E-02
   1 F= -.85617872E+03 E0= -.85617872E+03  d E =0.000000E+00  mag=     9.7971
  in kB      -6.32698    -5.77276    -8.28247     0.01363     0.05750     0.07201
  largest force 197.7 meV/Å
point 10
DAV:  14    -0.856185264397E+03   -0.10498E-06   -0.74773E-07 29088   0.870E-03
   1 F= -.85618526E+03 E0= -.85618526E+03  d E =0.000000E+00  mag=     9.7898
  in kB      -6.44281    -5.82729    -8.60824     0.00870     0.04924     0.09158
  largest force 50.8 meV/Å
point 11
DAV:  14    -0.856184801306E+03   -0.12973E-06   -0.75254E-07 27648   0.976E-03
   1 F= -.85618480E+03 E0= -.85618480E+03  d E =0.000000E+00  mag=     9.7963
  in kB      -6.49849    -5.94953    -8.76410     0.01745     0.04399     0.15723
  largest force 53.2 meV/Å
point 12
DAV:  14    -0.856185909688E+03   -0.26484E-06   -0.19003E-06 28188   0.998E-03
   1 F= -.85618591E+03 E0= -.85618591E+03  d E =0.000000E+00  mag=     9.7881
  in kB      -6.42046    -5.69457    -8.38619     0.00697     0.05254    -0.07723
  largest force 14.0 meV/Å
point 13
DAV:  14    -0.856185875417E+03   -0.30923E-07   -0.24790E-07 26412   0.646E-03
   1 F= -.85618588E+03 E0= -.85618588E+03  d E =0.000000E+00  mag=     9.7863
  in kB      -6.40296    -5.58324    -8.17150     0.01030     0.05926    -0.23055
  largest force 31.6 meV/Å
point 14
DAV:  14    -0.856185897246E+03   -0.14980E-06   -0.13805E-06 27852   0.922E-03
   1 F= -.85618590E+03 E0= -.85618590E+03  d E =0.000000E+00  mag=     9.7872
  in kB      -6.41699    -5.58027    -8.12703     0.00556     0.06259    -0.26845
  largest force 40.3 meV/Å
point 15
DAV:  14    -0.856185990726E+03   -0.18650E-06   -0.20789E-06 27708   0.962E-03
   1 F= -.85618599E+03 E0= -.85618599E+03  d E =0.000000E+00  mag=     9.7873
  in kB      -6.41555    -5.67869    -8.30046     0.00500     0.05681    -0.14222
  largest force 25.1 meV/Å
point 16
DAV:  14    -0.856186104500E+03   -0.10899E-07   -0.14732E-07 26028   0.562E-03
   1 F= -.85618610E+03 E0= -.85618610E+03  d E =0.000000E+00  mag=     9.7870
  in kB      -6.40314    -5.64374    -8.26872     0.00381     0.06364    -0.15852
  largest force 8.4 meV/Å
point 17
DAV:  14    -0.856186102208E+03   -0.47694E-07   -0.38283E-07 25932   0.651E-03
   1 F= -.85618610E+03 E0= -.85618610E+03  d E =0.000000E+00  mag=     9.7867
  in kB      -6.40972    -5.62075    -8.20352     0.00881     0.06672    -0.21506
  largest force 9.7 meV/Å
point 18
DAV:  14    -0.856186124318E+03   -0.24040E-07   -0.23627E-07 24300   0.635E-03
   1 F= -.85618612E+03 E0= -.85618612E+03  d E =0.000000E+00  mag=     9.7868
  in kB      -6.40854    -5.62783    -8.23574     0.00565     0.06244    -0.19220
  largest force 7.6 meV/Å
point 19
DAV:  14    -0.856186141083E+03   -0.20118E-07   -0.17334E-07 24444   0.593E-03
   1 F= -.85618614E+03 E0= -.85618614E+03  d E =0.000000E+00  mag=     9.7870
  in kB      -6.40346    -5.64136    -8.24992     0.00387     0.06236    -0.17668
  largest force 4.6 meV/Å
point 20
DAV:  14    -0.856186123287E+03   -0.17229E-07   -0.16138E-07 24252   0.535E-03
   1 F= -.85618612E+03 E0= -.85618612E+03  d E =0.000000E+00  mag=     9.7868
  in kB      -6.40347    -5.63492    -8.24056     0.00594     0.06315    -0.18480
  largest force 9.3 meV/Å
point 21
DAV:  14    -0.856186141072E+03   -0.19296E-07   -0.16188E-07 24240   0.547E-03
   1 F= -.85618614E+03 E0= -.85618614E+03  d E =0.000000E+00  mag=     9.7870
  in kB      -6.40357    -5.64120    -8.24987     0.00401     0.06245    -0.17657
  largest force 4.2 meV/Å
point 22
DAV:  14    -0.856186141156E+03   -0.26412E-08   -0.23001E-08 23316   0.187E-03
   1 F= -.85618614E+03 E0= -.85618614E+03  d E =0.000000E+00  mag=     9.7870
  in kB      -6.40373    -5.64145    -8.25051     0.00384     0.06233    -0.17657
  largest force 3.5 meV/Å
```

The last point's cell, positions and forces are:

```
  volume of cell :      692.00
      direct lattice vectors                 reciprocal lattice vectors
     7.108787100 -0.037027000 -0.073404900     0.140593608 -0.000695429 -0.007141578
     0.035830300  6.826517500  0.040628800     0.000749616  0.146491366 -0.001297973
     0.724577600  0.122575700 14.252555600     0.000721962 -0.000421175  0.070129774

 POSITION                                       TOTAL-FORCE (eV/Angst)
 -----------------------------------------------------------------------------------
      7.47470      1.69519      7.05797        -0.000371      0.001948      0.000111
      3.99969      6.83631      7.17403        -0.001129      0.000448      0.000880
      0.39140      5.14647      7.15843        -0.000637     -0.003397      0.000494
      3.88386      3.42405      7.06510        -0.000859      0.001859      0.000301
      0.71440      0.18099     12.56083         0.000305      0.000040      0.000019
      7.14375      3.41788      1.63647        -0.000405     -0.000212     -0.000584
      4.28223      3.57847     12.47437         0.000047     -0.000285     -0.000635
      3.57595      0.02372      1.72657        -0.000109     -0.000108     -0.000124
      5.21665      1.71782      5.18600        -0.000534     -0.000203      0.000025
      1.61793      3.44570      5.20670        -0.001375      0.000170      0.001305
      1.75418      6.85728      5.30006         0.001397      0.000140     -0.001804
      7.09923      0.00462      1.62056         0.000068      0.000374      0.000129
      2.65302      5.12252      9.03414         0.001294      0.000124     -0.000631
      6.12873      3.39731      8.93774         0.001536      0.000286     -0.001797
      5.24052      5.13775      5.21009        -0.000064     -0.000791      0.000847
      0.75731      3.59360     12.57921         0.000130      0.000389      0.000723
      2.62077      1.71593      9.00625         0.000233     -0.001073     -0.000092
      6.26596      6.80965      9.03072         0.000151     -0.000194      0.001235
      4.27301      0.16354     12.58621         0.000666      0.000153      0.000024
      3.58547      3.43855      1.61327        -0.000342      0.000332     -0.000425
 -----------------------------------------------------------------------------------
    total drift:                                0.002134      0.004734      0.001099
```

Strain 6 reversed is ε₃ = −2%.

```
point 1
DAV:  28    -0.856148706504E+03    0.33483E-06   -0.57999E-06 39576   0.159E-02
   1 F= -.85614871E+03 E0= -.85614871E+03  d E =0.000000E+00  mag=     9.5309
  in kB       3.00405     2.70320    11.50424    -0.03086     0.04728    -0.74630
  largest force 187.5 meV/Å
point 2
DAV:  12    -0.856175470194E+03   -0.92831E-06   -0.40282E-06 37464   0.136E-02
   1 F= -.85617547E+03 E0= -.85617547E+03  d E =0.000000E+00  mag=     9.5848
  in kB       1.72540    -0.15460     5.06141    -0.03742    -0.00656     0.96415
  largest force 104.1 meV/Å
point 3
DAV:  18    -0.856098502514E+03   -0.56837E-06   -0.11690E-06 31884   0.102E-02
   1 F= -.85609850E+03 E0= -.85609850E+03  d E =0.000000E+00  mag=     9.6062
  in kB       0.89002    -0.88890     3.12694    -0.02749     0.02833     0.73095
  largest force 694.6 meV/Å
point 4
DAV:  16    -0.856177773806E+03   -0.68783E-06   -0.23621E-06 32184   0.155E-02
   1 F= -.85617777E+03 E0= -.85617777E+03  d E =0.000000E+00  mag=     9.5799
  in kB       0.97152     0.21891     4.51607    -0.02632     0.01577    -0.23066
  largest force 39.3 meV/Å
point 5
DAV:  37    -0.856177984664E+03   -0.42740E-05   -0.55995E-06 28260   0.300E-02
   1 F= -.85617798E+03 E0= -.85617798E+03  d E =0.000000E+00  mag=     9.5847
  in kB       1.43558     0.30749     4.85148    -0.03362     0.01008     0.02576
  largest force 53.8 meV/Å
point 6
DAV:  28    -0.856177987684E+03   -0.96988E-06   -0.89528E-06 43236   0.192E-02
   1 F= -.85617799E+03 E0= -.85617799E+03  d E =0.000000E+00  mag=     9.5806
  in kB       1.13236     0.08640     4.57026    -0.02665     0.01478     0.01034
  largest force 53.6 meV/Å
point 7
DAV:  14    -0.856162658119E+03   -0.65869E-06   -0.41445E-06 37860   0.117E-02
   1 F= -.85616266E+03 E0= -.85616266E+03  d E =0.000000E+00  mag=     9.5584
  in kB       1.23838     0.10820     4.53576    -0.04714    -0.00979     0.36105
  largest force 236.3 meV/Å
point 8
DAV:  14    -0.856178049799E+03   -0.32168E-06   -0.26182E-06 35376   0.114E-02
   1 F= -.85617805E+03 E0= -.85617805E+03  d E =0.000000E+00  mag=     9.5871
  in kB       1.18760     0.03594     4.61270    -0.03099     0.01059     0.11326
  largest force 38.8 meV/Å
point 9
DAV:  14    -0.856177713583E+03   -0.24607E-07   -0.40590E-07 27960   0.824E-03
   1 F= -.85617771E+03 E0= -.85617771E+03  d E =0.000000E+00  mag=     9.5833
  in kB       1.25429    -0.02447     4.49554    -0.03500     0.00146     0.29605
  largest force 70.8 meV/Å
point 10
DAV:  14    -0.856178410485E+03   -0.16989E-07   -0.26730E-07 26916   0.702E-03
   1 F= -.85617841E+03 E0= -.85617841E+03  d E =0.000000E+00  mag=     9.5841
  in kB       1.19111     0.03212     4.56688    -0.03156     0.00880     0.12766
  largest force 12.4 meV/Å
point 11
DAV:  14    -0.856178442230E+03   -0.23188E-07   -0.16139E-07 25716   0.647E-03
   1 F= -.85617844E+03 E0= -.85617844E+03  d E =0.000000E+00  mag=     9.5837
  in kB       1.19278     0.04259     4.54541    -0.03138     0.00600     0.12296
  largest force 11.7 meV/Å
point 12
DAV:  14    -0.856178454355E+03   -0.21850E-07   -0.12673E-07 24444   0.529E-03
   1 F= -.85617845E+03 E0= -.85617845E+03  d E =0.000000E+00  mag=     9.5844
  in kB       1.20438     0.03241     4.55080    -0.03237     0.00770     0.14264
  largest force 6.0 meV/Å
point 13
DAV:  14    -0.856178461120E+03   -0.11998E-07   -0.12131E-07 24288   0.539E-03
   1 F= -.85617846E+03 E0= -.85617846E+03  d E =0.000000E+00  mag=     9.5847
  in kB       1.20392     0.02761     4.55121    -0.03234     0.00764     0.14719
  largest force 6.8 meV/Å
point 14
DAV:  30    -0.856178453250E+03   -0.69867E-06   -0.14005E-06 31200   0.117E-02
   1 F= -.85617845E+03 E0= -.85617845E+03  d E =0.000000E+00  mag=     9.5846
  in kB       1.21507     0.03354     4.55135    -0.03138     0.00821     0.14532
  largest force 4.0 meV/Å
point 15
DAV:  14    -0.856178454267E+03   -0.26164E-07   -0.18855E-07 26172   0.461E-03
   1 F= -.85617845E+03 E0= -.85617845E+03  d E =0.000000E+00  mag=     9.5844
  in kB       1.20595     0.03347     4.55218    -0.03220     0.00821     0.14294
  largest force 3.9 meV/Å
```

The last point's cell, positions and forces are:

```
  volume of cell :      664.86
      direct lattice vectors                 reciprocal lattice vectors
     7.108787100 -0.037027000 -0.070526300     0.140593608 -0.000695429 -0.007433071
     0.035830300  6.826517500  0.039035600     0.000749616  0.146491366 -0.001350952
     0.724577600  0.122575700 13.693631800     0.000721962 -0.000421176  0.072992214

 POSITION                                       TOTAL-FORCE (eV/Angst)
 -----------------------------------------------------------------------------------
      7.47501      1.69858      6.78140         0.002440      0.002299      0.001041
      4.01095      6.84344      6.89106        -0.001220     -0.002933     -0.000285
      0.39236      5.14990      6.87659        -0.002121      0.001937     -0.000518
      3.87305      3.43019      6.79028         0.001577     -0.003318     -0.001197
      0.79060      0.17336     11.98364         0.000009      0.000350     -0.000280
      7.06593      3.41314      1.65591        -0.000037      0.000377     -0.000037
      4.28933      3.56612     11.86889         0.000405      0.000410      0.000075
      3.56764      0.01848      1.77629         0.000086      0.000303      0.000261
      5.22465      1.72938      4.92356        -0.001863      0.001184     -0.000054
      1.62639      3.44952      4.95581        -0.000008     -0.001180     -0.000075
      1.76154      6.86196      5.04938         0.001091     -0.000644      0.000470
      7.07030      0.00022      1.55916        -0.000377      0.000777     -0.000736
      2.64620      5.13738      8.73737         0.000770      0.001260      0.000367
      6.12197      3.40118      8.62846        -0.000481     -0.000946      0.000581
      5.24694      5.13528      4.94672         0.000374     -0.000187      0.001125
      0.78338      3.58444     12.08455        -0.000020      0.000228      0.000390
      2.61531      1.71676      8.71413        -0.001047     -0.000251     -0.000952
      6.25850      6.81210      8.72332         0.000491     -0.000553      0.000647
      4.33404      0.15139     12.11428         0.000233      0.000422     -0.000295
      3.52468      3.43451      1.52884        -0.000300      0.000465     -0.000530
 -----------------------------------------------------------------------------------
    total drift:                               -0.000486     -0.000960     -0.000527
```

### From the stresses to their changes

With a finite basis, VASP's normal stresses carry an offset, which its energies don't, and which falls as one over the volume. It can be read from any strain that changes the volume, provided that both its cells settled and stayed in the same state. Between the two signs, Simpson's rule gives the work per volume as (σ₊ + 4σ₀ + σ₋)·ε/3, and the excess of that over the rise in energy per volume, divided by the change in relative volume, is the offset.

| strain | work (MPa) | rise in energy (MPa) | change in relative volume | offset (GPa) |
| --- | --- | --- | --- | --- |
| 4 | 10.25 | -1.74 | 0.040 | 0.300 |
| 5 | 9.79 | -1.95 | 0.040 | 0.294 |
| 6 | 10.43 | -1.82 | 0.040 | 0.306 |

Their median, 0.300 GPa, times the unstrained volume over the cell's own, is taken off every normal stress from here on. The values span 0.013 GPa. That leaves the unstrained cell with a stress of -0.005 0.014 -0.001 -0.003 -0.001 0.000 GPa.

Strain 1. Less the offset, the relaxed stress is -0.010 0.022 -0.015 -0.001 -0.007 -0.010 GPa, and the opposite strain's -0.009 0.007 -0.006 0.003 0.000 0.003. Half their difference is 0.000 0.008 -0.004 -0.002 -0.003 -0.006 GPa. From the first points, with the atoms clamped, it is -0.006 0.007 0.000 0.595 -0.005 -0.240 GPa. The atoms relaxed away from where the strain put them. Taking half the difference between the two signs, the root mean square and the largest shift of each element are, in mÅ: V 1.6 and 1.9; Sr 46.5 and 47.9; Po 52.9 and 61.3.

Strain 2. Less the offset, the relaxed stress is 0.053 0.007 0.000 -0.007 0.127 0.000 GPa, and the opposite strain's -0.097 -0.017 -0.063 0.001 -0.137 0.001. Half their difference is 0.075 0.012 0.032 -0.004 0.132 0.000 GPa. From the first points, with the atoms clamped, it is 0.242 -0.339 -0.108 -0.005 0.757 -0.006 GPa. The atoms relaxed away from where the strain put them. Taking half the difference between the two signs, the root mean square and the largest shift of each element are, in mÅ: V 10.0 and 14.0; Sr 18.1 and 21.5; Po 44.7 and 57.7.

Strain 3. Less the offset, the relaxed stress is 0.000 0.012 -0.017 -0.009 -0.005 0.534 GPa, and the opposite strain's 0.000 0.005 -0.013 0.013 -0.005 -0.537. Half their difference is 0.000 0.003 -0.002 -0.011 0.000 0.536 GPa. From the first points, with the atoms clamped, it is 0.000 0.009 -0.002 -0.238 -0.005 0.629 GPa. The atoms relaxed away from where the strain put them. Taking half the difference between the two signs, the root mean square and the largest shift of each element are, in mÅ: V 1.8 and 2.9; Sr 6.6 and 9.7; Po 19.4 and 26.4.

Strain 4. Less the offset, the relaxed stress is 0.979 0.416 0.370 -0.006 0.058 0.000 GPa, and the opposite strain's -1.218 -0.426 -0.387 -0.003 -0.051 0.003. Half their difference is 1.098 0.421 0.379 -0.001 0.055 -0.001 GPa. From the first points, with the atoms clamped, it is 1.282 0.480 0.561 -0.003 0.163 -0.003 GPa. The atoms relaxed away from where the strain put them. Taking half the difference between the two signs, the root mean square and the largest shift of each element are, in mÅ: V 3.1 and 4.9; Sr 15.0 and 20.4; Po 17.3 and 23.0.

Strain 5. Less the offset, the relaxed stress is 0.418 1.418 0.295 0.003 0.017 0.004 GPa, and the opposite strain's -0.436 -1.802 -0.281 -0.010 -0.008 -0.005. Half their difference is 0.427 1.610 0.288 0.007 0.013 0.004 GPa. From the first points, with the atoms clamped, it is 0.480 1.885 0.555 0.007 -0.228 0.008 GPa. The atoms relaxed away from where the strain put them. Taking half the difference between the two signs, the root mean square and the largest shift of each element are, in mÅ: V 6.9 and 8.7; Sr 11.1 and 12.0; Po 21.9 and 31.4.

Strain 6. Less the offset, the relaxed stress is 0.347 0.270 0.531 -0.006 0.018 0.000 GPa, and the opposite strain's -0.426 -0.309 -0.761 -0.001 -0.014 0.003. Half their difference is 0.386 0.290 0.646 -0.003 0.016 -0.002 GPa. From the first points, with the atoms clamped, it is 0.565 0.554 1.365 0.001 -0.073 -0.002 GPa. The atoms relaxed away from where the strain put them. Taking half the difference between the two signs, the root mean square and the largest shift of each element are, in mÅ: V 4.8 and 6.7; Sr 58.9 and 60.3; Po 26.6 and 33.0.

### Checks

The energies give a second estimate of each strain's stiffness, ε·Cε/|ε|², which owes nothing to the stresses. It can be much noisier, since the number of plane waves changes in steps with the cell, and so is only a check against gross errors. The sag is the work done on a cell, by the trapezoid rule, less its rise in energy, as a mean over the two signs. It is near zero if the response is linear, and large if the atoms or electrons fell into another state.

| strain | stiffness from the stresses (GPa) | from the energies (GPa) | mean sag (meV/atom) | largest shift of an atom (mÅ) | largest stress that the fit misses (GPa) |
| --- | --- | --- | --- | --- | --- |
| 1 | -0.1 | -0.1 | 0.005 | 67.6 | 0.002 |
| 2 | 4.4 | 4.3 | 0.013 | 61.5 | 0.002 |
| 3 | 17.9 | 17.1 | 0.074 | 30.7 | 0.002 |
| 4 | 54.9 | 54.6 | 0.014 | 27.7 | 0.004 |
| 5 | 80.5 | 80.5 | 0.001 | 32.9 | 0.003 |
| 6 | 32.3 | 31.9 | 0.016 | 71.6 | 0.004 |

To test the strain's size, strain 3 was repeated at half of it.

For ε₆ = 1.5%, the points were:

```
point 1
DAV:  30    -0.856200320099E+03   -0.20689E-06   -0.97640E-07 31368   0.914E-03
   1 F= -.85620032E+03 E0= -.85620032E+03  d E =0.000000E+00  mag=     9.6816
  in kB      -2.93698    -3.13483    -2.88851    -3.02012     1.18114     0.04500
  largest force 38.9 meV/Å
point 2
DAV:  11    -0.856201240529E+03   -0.90272E-06   -0.13031E-06 31368   0.170E-02
   1 F= -.85620124E+03 E0= -.85620124E+03  d E =0.000000E+00  mag=     9.6861
  in kB      -2.98660    -3.11415    -2.85289    -2.52533     0.00603    -0.05005
  largest force 59.0 meV/Å
point 3
DAV:  17    -0.856163526226E+03   -0.73289E-06   -0.33334E-06 35808   0.123E-02
   1 F= -.85616353E+03 E0= -.85616353E+03  d E =0.000000E+00  mag=     9.6380
  in kB      -3.01418    -2.90462    -2.81254    -1.27095    -2.92393    -0.03318
  largest force 417.5 meV/Å
point 4
DAV:  17    -0.856201209326E+03   -0.70002E-06   -0.28863E-06 35568   0.120E-02
   1 F= -.85620121E+03 E0= -.85620121E+03  d E =0.000000E+00  mag=     9.6848
  in kB      -2.98245    -3.16517    -2.94256    -2.48716    -0.07073     0.03402
  largest force 63.7 meV/Å
point 5
DAV:  14    -0.856200812890E+03   -0.12437E-06   -0.11499E-06 30912   0.817E-03
   1 F= -.85620081E+03 E0= -.85620081E+03  d E =0.000000E+00  mag=     9.6816
  in kB      -2.98658    -3.22839    -3.02057    -2.58675     0.16257     0.13478
  largest force 65.5 meV/Å
point 6
DAV:  14    -0.856201729767E+03   -0.14232E-07   -0.26127E-07 27024   0.657E-03
   1 F= -.85620173E+03 E0= -.85620173E+03  d E =0.000000E+00  mag=     9.6847
  in kB      -2.99279    -3.16522    -2.93465    -2.50386    -0.03846     0.02216
  largest force 26.0 meV/Å
point 7
DAV:  14    -0.856201874575E+03   -0.30908E-07   -0.20639E-07 26052   0.576E-03
   1 F= -.85620187E+03 E0= -.85620187E+03  d E =0.000000E+00  mag=     9.6840
  in kB      -2.99335    -3.15231    -2.93445    -2.53961     0.05161     0.00675
  largest force 9.4 meV/Å
point 8
DAV:  14    -0.856201858116E+03   -0.26812E-07   -0.20005E-07 24696   0.581E-03
   1 F= -.85620186E+03 E0= -.85620186E+03  d E =0.000000E+00  mag=     9.6843
  in kB      -2.98337    -3.15851    -2.92356    -2.55563     0.08767     0.02480
  largest force 13.5 meV/Å
point 9
DAV:  14    -0.856201890502E+03   -0.15119E-07   -0.16598E-07 24216   0.559E-03
   1 F= -.85620189E+03 E0= -.85620189E+03  d E =0.000000E+00  mag=     9.6845
  in kB      -2.97972    -3.15731    -2.91742    -2.54640     0.06468     0.02907
  largest force 6.2 meV/Å
point 10
DAV:  14    -0.856201850870E+03   -0.19027E-07   -0.18073E-07 24936   0.553E-03
   1 F= -.85620185E+03 E0= -.85620185E+03  d E =0.000000E+00  mag=     9.6843
  in kB      -2.98346    -3.15021    -2.91474    -2.53550     0.04011     0.01528
  largest force 17.7 meV/Å
point 11
DAV:  31    -0.856201890183E+03   -0.19111E-06   -0.15032E-06 32448   0.828E-03
   1 F= -.85620189E+03 E0= -.85620189E+03  d E =0.000000E+00  mag=     9.6849
  in kB      -2.97481    -3.14897    -2.91299    -2.54976     0.06295     0.03149
  largest force 4.4 meV/Å
point 12
DAV:  14    -0.856201890530E+03   -0.94005E-08   -0.77918E-08 26136   0.261E-03
   1 F= -.85620189E+03 E0= -.85620189E+03  d E =0.000000E+00  mag=     9.6845
  in kB      -2.98061    -3.15768    -2.91817    -2.54654     0.06429     0.02935
  largest force 4.5 meV/Å
```

For ε₆ = −1.5%, the points were:

```
point 1
DAV:  31    -0.856200191524E+03   -0.57928E-06   -0.12775E-06 30804   0.960E-03
   1 F= -.85620019E+03 E0= -.85620019E+03  d E =0.000000E+00  mag=     9.6869
  in kB      -2.96423    -3.04579    -2.91015     3.04792    -1.19368    -0.01906
  largest force 36.5 meV/Å
point 2
DAV:  10    -0.856201341730E+03   -0.91645E-06   -0.12796E-06 32580   0.150E-02
   1 F= -.85620134E+03 E0= -.85620134E+03  d E =0.000000E+00  mag=     9.6912
  in kB      -2.98762    -3.08749    -2.89305     2.56024    -0.01536    -0.01924
  largest force 51.9 meV/Å
point 3
DAV:  16    -0.856171759823E+03   -0.86802E-06   -0.38472E-06 37044   0.134E-02
   1 F= -.85617176E+03 E0= -.85617176E+03  d E =0.000000E+00  mag=     9.6462
  in kB      -2.98879    -3.01775    -2.90299     1.69740     1.93566     0.22949
  largest force 398.2 meV/Å
point 4
DAV:  15    -0.856201103723E+03   -0.77258E-06   -0.24105E-06 33324   0.141E-02
   1 F= -.85620110E+03 E0= -.85620110E+03  d E =0.000000E+00  mag=     9.6896
  in kB      -3.00132    -3.11133    -2.95451     2.55314    -0.03233     0.01525
  largest force 61.4 meV/Å
point 5
DAV:  14    -0.856201592880E+03   -0.63657E-07   -0.49573E-07 28092   0.865E-03
   1 F= -.85620159E+03 E0= -.85620159E+03  d E =0.000000E+00  mag=     9.6894
  in kB      -2.99528    -3.09010    -2.91650     2.56558    -0.04730    -0.01378
  largest force 25.2 meV/Å
point 6
DAV:  14    -0.856201724994E+03   -0.13802E-07   -0.17525E-07 25884   0.576E-03
   1 F= -.85620172E+03 E0= -.85620172E+03  d E =0.000000E+00  mag=     9.6883
  in kB      -2.99511    -3.09713    -2.92723     2.55537    -0.01584     0.00280
  largest force 6.5 meV/Å
point 7
DAV:  14    -0.856201719756E+03   -0.18197E-07   -0.15370E-07 24264   0.527E-03
   1 F= -.85620172E+03 E0= -.85620172E+03  d E =0.000000E+00  mag=     9.6888
  in kB      -2.99226    -3.09808    -2.93409     2.56918    -0.05119     0.00677
  largest force 6.0 meV/Å
point 8
DAV:  14    -0.856201731214E+03   -0.15265E-07   -0.13021E-07 24276   0.470E-03
   1 F= -.85620173E+03 E0= -.85620173E+03  d E =0.000000E+00  mag=     9.6892
  in kB      -2.99063    -3.10036    -2.93618     2.58493    -0.08909     0.00961
  largest force 5.7 meV/Å
point 9
DAV:  14    -0.856201732466E+03   -0.14734E-07   -0.12779E-07 24156   0.503E-03
   1 F= -.85620173E+03 E0= -.85620173E+03  d E =0.000000E+00  mag=     9.6891
  in kB      -2.99149    -3.10008    -2.92946     2.57718    -0.06761     0.00765
  largest force 7.2 meV/Å
point 10
DAV:  14    -0.856201734579E+03   -0.12406E-07   -0.12122E-07 24000   0.497E-03
   1 F= -.85620173E+03 E0= -.85620173E+03  d E =0.000000E+00  mag=     9.6891
  in kB      -2.99162    -3.10068    -2.93300     2.57420    -0.05983     0.00954
  largest force 4.9 meV/Å
point 11
DAV:  14    -0.856201734659E+03    0.19645E-09   -0.22824E-08 23508   0.205E-03
   1 F= -.85620173E+03 E0= -.85620173E+03  d E =0.000000E+00  mag=     9.6891
  in kB      -2.99169    -3.10093    -2.93369     2.57408    -0.05986     0.00955
  largest force 2.5 meV/Å
```

Less the offset, the relaxed stress is -0.002 0.016 -0.008 -0.006 -0.003 0.255 GPa, and the opposite strain's -0.001 0.010 -0.006 0.006 -0.001 -0.257. Half their difference is -0.001 0.003 -0.001 -0.006 -0.001 0.256 GPa. Doubled, that is -0.001 0.006 -0.002 -0.012 -0.002 0.512 GPa, against the whole strain's 0.000 0.003 -0.002 -0.011 0.000 0.536. The difference has a part of 0.0004 GPa that is common to the three normal stresses, and at most 0.0235 GPa besides. The first is read as noise in the pressure, which any strain would have, and over a normal strain of 2% it is 0.02 GPa in a constant. The second holds noise as well as any curvature, and over the whole strain's smallest component, 3%, it is 0.78 GPa.

### The tensor

A least-squares fit of a tensor with the crystal's symmetry to all these stresses has 15 to spare. It leaves at most 0.20 GPa unexplained in a constant, and a standard deviation of 0.13 GPa. With the atoms relaxed it is, in GPa:

```
    54.9     21.2     19.1      0.0      2.6      0.0
    21.2     80.5     14.4      0.3      0.5      0.1
    19.1     14.4     32.3     -0.1      1.0     -0.1
     0.0      0.3     -0.1     -0.1     -0.1     -0.3
     2.6      0.5      1.0     -0.1      4.4      0.0
     0.0      0.1     -0.1     -0.3      0.0     17.9
```

With the atoms clamped it is:

```
    64.1     24.0     28.2     -0.2      8.1     -0.1
    24.0     94.2     27.7      0.3    -11.3      0.3
    28.2     27.7     68.3      0.0     -3.6     -0.1
    -0.2      0.3      0.0     19.8     -0.2     -8.0
     8.1    -11.3     -3.6     -0.2     25.2     -0.2
    -0.1      0.3     -0.1     -8.0     -0.2     21.0
```

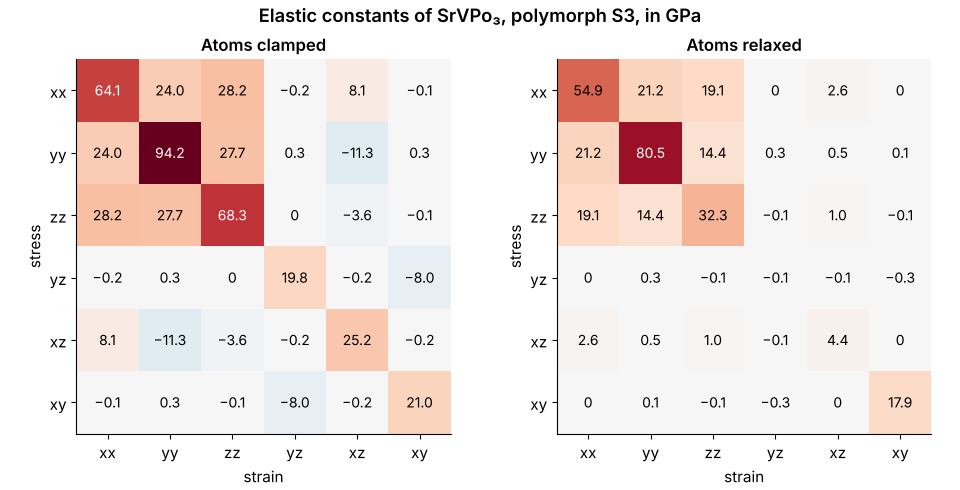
The elastic constants of polymorph S3 in GPa, with the atoms carried along by the strain (left) and after they relax (right). The atoms' own relaxation lowers the six diagonal constants by 14 to 100%.

The error bar of a constant is taken as the root of the summed squares of the fit's scatter and the change with the size of the strain, which is √(0.13² + 0.78²) = 0.79 GPa. A constant with an index of 1, 2 or 3 also has the noise in the pressure, which makes √(0.79² + 0.02²) = 0.79 GPa. It covers those alone, as far as the runs here test them. It leaves out the k-mesh, which wasn't tested, the cutoff, the Fourier grids, the limit on forces, the stress left in the unstrained cell, the functional's error and the effect of temperature.

A crystal is mechanically stable if every strain costs energy, which needs all six eigenvalues to be positive in Kelvin's form, where each shear's row and column is multiplied by √2. They are -0.1, 8.5, 21.3, 35.7, 46.8 and 99.9 GPa. Its mechanical stability is undecided. The tensor's least eigenvalue is -0.1 GPa, for a strain in the proportions ε₄ = 1, and 355 of 1,000 tensors drawn at random, with the error bars as standard deviations, are stable, where 84% would count as stable. No moduli are given. This tests uniform strains only. The atoms relax within each strained cell's own size and symmetry, so an unstable vibration need not show.

A strain moves atoms by up to 0.07 Å, and one pair of cells lies 0.07 meV per atom below what a linear response would give, so the softer constants may depend on the strain's size.

### How far to trust it

These are the constants of a perfect crystal at 0 K without vibrations. Warming usually softens a crystal, and pores soften a polycrystal much more. No error bar here covers the functional's own error.

## Biaxial stretch of SrVPo3, polymorph S3

The elastic constants hold for small strains. These calculations go further, to see what it would cost to hold the crystal to a larger substrate.

The runs' final points are from VASP's builds patched-r8, patched-r9 and patched-r10.

### The set-up

The settings and the unstrained structure are those of the elastic constants: VASP with plane waves up to 600 eV and r²SCAN+rVV10 with a Hubbard U of 2.2 eV on V's d shell (fitted to HSE06's moment in polymorph S1), in a cell of 20 atoms with a 6×6×3 k-mesh. In this calculation the cell at rest has no gap, so every cell's levels are filled by linear tetrahedra, whether or not its distortion opens one. There is no spin–orbit coupling. The spins are parallel, since no other order had been established for this structure in a cell of this size. Normal stresses first have the finite basis's offset taken off, which the strained cells put at 0.300 GPa, with tension positive, times the unstrained volume over the cell's own. The unstrained cell keeps a stress of -0.005 0.014 -0.001 -0.003 -0.001 0.000 GPa, with tension positive and in the order xx, yy, zz, yz, xz, xy. All pressures, stresses and energies here are counted from the unstrained cell's. A relaxation starts from a guess in the open learned potential PET-MAD, as far as that stays near the start, and DFT takes it to forces under 10 meV/Å, or 20 after eight points. One that doesn't get there may end by repeating its best geometry. For each point the listings have VASP's last cycle, its energy in eV and its stress, and then the largest force. The stress is in kbar, in the order xx, yy, zz, xy, yz, zx, and is positive in compression, so a tenth of the mean of the first three is a pressure in GPa. The unstrained cell's last point was:

```
DAV:  14    -0.856209335008E+03   -0.61555E-08   -0.23945E-08 24048   0.213E-03
   1 F= -.85620934E+03 E0= -.85620934E+03  d E =0.000000E+00  mag=     9.6900
  in kB      -2.94291    -3.13376    -2.98803     0.00062     0.03376     0.00986
```

The last point's cell, and its atoms' positions in Å and forces in eV/Å, follow. The atoms are in the order 4 V, 4 Sr and 12 Po.

(This output is printed above, under “Elastic constants of SrVPo3, polymorph S3”.)

### As a strained film

The (0 0 1) planes are the lattice's most widely spaced, with the normal (0.01, -0.01, 1.00), and are the one orientation tried for a film. That plane is stretched equally in all directions, as a substrate would hold it, with a positive misfit for a stretch, while the atoms, the thickness and the tilt of the cell's third axis relax. The cell is bulk crystal, with no surface or interface.

At a misfit of +1.5% the points were:

```
point 1
DAV:  31    -0.856114896986E+03   -0.29384E-06   -0.76144E-07 30324   0.761E-03
   1 F= -.85611490E+03 E0= -.85611490E+03  d E =0.000000E+00  mag=     9.6682
  in kB     -14.93852   -19.19272   -10.78397    -0.02705    -0.02083     0.54547
  largest force 137.4 meV/Å
point 2
DAV:  19    -0.856142154621E+03    0.79410E-07   -0.32999E-06 35424   0.161E-02
   1 F= -.85614215E+03 E0= -.85614215E+03  d E =0.000000E+00  mag=     9.4996
  in kB     -11.35833   -14.75984    -3.10120    -0.03539    -0.01333    -1.17665
  largest force 45.8 meV/Å
point 3
DAV:  11    -0.856143247696E+03   -0.77397E-06   -0.75760E-06 47064   0.271E-02
   1 F= -.85614325E+03 E0= -.85614325E+03  d E =0.000000E+00  mag=     9.4945
  in kB     -10.05038   -14.85915    -2.54689    -0.05103    -0.04748     0.42272
  largest force 95.6 meV/Å
point 4
DAV:  14    -0.856133582047E+03   -0.97563E-06   -0.13874E-06 31740   0.142E-02
   1 F= -.85613358E+03 E0= -.85613358E+03  d E =0.000000E+00  mag=     9.4570
  in kB      -8.95923   -14.95082    -2.61122    -0.05556    -0.08756     1.95995
  largest force 173.3 meV/Å
point 5
DAV:  13    -0.856145296449E+03   -0.47768E-06   -0.28547E-06 35628   0.164E-02
   1 F= -.85614530E+03 E0= -.85614530E+03  d E =0.000000E+00  mag=     9.4866
  in kB     -10.19835   -14.75641    -2.72831    -0.04687    -0.04690     0.14134
  largest force 28.6 meV/Å
point 6
DAV:  10    -0.856144044871E+03   -0.20910E-06   -0.34555E-06 38832   0.168E-02
   1 F= -.85614404E+03 E0= -.85614404E+03  d E =0.000000E+00  mag=     9.4710
  in kB     -10.38436   -14.58396    -3.05572    -0.05074    -0.03916    -0.15982
  largest force 100.1 meV/Å
point 7
DAV:  31    -0.856145297290E+03   -0.33182E-06   -0.19137E-06 32652   0.989E-03
   1 F= -.85614530E+03 E0= -.85614530E+03  d E =0.000000E+00  mag=     9.4881
  in kB     -10.20539   -14.76942    -2.75452    -0.04689    -0.04739     0.14009
  largest force 30.6 meV/Å
point 8
DAV:  13    -0.856140037958E+03   -0.66073E-07   -0.15321E-06 31152   0.142E-02
   1 F= -.85614004E+03 E0= -.85614004E+03  d E =0.000000E+00  mag=     9.4646
  in kB     -10.45728   -14.74597    -3.19240    -0.06471     0.01405     0.04541
  largest force 154.4 meV/Å
point 9
DAV:  11    -0.856145546113E+03   -0.78395E-06   -0.38000E-06 37428   0.200E-02
   1 F= -.85614555E+03 E0= -.85614555E+03  d E =0.000000E+00  mag=     9.4808
  in kB     -10.49415   -14.87147    -3.04328    -0.04636    -0.07826    -0.00445
  largest force 17.0 meV/Å
point 10
DAV:  10    -0.856145018474E+03   -0.37992E-06   -0.42784E-06 37452   0.172E-02
   1 F= -.85614502E+03 E0= -.85614502E+03  d E =0.000000E+00  mag=     9.4791
  in kB     -10.33824   -14.68833    -3.01249    -0.05573     0.01869    -0.00709
  largest force 52.1 meV/Å
point 11
DAV:  11    -0.856145552797E+03    0.54073E-06   -0.11431E-06 30792   0.165E-02
   1 F= -.85614555E+03 E0= -.85614555E+03  d E =0.000000E+00  mag=     9.4807
  in kB     -10.37152   -14.83447    -2.98764    -0.05095    -0.05566     0.11091
  largest force 18.4 meV/Å
```

The last point's cell, positions and forces are:

```
  volume of cell :      688.34
      direct lattice vectors                 reciprocal lattice vectors
     7.215025492 -0.037320075 -0.113263720     0.138492921 -0.000694241 -0.006569917
     0.036292288  6.928961879  0.032854813     0.000727506  0.144323697 -0.001211324
     0.653259175  0.112185772 13.758756786     0.001138353 -0.000350349  0.072629794

 POSITION                                       TOTAL-FORCE (eV/Angst)
 -----------------------------------------------------------------------------------
      7.54530      1.72444      6.76896         0.007209      0.001338     -0.004112
      4.02153      6.94337      6.89852        -0.011494     -0.001887     -0.001422
      0.35458      5.22733      6.90161        -0.002390      0.007358      0.003168
      3.89510      3.47962      6.79645         0.015823     -0.008457     -0.003836
      0.70781      0.15661     12.04892         0.003239     -0.001652      0.000733
      7.18694      3.45642      1.61077        -0.002799      0.000050      0.001068
      4.26606      3.60081     11.90742         0.002403     -0.001242     -0.000175
      3.63041      0.01181      1.75899        -0.001117      0.000733      0.000745
      5.24664      1.74777      4.94730        -0.004214      0.001202      0.002239
      1.60135      3.49879      4.99767        -0.003396     -0.002588     -0.002199
      1.72085      6.96254      5.07977        -0.000343      0.001180      0.000241
      7.17358     -0.00801      1.53817        -0.001528     -0.000163      0.002063
      2.65658      5.20979      8.72903        -0.003394      0.003700      0.001404
      6.19569      3.45444      8.60851        -0.002913      0.003700     -0.000309
      5.26752      5.21238      4.96630        -0.002565     -0.002139      0.000064
      0.71913      3.61938     12.12920         0.001703     -0.000971      0.001370
      2.62752      1.74501      8.70991         0.000288      0.000905     -0.001138
      6.31750      6.91756      8.69276         0.003676     -0.000725     -0.001247
      4.31233      0.13464     12.14701         0.003318     -0.001110      0.001119
      3.58609      3.47902      1.51744        -0.001505      0.000768      0.000222
 -----------------------------------------------------------------------------------
    total drift:                               -0.001396      0.004095     -0.001774
```

At a misfit of +3.0% the points were:

```
point 1
DAV:  29    -0.855851045605E+03   -0.37040E-06   -0.32172E-06 34900   0.158E-02
   1 F= -.85585105E+03 E0= -.85585105E+03  d E =0.000000E+00  mag=     9.6448
  in kB     -25.07938   -32.53763   -17.66708    -0.03906    -0.05961     0.98674
  largest force 261.1 meV/Å
point 2
DAV:  21    -0.855944578393E+03   -0.26790E-07   -0.42342E-06 35350   0.139E-02
   1 F= -.85594458E+03 E0= -.85594458E+03  d E =0.000000E+00  mag=     9.4167
  in kB     -20.86383   -26.58872    -7.43464    -0.01310    -0.06666    -1.66585
  largest force 69.3 meV/Å
point 3
DAV:  18    -0.855968124005E+03   -0.72730E-06   -0.46037E-06 36432   0.151E-02
   1 F= -.85596812E+03 E0= -.85596812E+03  d E =0.000000E+00  mag=     9.2548
  in kB     -16.27608   -24.66575    -2.59355    -0.03931    -0.17194     0.80050
  largest force 80.1 meV/Å
point 4
DAV:  18    -0.855970857933E+03   -0.68425E-06   -0.27649E-06 36084   0.116E-02
   1 F= -.85597086E+03 E0= -.85597086E+03  d E =0.000000E+00  mag=     9.0458
  in kB     -15.33307   -22.25199    -2.09776    -0.06486    -0.12080     0.35450
  largest force 160.6 meV/Å
point 5
DAV:  18    -0.855962880192E+03   -0.71271E-06   -0.20155E-06 33600   0.133E-02
   1 F= -.85596288E+03 E0= -.85596288E+03  d E =0.000000E+00  mag=     8.9023
  in kB     -15.56052   -20.45240    -2.68030    -0.08359    -0.05396    -1.09255
  largest force 260.7 meV/Å
point 6
DAV:  17    -0.855976551054E+03   -0.90463E-06   -0.40824E-06 38520   0.169E-02
   1 F= -.85597655E+03 E0= -.85597655E+03  d E =0.000000E+00  mag=     9.0301
  in kB     -15.53172   -22.46545    -2.65960    -0.06915    -0.12897     0.22331
  largest force 48.8 meV/Å
point 7
DAV:  12    -0.855978534695E+03   -0.61511E-06   -0.90641E-07 30132   0.111E-02
   1 F= -.85597853E+03 E0= -.85597853E+03  d E =0.000000E+00  mag=     9.0280
  in kB     -15.59623   -22.61709    -2.96449    -0.07640    -0.11558     0.19860
  largest force 69.7 meV/Å
point 8
DAV:  12    -0.855981286462E+03   -0.70536E-06   -0.36298E-06 35520   0.178E-02
   1 F= -.85598129E+03 E0= -.85598129E+03  d E =0.000000E+00  mag=     9.0018
  in kB     -15.49659   -22.20549    -3.11275    -0.08103    -0.09439    -0.05355
  largest force 43.6 meV/Å
point 9
DAV:  17    -0.855982911003E+03   -0.81601E-06   -0.21370E-06 32712   0.116E-02
   1 F= -.85598291E+03 E0= -.85598291E+03  d E =0.000000E+00  mag=     8.9736
  in kB     -15.07296   -21.37877    -3.01962    -0.09108    -0.02228    -0.35739
  largest force 52.4 meV/Å
point 10
DAV:  20    -0.855981252216E+03   -0.68394E-06   -0.33381E-06 37248   0.122E-02
   1 F= -.85598125E+03 E0= -.85598125E+03  d E =0.000000E+00  mag=     8.9898
  in kB     -14.17435   -20.67502    -2.94727    -0.06720     0.06433     0.02388
  largest force 90.8 meV/Å
point 11
DAV:  27    -0.855982907873E+03   -0.79203E-06   -0.91677E-06 40416   0.169E-02
   1 F= -.85598291E+03 E0= -.85598291E+03  d E =0.000000E+00  mag=     8.9751
  in kB     -15.06741   -21.41157    -3.07297    -0.09290    -0.02014    -0.34587
  largest force 52.3 meV/Å
point 12
DAV:  17    -0.855975645173E+03   -0.81060E-06   -0.34731E-06 39780   0.132E-02
   1 F= -.85597565E+03 E0= -.85597565E+03  d E =0.000000E+00  mag=     9.0063
  in kB     -14.64768   -21.63510    -2.75192    -0.02136    -0.16726     0.19887
  largest force 151.5 meV/Å
point 13
DAV:  17    -0.855983985142E+03   -0.53903E-06   -0.30812E-06 38136   0.126E-02
   1 F= -.85598399E+03 E0= -.85598399E+03  d E =0.000000E+00  mag=     9.0134
  in kB     -14.77927   -21.79589    -2.95066    -0.07630    -0.05322     0.24254
  largest force 56.5 meV/Å
point 14
DAV:  14    -0.855983337952E+03   -0.71149E-06   -0.26225E-06 33936   0.115E-02
   1 F= -.85598334E+03 E0= -.85598334E+03  d E =0.000000E+00  mag=     9.0398
  in kB     -14.54052   -21.94748    -2.84923    -0.04406    -0.15125     0.51634
  largest force 74.2 meV/Å
point 15
DAV:  10    -0.855984606721E+03   -0.65612E-06   -0.32227E-06 35424   0.164E-02
   1 F= -.85598461E+03 E0= -.85598461E+03  d E =0.000000E+00  mag=     9.0122
  in kB     -14.70595   -21.61674    -2.87235    -0.06585    -0.07774     0.09047
  largest force 14.7 meV/Å
point 16
DAV:  30    -0.855984608038E+03   -0.18681E-06   -0.29609E-06 34308   0.116E-02
   1 F= -.85598461E+03 E0= -.85598461E+03  d E =0.000000E+00  mag=     9.0113
  in kB     -14.81925   -21.71407    -2.94746    -0.06549    -0.08314     0.10525
  largest force 9.7 meV/Å
```

The last point's cell, positions and forces are:

```
  volume of cell :      695.13
      direct lattice vectors                 reciprocal lattice vectors
     7.320808400 -0.037384800 -0.201751200     0.136455956 -0.000699614 -0.004986030
     0.036671500  7.031454800  0.016995200     0.000700835  0.142216654 -0.000922226
     0.493363900  0.085048600 13.490281400     0.002039857 -0.000189629  0.074054032

 POSITION                                       TOTAL-FORCE (eV/Angst)
 -----------------------------------------------------------------------------------
      7.54667      1.73836      6.52660        -0.008778      0.000036      0.004219
      3.98007      7.03721      6.69930        -0.005649      0.002958     -0.001792
      7.56599      5.26524      6.53822         0.005502     -0.001841      0.000217
      3.85130      3.52108      6.60866         0.001552      0.003171      0.002242
      0.69778      0.11965     11.77122         0.005046     -0.001735     -0.001877
      7.21557      3.50105      1.51560        -0.000651      0.000532      0.000858
      4.22209      3.61206     11.56155         0.003855     -0.000764     -0.000919
      3.68886      0.00642      1.76189        -0.002901     -0.000104      0.001022
      5.19091      1.76302      4.77616         0.001399      0.002424      0.000157
      1.50671      3.53844      4.88350        -0.002558     -0.000103      0.000858
      1.58424      7.05362      4.92771         0.002729     -0.002283      0.000606
      7.25001     -0.01505      1.47374        -0.004188      0.000916     -0.002631
      2.60218      5.28727      8.50720        -0.002626      0.001266     -0.001329
      6.21612      3.50268      8.35431        -0.002489     -0.002169     -0.000945
      5.21112      5.27391      4.78661        -0.002038     -0.001335     -0.001048
      0.66278      3.63340     11.88751         0.004858     -0.001614      0.000922
      2.57712      1.76187      8.49905         0.000471      0.001182     -0.001766
      6.31700      7.01755      8.42080         0.002910      0.000970      0.000546
      4.34625      0.09580     11.90199         0.005852     -0.000992      0.001350
      3.58326      3.52447      1.43120        -0.002294     -0.000515     -0.000689
 -----------------------------------------------------------------------------------
    total drift:                               -0.005319      0.006463      0.000795
```

The stress that the unstrained cell keeps does work on any strain, which would favour one sign. So the strain energy is the energy less V₀ σ₀:ε, where ε is the whole strain of the relaxed cell. Together, the points are:

| misfit (%) | energy (meV/atom) | strain energy (meV/atom) | mean tension in the plane (GPa) | strain along the normal (%) | space group | cell's moment (μB) | largest atom's moment (μB) |
| --- | --- | --- | --- | --- | --- | --- | --- |
| 0.0 | 0.00 | 0.00 | 0.000 | 0.00 | P1 | 9.69 | 2.49 |
| 1.5 | 3.19 | 3.16 | 0.961 | -1.52 | P1 | 9.48 | 2.48 |
| 3.0 | 11.24 | 11.16 | 1.530 | -3.42 | P1 | 9.01 | 2.47 |

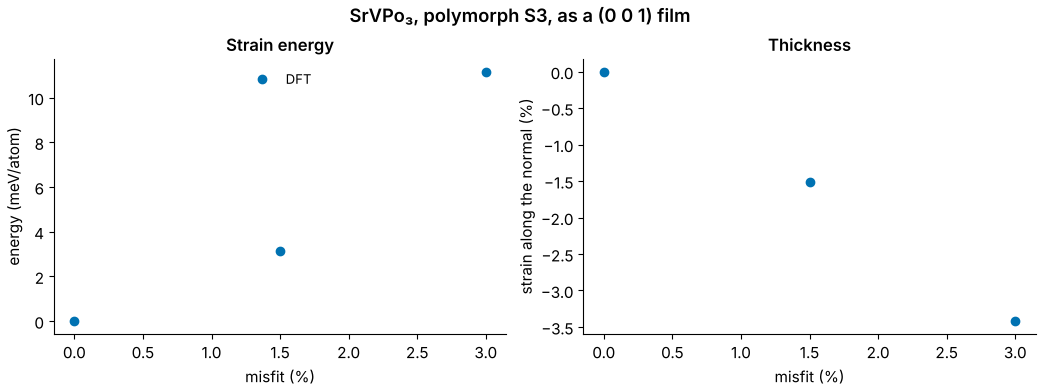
The strain energy of polymorph S3 when its (0 0 1) plane is stretched equally in all directions (left), and its strain along the normal (right).

This structure's mechanical stability is undecided, so a strain that broke its symmetry might meet no resistance.

### How far to trust it

These runs follow this polymorph alone, in its own cell and symmetry, so they would miss most transitions.

## Ideal strength of SrVPo3, polymorph S3

The ideal strength is the highest stress that a perfect crystal bears before it gives way. A real one fails at its flaws far sooner, but the ideal strength sets the limit, and shows which bonds go first and whether shear or tension is the easier way to fail.

The runs' final points are from VASP's builds patched-r8, patched-r9 and patched-r10.

The settings and the unstrained structure are those of the elastic constants: VASP with plane waves up to 600 eV and r²SCAN+rVV10 with a Hubbard U of 2.2 eV on V's d shell (fitted to HSE06's moment in polymorph S1), in a cell of 20 atoms with a 6×6×3 k-mesh. In this calculation the cell at rest has no gap, so every cell's levels are filled by linear tetrahedra, whether or not its distortion opens one. There is no spin–orbit coupling. The spins are parallel, since no other order had been established for this structure in a cell of this size. A load is applied in steps, each to the last one's relaxed cell. One strain is imposed, and the other five and the atoms relax until those stresses match the unstrained cell's, to forces under 10 meV/Å, or 20 after eight points. A relaxation starts from a guess in the open learned potential PET-MAD, where that stays near the start. That guess could break a bond too soon, so where the stress falls by over 3% straight after its highest, the step is done again without it. A load ends once its stress has fallen by about 2% from its highest, or after twelve steps or 1,200 core-hours, or at a step that doesn't settle. So only the first peak is found, which may be a slip or a change of structure rather than a fracture. The first pull is across the most widely spaced planes. The shear slides the most widely spaced planes along their shortest repeat, in one sense only. The cell keeps whatever symmetry the load leaves it, so a weaker way of failing that breaks that symmetry, or needs a larger cell, would be missed. The numbers of k-points and of points in the Fourier grids stay as they were, so along a stretch the k-mesh gets finer and the grids coarser.

For each point the listings have VASP's last cycle, its energy in eV and its stress, and then the largest force. The stress is in kbar, in the order xx, yy, zz, xy, yz, zx, and is positive in compression. In the tables it is multiplied by −0.1 and resolved on the load. It is the true stress, and the strain is the engineering one. Normal stresses first have the finite basis's offset taken off, which is 0.300 GPa, with tension positive, times the unstrained volume over the cell's own. The unstrained cell keeps a stress of -0.005 0.014 -0.001 -0.003 -0.001 0.000 GPa, with tension positive and in the order xx, yy, zz, yz, xz, xy. Indices are the conventional cell's, and Cartesian directions refer to the Cartesian frame of the conventional cell's vectors. The unstrained cell's last point was:

```
DAV:  14    -0.856209335008E+03   -0.61555E-08   -0.23945E-08 24048   0.213E-03
   1 F= -.85620934E+03 E0= -.85620934E+03  d E =0.000000E+00  mag=     9.6900
  in kB      -2.94291    -3.13376    -2.98803     0.00062     0.03376     0.00986
```

The last point's cell, and its atoms' positions in Å and forces in eV/Å, follow. The atoms are in the order 4 V, 4 Sr and 12 Po.

(This output is printed above, under “Elastic constants of SrVPo3, polymorph S3”.)

### The pull across (0 0 1)

In Cartesian axes the pull is along (0.01, -0.01, 1.00). Each step adds a strain of 3% to the last cell.

Step 1:

```
point 1
DAV:  33    -0.856088757209E+03   -0.64863E-06   -0.49075E-06 39552   0.134E-02
   1 F= -.85608876E+03 E0= -.85608876E+03  d E =0.000000E+00  mag=     9.9114
  in kB     -10.58245   -10.51110   -21.31744     0.00498     0.07824     0.90806
  largest force 260.6 meV/Å
point 2
DAV:  19    -0.856149341878E+03   -0.72744E-06   -0.25084E-06 36780   0.112E-02
   1 F= -.85614934E+03 E0= -.85614934E+03  d E =0.000000E+00  mag=     9.7276
  in kB       0.79369    -6.13942    -7.37259    -0.06090     0.06567    -0.70828
  largest force 145.5 meV/Å
point 3
DAV:  30    -0.856149342900E+03   -0.72701E-06   -0.18365E-06 33084   0.105E-02
   1 F= -.85614934E+03 E0= -.85614934E+03  d E =0.000000E+00  mag=     9.7278
  in kB       0.81808    -6.13099    -7.37173    -0.06204     0.06536    -0.70879
  largest force 145.5 meV/Å
point 4
DAV:  19    -0.856101366773E+03   -0.25053E-06   -0.88701E-07 31008   0.107E-02
   1 F= -.85610137E+03 E0= -.85610137E+03  d E =0.000000E+00  mag=     9.7660
  in kB      -3.29528    -1.22850    -9.53758    -0.02418     0.06171    -0.01455
  largest force 647.3 meV/Å
point 5
DAV:  17    -0.856164984748E+03   -0.66865E-06   -0.34118E-06 39504   0.147E-02
   1 F= -.85616498E+03 E0= -.85616498E+03  d E =0.000000E+00  mag=     9.7886
  in kB      -1.44027    -4.69603    -8.88410    -0.03401     0.05719    -0.54625
  largest force 76.0 meV/Å
point 6
DAV:  15    -0.856169845927E+03   -0.62166E-06   -0.59788E-06 35688   0.174E-02
   1 F= -.85616985E+03 E0= -.85616985E+03  d E =0.000000E+00  mag=     9.8270
  in kB      -2.95375    -3.50503    -8.92231    -0.02507     0.06022     0.06021
  largest force 75.7 meV/Å
point 7
DAV:  17    -0.856134885858E+03   -0.88647E-06   -0.30098E-06 34992   0.140E-02
   1 F= -.85613489E+03 E0= -.85613489E+03  d E =0.000000E+00  mag=     9.8391
  in kB      -3.96078    -1.58608    -8.44201     0.02149     0.05226     0.49417
  largest force 453.3 meV/Å
point 8
DAV:  31    -0.856169846808E+03   -0.39947E-06   -0.11379E-06 30492   0.100E-02
   1 F= -.85616985E+03 E0= -.85616985E+03  d E =0.000000E+00  mag=     9.8271
  in kB      -2.96787    -3.51971    -8.96510    -0.02414     0.06030     0.06435
  largest force 75.6 meV/Å
point 9
DAV:  19    -0.856061587532E+03   -0.33972E-06   -0.77271E-07 29616   0.115E-02
   1 F= -.85606159E+03 E0= -.85606159E+03  d E =0.000000E+00  mag=     9.7670
  in kB      -1.88733    -3.54318    -7.38151    -0.00628     0.04541     0.61799
  largest force 775.5 meV/Å
point 10
DAV:  18    -0.856163750877E+03   -0.34201E-06   -0.10222E-06 31356   0.114E-02
   1 F= -.85616375E+03 E0= -.85616375E+03  d E =0.000000E+00  mag=     9.8225
  in kB      -3.04453    -2.69366    -8.81413    -0.02445     0.04719    -0.15871
  largest force 219.0 meV/Å
point 11
DAV:  11    -0.856170796987E+03   -0.95643E-06   -0.14309E-06 33624   0.189E-02
   1 F= -.85617080E+03 E0= -.85617080E+03  d E =0.000000E+00  mag=     9.8281
  in kB      -2.84776    -3.07643    -8.73628    -0.02776     0.06948    -0.12967
  largest force 38.2 meV/Å
point 12
DAV:  10    -0.856170809806E+03   -0.73613E-06   -0.32113E-06 35292   0.155E-02
   1 F= -.85617081E+03 E0= -.85617081E+03  d E =0.000000E+00  mag=     9.8308
  in kB      -2.88560    -2.96890    -8.61208    -0.01384     0.05220    -0.05028
  largest force 51.4 meV/Å
point 13
DAV:  10    -0.856170963230E+03   -0.91309E-06   -0.28715E-06 37224   0.158E-02
   1 F= -.85617096E+03 E0= -.85617096E+03  d E =0.000000E+00  mag=     9.8290
  in kB      -2.88295    -3.09629    -8.73524    -0.02932     0.06230    -0.08060
  largest force 12.1 meV/Å
point 14
DAV:   8    -0.856170979097E+03    0.50741E-06   -0.24310E-06 36552   0.221E-02
   1 F= -.85617098E+03 E0= -.85617098E+03  d E =0.000000E+00  mag=     9.8291
  in kB      -2.91032    -3.13721    -8.69407    -0.00342     0.06210     0.00196
  largest force 17.1 meV/Å
```

The last point's cell, positions and forces are:

```
  volume of cell :      691.20
      direct lattice vectors                 reciprocal lattice vectors
     7.049114021 -0.038652113 -0.078601763     0.141780379 -0.000662425 -0.006976153
     0.033826563  6.809597749  0.040867156     0.000790945  0.146855320 -0.001282494
     0.708710838  0.121868705 14.391967752     0.000772088 -0.000420625  0.069448743

 POSITION                                       TOTAL-FORCE (eV/Angst)
 -----------------------------------------------------------------------------------
      7.40584      1.69631      7.12438         0.014841     -0.006340     -0.005731
      3.95976      6.82265      7.24192        -0.000003      0.004430      0.001108
      0.38235      5.13942      7.22809        -0.005498     -0.003445     -0.000038
      3.84620      3.41881      7.13194         0.005864      0.005360     -0.010444
      0.69185      0.17191     12.71145        -0.000205      0.000261     -0.000433
      7.08785      3.39994      1.62047         0.000119      0.000217      0.000057
      4.24084      3.55993     12.62985        -0.000256     -0.000099     -0.000110
      3.53863      0.01451      1.70444         0.000205      0.000132     -0.000005
      5.16296      1.71614      5.24103        -0.005308      0.005253      0.000825
      1.59129      3.44272      5.26163        -0.000973     -0.000847      0.001756
      1.72876      6.84614      5.35642        -0.001960      0.003737      0.002010
      7.03926     -0.00489      1.63012         0.000089     -0.000443     -0.000287
      2.63091      5.11200      9.11295         0.000181      0.004871      0.002262
      6.07781      3.39243      9.01608        -0.001160      0.003766      0.004643
      5.18374      5.13085      5.26460        -0.001069     -0.007915      0.001317
      0.73937      3.57687     12.70351         0.000009     -0.000127     -0.000003
      2.60193      1.71715      9.08581        -0.004987     -0.007971      0.001492
      6.21519      6.79629      9.11102         0.000116     -0.001458      0.001871
      4.22128      0.15368     12.70162        -0.000719      0.000064     -0.000855
      3.55849      3.42043      1.63167         0.000711      0.000555      0.000565
 -----------------------------------------------------------------------------------
    total drift:                                0.001945     -0.002042      0.001616
```

Step 2:

```
point 1
DAV:  35    -0.855983389737E+03   -0.74184E-06   -0.27805E-06 38360   0.139E-02
   1 F= -.85598339E+03 E0= -.85598339E+03  d E =0.000000E+00  mag=    10.0375
  in kB      -9.99113   -10.00477   -25.52992    -0.02175     0.08288     0.78838
  largest force 274.1 meV/Å
point 2
DAV:  19    -0.855969062936E+03   -0.95890E-06   -0.66297E-06 41720   0.189E-02
   1 F= -.85596906E+03 E0= -.85596906E+03  d E =0.000000E+00  mag=     9.7283
  in kB       2.29183    -8.29840    -7.01712    -0.11703     0.12329    -0.72298
  largest force 616.6 meV/Å
point 3
DAV:  19    -0.856050841797E+03   -0.86104E-06   -0.28643E-06 36330   0.147E-02
   1 F= -.85605084E+03 E0= -.85605084E+03  d E =0.000000E+00  mag=     9.9579
  in kB      -4.65841    -3.42468   -17.35853    -0.02878     0.10397    -0.31795
  largest force 175.4 meV/Å
point 4
DAV:  13    -0.856061902425E+03   -0.46923E-06   -0.38877E-06 35490   0.178E-02
   1 F= -.85606190E+03 E0= -.85606190E+03  d E =0.000000E+00  mag=     9.9626
  in kB      -2.22384    -0.17098   -12.40368     0.03007     0.07468    -0.20486
  largest force 198.0 meV/Å
point 5
DAV:  20    -0.856051455079E+03    0.42965E-07   -0.40415E-06 36750   0.175E-02
   1 F= -.85605146E+03 E0= -.85605146E+03  d E =0.000000E+00  mag=     9.8827
  in kB      -2.01834    -6.74655    -7.70895    -0.12058     0.00147     0.29882
  largest force 124.1 meV/Å
point 6
DAV:  17    -0.856070578146E+03   -0.76692E-06   -0.55431E-06 36780   0.150E-02
   1 F= -.85607058E+03 E0= -.85607058E+03  d E =0.000000E+00  mag=     9.9458
  in kB      -3.27370    -3.33378   -12.57213    -0.00772     0.06486    -0.08139
  largest force 142.4 meV/Å
point 7
DAV:  13    -0.856069425602E+03   -0.59813E-06   -0.13774E-06 31390   0.111E-02
   1 F= -.85606943E+03 E0= -.85606943E+03  d E =0.000000E+00  mag=     9.9410
  in kB      -3.49772    -3.94148   -12.65914    -0.01844     0.08218    -0.05723
  largest force 130.2 meV/Å
point 8
DAV:  11    -0.856073752689E+03   -0.45232E-06   -0.25939E-06 35690   0.199E-02
   1 F= -.85607375E+03 E0= -.85607375E+03  d E =0.000000E+00  mag=     9.9476
  in kB      -3.03189    -3.03641   -12.27390    -0.01269     0.06610    -0.13826
  largest force 55.2 meV/Å
point 9
DAV:  11    -0.856074759282E+03   -0.41971E-06   -0.18748E-06 32900   0.153E-02
   1 F= -.85607476E+03 E0= -.85607476E+03  d E =0.000000E+00  mag=     9.9460
  in kB      -2.86957    -3.23112   -11.94127     0.00605     0.08061    -0.08216
  largest force 36.3 meV/Å
point 10
DAV:  11    -0.856074767219E+03   -0.93773E-07   -0.22407E-06 33780   0.173E-02
   1 F= -.85607477E+03 E0= -.85607477E+03  d E =0.000000E+00  mag=     9.9485
  in kB      -2.79017    -2.95904   -11.67283    -0.01264     0.07645    -0.09906
  largest force 45.0 meV/Å
point 11
DAV:  11    -0.856075059989E+03   -0.68062E-06   -0.10052E-06 28960   0.126E-02
   1 F= -.85607506E+03 E0= -.85607506E+03  d E =0.000000E+00  mag=     9.9472
  in kB      -2.80122    -3.03765   -11.81640    -0.00517     0.07483    -0.14767
  largest force 8.9 meV/Å
```

The last point's cell, positions and forces are:

```
  volume of cell :      705.70
      direct lattice vectors                 reciprocal lattice vectors
     7.002442923 -0.039733289 -0.084369818     0.142722902 -0.000643211 -0.006702265
     0.032413787  6.794943570  0.038137495     0.000821096  0.147170853 -0.001160385
     0.696617104  0.112990355 14.823426839     0.000810217 -0.000382300  0.067425623

 POSITION                                       TOTAL-FORCE (eV/Angst)
 -----------------------------------------------------------------------------------
      7.35435      1.68390      7.33316        -0.000473      0.002439      0.001210
      3.92030      6.80506      7.44709        -0.000894     -0.008497      0.002439
      0.37372      5.12065      7.44306        -0.000207      0.007274     -0.001411
      3.82531      3.40817      7.34791         0.001672     -0.003977     -0.001235
      0.66490      0.16410     13.16964        -0.002491      0.000176     -0.000129
      7.05592      3.39216      1.58678         0.002166      0.000297     -0.000109
      4.20413      3.54454     13.12127        -0.001598      0.000535      0.001814
      3.51631      0.01531      1.63502         0.001843      0.000747     -0.001521
      5.11629      1.70605      5.43794        -0.000306      0.000629     -0.001691
      1.57375      3.42995      5.46006        -0.001311     -0.001679     -0.002196
      1.69609      6.82566      5.54519        -0.001636     -0.001642      0.001348
      7.00380     -0.00605      1.66658         0.000802      0.000251      0.000013
      2.61543      5.09488      9.33945         0.001293      0.000992     -0.000012
      6.04900      3.37887      9.25075         0.000535     -0.000984     -0.000609
      5.13753      5.11458      5.46000        -0.001439      0.001832      0.001718
      0.71611      3.56240     13.09077        -0.000878      0.000004     -0.000150
      2.58809      1.70859      9.31363         0.000459      0.002118      0.000601
      6.17116      6.77646      9.33564         0.002600     -0.001203     -0.000545
      4.17064      0.14647     13.05871        -0.000673      0.000203     -0.000160
      3.55041      3.41273      1.69697         0.000536      0.000486      0.000628
 -----------------------------------------------------------------------------------
    total drift:                                0.000124     -0.001466     -0.000418
```

The table follows the longest of each kind of bond that the unstrained crystal has, which are the contacts within 1.2 times an atom's nearest distance and under 1 Å longer than the sum of the covalent radii, or else under 1.1 times that sum, counting only a cation's distances to anions. Together, the steps are:

| strain (%) | stress (GPa) | energy (meV/atom) | volume (Å³/atom) | space group | cell's moment (μB) | largest atom's moment (μB) | longest Sr–Po (Å) | longest V–Po (Å) |
| --- | --- | --- | --- | --- | --- | --- | --- | --- |
| 0.00 | -0.001 | 0.00 | 33.921 | P1 | 9.69 | 2.49 | 4.036 | 2.931 |
| 3.00 | 0.575 | 1.92 | 34.560 | P1 | 9.83 | 2.49 | 4.225 | 2.934 |
| 6.09 | 0.894 | 6.71 | 35.285 | P1 | 9.95 | 2.49 | 4.443 | 2.938 |

In the relaxed steps the other five stresses stay within 0.007 GPa of the unstrained cell's. The first step's rise in stress over its strain is 19.2 GPa. The work of a step is the mean of stress times volume at its two ends, times its logarithmic strain, summed over the components. Up to step 2 that comes to 6.6 meV per atom, against a rise in energy of 6.7.

The stress was at its highest in the last relaxed step, and the steps ended there, so that stress, 0.89 GPa at a strain of 6.1%, is only a lower bound on this path's strength.

### The pull along [0 1 0]

In Cartesian axes the pull is along (1.00, -0.01, -0.01). Each step adds a strain of 3% to the last cell.

Step 1:

```
point 1
DAV:  31    -0.856100134990E+03   -0.72752E-07   -0.26649E-06 34236   0.106E-02
   1 F= -.85610013E+03 E0= -.85610013E+03  d E =0.000000E+00  mag=     9.8067
  in kB     -19.42292    -9.72339   -10.92366     0.06411     0.05885    -1.98608
  largest force 132.7 meV/Å
point 2
DAV:  21    -0.856138382340E+03    0.80397E-06   -0.97503E-07 29688   0.139E-02
   1 F= -.85613838E+03 E0= -.85613838E+03  d E =0.000000E+00  mag=     9.8732
  in kB     -12.89505    -1.82228    -4.57276     0.06613     0.03999     1.05149
  largest force 102.4 meV/Å
point 3
DAV:  16    -0.856142796507E+03   -0.98730E-06   -0.29069E-06 32868   0.125E-02
   1 F= -.85614280E+03 E0= -.85614280E+03  d E =0.000000E+00  mag=     9.7748
  in kB     -11.77720    -3.44268    -0.99132     0.00806     0.03899    -0.46467
  largest force 80.2 meV/Å
point 4
DAV:  14    -0.856139354964E+03   -0.61168E-06   -0.12557E-06 31020   0.142E-02
   1 F= -.85613935E+03 E0= -.85613935E+03  d E =0.000000E+00  mag=     9.7514
  in kB     -12.32649    -3.34114    -2.62354     0.02937     0.00770    -0.13594
  largest force 165.2 meV/Å
point 5
DAV:  11    -0.856145586205E+03   -0.67359E-06   -0.51472E-06 42480   0.290E-02
   1 F= -.85614559E+03 E0= -.85614559E+03  d E =0.000000E+00  mag=     9.7844
  in kB     -12.34651    -3.85804    -2.38673     0.02301     0.01092    -0.05996
  largest force 32.2 meV/Å
point 6
DAV:  11    -0.856146245278E+03    0.73423E-06   -0.86686E-07 29712   0.122E-02
   1 F= -.85614625E+03 E0= -.85614625E+03  d E =0.000000E+00  mag=     9.8011
  in kB     -12.27439    -2.59196    -2.89172     0.04719     0.02560     0.07683
  largest force 30.1 meV/Å
point 7
DAV:  10    -0.856145513287E+03   -0.60271E-06   -0.44375E-06 40224   0.216E-02
   1 F= -.85614551E+03 E0= -.85614551E+03  d E =0.000000E+00  mag=     9.7991
  in kB     -12.11402    -2.24881    -2.99873     0.05763     0.04839     0.21605
  largest force 65.7 meV/Å
point 8
DAV:  11    -0.856146525043E+03   -0.13944E-06   -0.70524E-07 30084   0.145E-02
   1 F= -.85614653E+03 E0= -.85614653E+03  d E =0.000000E+00  mag=     9.7982
  in kB     -12.28287    -2.99132    -2.88793     0.04763     0.01305     0.13566
  largest force 8.8 meV/Å
point 9
DAV:  10    -0.856146527559E+03    0.94633E-06   -0.15297E-06 29520   0.203E-02
   1 F= -.85614653E+03 E0= -.85614653E+03  d E =0.000000E+00  mag=     9.7962
  in kB     -12.26351    -3.13803    -2.93761     0.05064     0.05128     0.15825
  largest force 15.5 meV/Å
```

The last point's cell, positions and forces are:

```
  volume of cell :      684.98
      direct lattice vectors                 reciprocal lattice vectors
     7.321336259 -0.038106261 -0.144713632     0.136465045 -0.000675970 -0.005996376
     0.035274817  6.795381883  0.036739286     0.000740459  0.147161893 -0.001289718
     0.605053948  0.117516951 13.756522306     0.001433585 -0.000400133  0.072633156

 POSITION                                       TOTAL-FORCE (eV/Angst)
 -----------------------------------------------------------------------------------
      7.62779      1.68846      6.73624         0.004813      0.009918     -0.000949
      4.04918      6.81183      6.89070         0.003500     -0.014832     -0.002677
      0.33031      5.12636      6.90465         0.003551      0.003584     -0.001544
      3.92320      3.41258      6.77637         0.004902     -0.001148      0.000840
      0.66876      0.16589     12.05009        -0.002125      0.000248     -0.001818
      7.28152      3.39338      1.57762         0.002037     -0.000778      0.000919
      4.24991      3.54089     11.87741        -0.001751      0.000797     -0.000465
      3.70527      0.01691      1.75773         0.001760     -0.000833      0.000359
      5.31614      1.71422      4.92465        -0.000340      0.001575     -0.003013
      1.61442      3.43316      4.98582        -0.007191     -0.000651     -0.001010
      1.74408      6.82963      5.07813        -0.001319     -0.001045     -0.000829
      7.27486     -0.00470      1.50885        -0.000090      0.000529     -0.000619
      2.64391      5.10619      8.72274         0.002655      0.001377      0.000366
      6.22906      3.38546      8.58138        -0.000155     -0.001369      0.000065
      5.33818      5.11505      4.94644        -0.005420      0.003426      0.000652
      0.67382      3.56230     12.12615        -0.000156     -0.000088     -0.000211
      2.61575      1.71137      8.70133        -0.004454      0.002144      0.004844
      6.36250      6.78195      8.67600        -0.000976     -0.002388      0.005760
      4.32677      0.14141     12.13476         0.001514      0.000070     -0.001217
      3.62857      3.41783      1.49769        -0.000754     -0.000536      0.000547
 -----------------------------------------------------------------------------------
    total drift:                                0.000301     -0.002147      0.003880
```

The table follows the longest of each kind of bond that the unstrained crystal has, which are the contacts within 1.2 times an atom's nearest distance and under 1 Å longer than the sum of the covalent radii, or else under 1.1 times that sum, counting only a cation's distances to anions. Together, the steps are:

| strain (%) | stress (GPa) | energy (meV/atom) | volume (Å³/atom) | space group | cell's moment (μB) | largest atom's moment (μB) | longest Sr–Po (Å) | longest V–Po (Å) |
| --- | --- | --- | --- | --- | --- | --- | --- | --- |
| 0.00 | -0.005 | 0.00 | 33.921 | P1 | 9.69 | 2.49 | 4.036 | 2.931 |
| 3.00 | 0.930 | 3.14 | 34.249 | P1 | 9.80 | 2.52 | 3.920 | 2.943 |

In the relaxed steps the other five stresses stay within 0.005 GPa of the unstrained cell's. The first step's rise in stress over its strain is 31.2 GPa. The work of a step is the mean of stress times volume at its two ends, times its logarithmic strain, summed over the components. Up to step 1 that comes to 2.9 meV per atom, against a rise in energy of 3.1.

The stress was at its highest in the last relaxed step, and the next step did not finish, so that stress, 0.93 GPa at a strain of 3.0%, is only a lower bound on this path's strength.

### The shear on (0 0 −1) along [1 0 0]

In Cartesian axes the plane's normal is (0.01, -0.01, 1.00), and the side that it faces slides along (0.01, 1.00, 0.01). Each step adds a strain of 4% to the last cell.

Step 1:

```
point 1
DAV:  31    -0.856143046968E+03   -0.57073E-06   -0.14832E-06 32652   0.918E-03
   1 F= -.85614305E+03 E0= -.85614305E+03  d E =0.000000E+00  mag=     9.6715
  in kB      -2.66827    -2.88754    -2.51785     3.15233    -7.90542    -0.46367
  largest force 220.1 meV/Å
point 2
DAV:  18    -0.856196637780E+03   -0.57690E-06   -0.15124E-06 31884   0.103E-02
   1 F= -.85619664E+03 E0= -.85619664E+03  d E =0.000000E+00  mag=     9.6167
  in kB      -2.04411    -3.35149    -1.37028    -2.53866     1.18485    -0.88652
  largest force 145.8 meV/Å
point 3
DAV:  18    -0.856117868647E+03   -0.84221E-06   -0.25416E-06 35700   0.135E-02
   1 F= -.85611787E+03 E0= -.85611787E+03  d E =0.000000E+00  mag=     9.6164
  in kB      -3.88203    -1.03073    -2.84049    -1.43514     1.05978     0.70149
  largest force 760.5 meV/Å
point 4
DAV:  17    -0.856207462238E+03   -0.90493E-06   -0.28919E-06 35940   0.114E-02
   1 F= -.85620746E+03 E0= -.85620746E+03  d E =0.000000E+00  mag=     9.6891
  in kB      -3.09037    -3.43747    -3.52271    -0.37125    -0.37646     0.30851
  largest force 91.6 meV/Å
point 5
DAV:  13    -0.856205406897E+03   -0.89082E-06   -0.15778E-06 31584   0.146E-02
   1 F= -.85620541E+03 E0= -.85620541E+03  d E =0.000000E+00  mag=     9.6750
  in kB      -3.09947    -3.68794    -3.44219     0.53547    -0.51484     0.08859
  largest force 123.5 meV/Å
point 6
DAV:  11    -0.856208847444E+03    0.22396E-06   -0.34781E-06 34380   0.243E-02
   1 F= -.85620885E+03 E0= -.85620885E+03  d E =0.000000E+00  mag=     9.6823
  in kB      -3.15697    -3.29758    -3.31540    -0.30009    -0.34254     0.08381
  largest force 27.5 meV/Å
point 7
DAV:  11    -0.856209274632E+03    0.76412E-06   -0.12062E-06 31284   0.141E-02
   1 F= -.85620927E+03 E0= -.85620927E+03  d E =0.000000E+00  mag=     9.6704
  in kB      -2.69062    -2.83154    -2.64405    -0.05619    -0.08970    -0.12409
  largest force 41.2 meV/Å
point 8
DAV:  10    -0.856209492436E+03    0.20128E-06   -0.25658E-06 33900   0.213E-02
   1 F= -.85620949E+03 E0= -.85620949E+03  d E =0.000000E+00  mag=     9.6738
  in kB      -2.58581    -2.89517    -2.62920     0.19770     0.06202     0.01773
  largest force 43.8 meV/Å
point 9
DAV:  29    -0.856209494209E+03   -0.99386E-06   -0.23749E-06 33444   0.108E-02
   1 F= -.85620949E+03 E0= -.85620949E+03  d E =0.000000E+00  mag=     9.6739
  in kB      -2.72593    -3.03663    -2.78773     0.16379     0.05625     0.00464
  largest force 36.4 meV/Å
point 10
DAV:  13    -0.856203105470E+03   -0.91877E-06   -0.17522E-06 32904   0.128E-02
   1 F= -.85620311E+03 E0= -.85620311E+03  d E =0.000000E+00  mag=     9.6804
  in kB      -2.91630    -3.20077    -2.94660     0.01050     0.06633     0.04150
  largest force 181.3 meV/Å
point 11
DAV:  11    -0.856209328806E+03   -0.43315E-06   -0.10086E-06 32040   0.183E-02
   1 F= -.85620933E+03 E0= -.85620933E+03  d E =0.000000E+00  mag=     9.6754
  in kB      -3.07377    -3.06477    -3.04223     0.01722     0.01591     0.00639
  largest force 62.9 meV/Å
point 12
DAV:  11    -0.856209730401E+03    0.50017E-06   -0.10583E-06 29880   0.147E-02
   1 F= -.85620973E+03 E0= -.85620973E+03  d E =0.000000E+00  mag=     9.6750
  in kB      -2.85642    -3.18014    -2.91181     0.15654     0.04793     0.01040
  largest force 22.3 meV/Å
point 13
DAV:   8    -0.856209826575E+03    0.77397E-06   -0.19038E-06 34500   0.224E-02
   1 F= -.85620983E+03 E0= -.85620983E+03  d E =0.000000E+00  mag=     9.6766
  in kB      -2.92620    -3.10752    -2.99275     0.00205     0.02630     0.01988
  largest force 14.6 meV/Å
```

The last point's cell, positions and forces are:

```
  volume of cell :      678.25
      direct lattice vectors                 reciprocal lattice vectors
     7.107624144 -0.037070748 -0.066641584     0.140621067 -0.000694593 -0.007391228
     0.035818056  6.827482784  0.039837932     0.000696750  0.146505134 -0.007184982
     0.737827109  0.681781156 13.973385656     0.000668661 -0.000420997  0.071549852

 POSITION                                       TOTAL-FORCE (eV/Angst)
 -----------------------------------------------------------------------------------
      7.48054      1.97556      6.92530        -0.013923     -0.004435      0.000729
      4.01273      7.11784      7.03362        -0.008944      0.007157     -0.002393
      0.39633      5.42612      7.01799         0.010536     -0.002984      0.000486
      3.88634      3.70205      6.93156         0.007889      0.002995      0.001628
      0.75488      0.73487     12.26114         0.000310      0.001019      0.000422
      7.11158      3.42526      1.66014        -0.000420     -0.000753     -0.000523
      4.30310      4.12812     12.17463         0.000165      0.001315      0.000348
      3.60350      6.86024      1.79782        -0.000202     -0.000608     -0.000895
      5.23370      1.99920      5.05902         0.004606     -0.004372      0.003246
      1.63031      3.72872      5.08152        -0.001576      0.003884      0.001505
      1.73116      0.31295      5.13355         0.001743     -0.003512      0.001308
      7.12062      6.84077      1.62722         0.000082      0.000871     -0.000230
      2.66175      5.41005      8.88785        -0.003455     -0.002023     -0.003083
      6.12931      3.67408      8.79286        -0.001417     -0.001818     -0.001041
      5.24537      5.41144      5.07972        -0.003509     -0.001585     -0.001537
      0.78098      4.14626     12.34061         0.000098     -0.000748     -0.000162
      2.61662      1.99462      8.85835         0.004908      0.000080      0.000366
      6.26632      7.08481      8.88457         0.003091      0.005656     -0.001592
      4.31132      0.71255     12.34832         0.000304     -0.000395      0.000785
      3.55884      3.44960      1.57746        -0.000286      0.000259      0.000632
 -----------------------------------------------------------------------------------
    total drift:                                0.001886      0.004278     -0.000295
```

Step 2:

```
point 1
DAV:  31    -0.856143065214E+03   -0.36661E-06   -0.11096E-06 31428   0.103E-02
   1 F= -.85614307E+03 E0= -.85614307E+03  d E =0.000000E+00  mag=     9.6499
  in kB      -2.61897    -2.82187    -2.50144     3.18009    -7.97582    -0.45094
  largest force 221.8 meV/Å
point 2
DAV:  18    -0.856191273236E+03   -0.61615E-06   -0.26351E-06 36780   0.128E-02
   1 F= -.85619127E+03 E0= -.85619127E+03  d E =0.000000E+00  mag=     9.5951
  in kB      -2.46052    -3.03884    -1.10276    -2.53463     1.06875    -0.85897
  largest force 241.3 meV/Å
point 3
DAV:  18    -0.856132475666E+03   -0.75116E-06   -0.14311E-06 31716   0.122E-02
   1 F= -.85613248E+03 E0= -.85613248E+03  d E =0.000000E+00  mag=     9.5740
  in kB      -2.81293    -2.09533    -2.47742    -2.32465     1.87598     0.28740
  largest force 678.5 meV/Å
point 4
DAV:  17    -0.856206916044E+03   -0.90215E-06   -0.36929E-06 36792   0.144E-02
   1 F= -.85620692E+03 E0= -.85620692E+03  d E =0.000000E+00  mag=     9.6518
  in kB      -3.23651    -3.57422    -3.22265    -0.32217    -0.61106     0.23773
  largest force 81.8 meV/Å
point 5
DAV:  15    -0.856201164358E+03   -0.98359E-06   -0.55011E-06 37416   0.207E-02
   1 F= -.85620116E+03 E0= -.85620116E+03  d E =0.000000E+00  mag=     9.6422
  in kB      -2.36150    -3.71422    -3.94186     0.29572    -0.36104    -0.15899
  largest force 162.9 meV/Å
point 6
DAV:  17    -0.856208708433E+03   -0.41131E-06   -0.35136E-06 34080   0.112E-02
   1 F= -.85620871E+03 E0= -.85620871E+03  d E =0.000000E+00  mag=     9.6422
  in kB      -3.19772    -3.06770    -2.77488    -0.04107    -0.17789    -0.23681
  largest force 64.9 meV/Å
point 7
DAV:  13    -0.856208742596E+03   -0.87038E-06   -0.13140E-06 30612   0.137E-02
   1 F= -.85620874E+03 E0= -.85620874E+03  d E =0.000000E+00  mag=     9.6484
  in kB      -2.66796    -2.71365    -3.00495     0.02982     0.15369    -0.22272
  largest force 77.5 meV/Å
point 8
DAV:  11    -0.856209089345E+03   -0.45685E-06   -0.49514E-06 42828   0.247E-02
   1 F= -.85620909E+03 E0= -.85620909E+03  d E =0.000000E+00  mag=     9.6524
  in kB      -3.04092    -3.16011    -3.05235     0.07516    -0.09051     0.20414
  largest force 69.7 meV/Å
point 9
DAV:  11    -0.856207185165E+03   -0.65339E-06   -0.91342E-07 31512   0.173E-02
   1 F= -.85620719E+03 E0= -.85620719E+03  d E =0.000000E+00  mag=     9.6511
  in kB      -2.86645    -3.76449    -3.06090     0.00426    -0.30850     0.39004
  largest force 117.9 meV/Å
point 10
DAV:  11    -0.856210131955E+03    0.45839E-08   -0.81132E-07 30660   0.157E-02
   1 F= -.85621013E+03 E0= -.85621013E+03  d E =0.000000E+00  mag=     9.6506
  in kB      -3.01604    -2.98273    -2.93298     0.05815    -0.07018     0.03788
  largest force 21.7 meV/Å
point 11
DAV:  12    -0.856209958718E+03   -0.52724E-06   -0.19153E-06 31896   0.122E-02
   1 F= -.85620996E+03 E0= -.85620996E+03  d E =0.000000E+00  mag=     9.6447
  in kB      -2.78441    -3.30062    -3.02345    -0.02123    -0.06461    -0.04217
  largest force 34.2 meV/Å
point 12
DAV:  10    -0.856210156855E+03   -0.87109E-06   -0.17149E-06 33408   0.120E-02
   1 F= -.85621016E+03 E0= -.85621016E+03  d E =0.000000E+00  mag=     9.6492
  in kB      -2.99912    -3.26513    -3.05017    -0.01482    -0.08731     0.02353
  largest force 26.1 meV/Å
point 13
DAV:  11    -0.856210161491E+03    0.29777E-06   -0.69353E-07 28764   0.120E-02
   1 F= -.85621016E+03 E0= -.85621016E+03  d E =0.000000E+00  mag=     9.6527
  in kB      -3.10467    -2.95402    -2.97477     0.01495    -0.05219     0.02148
  largest force 20.9 meV/Å
point 14
DAV:  30    -0.856210156125E+03   -0.87629E-06   -0.16928E-06 31920   0.121E-02
   1 F= -.85621016E+03 E0= -.85621016E+03  d E =0.000000E+00  mag=     9.6496
  in kB      -2.92469    -3.21787    -3.01311    -0.01488    -0.08744     0.02184
  largest force 20.2 meV/Å
point 15
DAV:  11    -0.856209430231E+03    0.80108E-08   -0.24311E-06 35652   0.167E-02
   1 F= -.85620943E+03 E0= -.85620943E+03  d E =0.000000E+00  mag=     9.6465
  in kB      -3.13076    -3.07166    -2.94532    -0.02712    -0.07376    -0.02156
  largest force 57.9 meV/Å
point 16
DAV:   9    -0.856210239994E+03    0.49180E-06   -0.55883E-06 39168   0.344E-02
   1 F= -.85621024E+03 E0= -.85621024E+03  d E =0.000000E+00  mag=     9.6488
  in kB      -2.83756    -3.08224    -2.95887    -0.01247    -0.05614    -0.04047
  largest force 22.9 meV/Å
point 17
DAV:   8    -0.856210059152E+03   -0.73715E-06   -0.57614E-06 48828   0.318E-02
   1 F= -.85621006E+03 E0= -.85621006E+03  d E =0.000000E+00  mag=     9.6476
  in kB      -3.00211    -2.93976    -2.88288     0.00489    -0.02544    -0.01439
  largest force 32.7 meV/Å
point 18
DAV:  10    -0.856210281672E+03   -0.23028E-06   -0.10751E-06 28836   0.127E-02
   1 F= -.85621028E+03 E0= -.85621028E+03  d E =0.000000E+00  mag=     9.6485
  in kB      -2.93675    -3.15232    -3.03049    -0.01428    -0.05002    -0.04489
  largest force 7.4 meV/Å
```

The last point's cell, positions and forces are:

```
  volume of cell :      678.52
      direct lattice vectors                 reciprocal lattice vectors
     7.107010665 -0.034421126 -0.058083923     0.140640756 -0.000742871 -0.007559376
     0.038214196  6.829474275  0.039825047     0.000602950  0.146496822 -0.013040018
     0.757981779  1.241283132 13.980123799     0.000582610 -0.000420411  0.071535864

 POSITION                                       TOTAL-FORCE (eV/Angst)
 -----------------------------------------------------------------------------------
      7.48960      2.25346      6.93795        -0.000881     -0.000694      0.001475
      4.01930      7.39878      7.03435         0.005246      0.003597      0.003741
      0.40787      5.70268      7.02130         0.002111     -0.002550     -0.004029
      3.90752      3.97944      6.94512        -0.004644     -0.002332      0.002200
      0.76893      1.29968     12.25142        -0.000601      0.001753     -0.000674
      7.11386      3.43673      1.68453         0.001825      0.000272     -0.003127
      4.33350      4.69377     12.20279        -0.001698      0.000710     -0.000696
      3.59449      6.87184      1.78655         0.001543     -0.000538     -0.000045
      5.25338      2.27320      5.07200        -0.001557      0.002422      0.000855
      1.64939      4.00890      5.09080        -0.002790     -0.000362      0.001745
      1.73832      0.59062      5.13127        -0.001181     -0.002693      0.001941
      7.12065      6.85414      1.62103         0.002246      0.000120     -0.000640
      2.67600      5.68969      8.89046         0.001248      0.001628      0.001365
      6.14570      3.95270      8.81335        -0.000697     -0.003823     -0.000080
      5.25303      5.68578      5.08798         0.001296      0.001922     -0.001112
      0.80051      4.71201     12.36339        -0.001445      0.001591     -0.002673
      2.62330      2.27285      8.85928         0.002004      0.000958     -0.001464
      6.27157      7.36354      8.89294        -0.001210     -0.001324      0.002949
      4.33306      1.27742     12.34264        -0.001560      0.000292     -0.000626
      3.55588      3.45983      1.59691         0.000743     -0.000949     -0.001104
 -----------------------------------------------------------------------------------
    total drift:                                0.003815     -0.000309      0.000773
```

The table follows the longest of each kind of bond that the unstrained crystal has, which are the contacts within 1.2 times an atom's nearest distance and under 1 Å longer than the sum of the covalent radii, or else under 1.1 times that sum, counting only a cation's distances to anions. Together, the steps are:

| strain (%) | stress (GPa) | energy (meV/atom) | volume (Å³/atom) | space group | cell's moment (μB) | largest atom's moment (μB) | longest Sr–Po (Å) | longest V–Po (Å) |
| --- | --- | --- | --- | --- | --- | --- | --- | --- |
| 0.00 | -0.003 | 0.00 | 33.921 | P1 | 9.69 | 2.49 | 4.036 | 2.931 |
| 4.00 | -0.003 | -0.02 | 33.912 | P1 | 9.68 | 2.48 | 3.945 | 2.937 |
| 8.00 | 0.005 | -0.05 | 33.926 | P1 | 9.65 | 2.48 | 3.914 | 2.939 |

In the relaxed steps the other five stresses stay within 0.005 GPa of the unstrained cell's. The first step's rise in stress over its strain is 0.0 GPa. The work of a step is the mean of stress times volume at its two ends, times its logarithmic strain, summed over the components. Up to step 2 that comes to 0.0 meV per atom, against a rise in energy of 0.0.

The stress was at its highest in the last relaxed step, and the steps ended there, so that stress, 0.00 GPa at a strain of 8.0%, is only a lower bound on this path's strength.

### All the loads

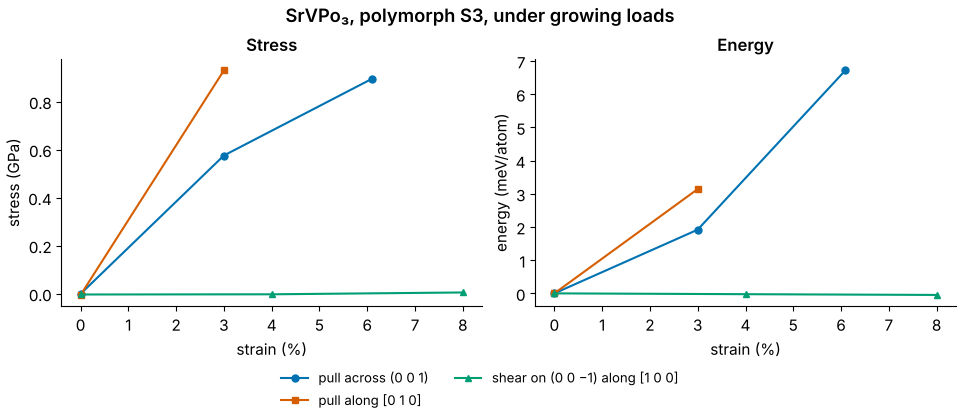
The stress (left) and the energy (right) of polymorph S3 along each load, with the other strains and the atoms relaxed at every step. A curve that ends without a peak gives only a lower bound on its strength.

This structure's mechanical stability is undecided, so a strain that broke its symmetry might meet no resistance. The first step of 1 further load did not finish. These strengths are for a perfect crystal at 0 K, with its symmetry kept, and along these loads alone. The weakest direction may be another, and vibrations and flaws would lower them all. Their ranges come from the steps' size alone, and leave out the k-mesh and the functional's error.

## Thermal expansion and heat capacity of polymorph S3

The potential here is PET-MAD (pet-mad-s v1.6.0), an open one that learned r²SCAN and covers these elements. It has no spin–orbit coupling, and no bar covers that. Po is given a mass of 208.98, and the heat and damage of radioactive decay are left out.

A harmonic crystal doesn't expand. A real one does because its frequencies change with strain, so that straining it can lower the phonons' free energy at the cost of some elastic energy. Two routes are taken. The first expands to first order about the static structure, which gives every direction. The second finds the least of the free energy over several volumes, which also gives the bulk modulus against temperature, but it keeps the static shape of the cell at each volume. Neither includes the change of frequency that the phonons' own amplitudes bring.

### Polymorph S3

The structure (P1, 20 atoms) was taken from DFT and relaxed again in PET-MAD, since phonons need a structure at rest in the forces that are used. Its volume went from 33.421 to 32.406 Å³ per atom, a change of −3.0%, and the furthest that an atom moved within the cell was 0.719 Å. The conventional cell is then a = 6.653, b = 6.932 and c = 14.198 Å, with α = 82.7°, β = 86.3° and γ = 90.0°.

The force constants come from moving each of the 20 atoms of the primitive cell by ±0.02 Å along three axes, in a supercell of 160 atoms whose shortest repeat is 18.5 Å. On a mesh of 12×12×6 wave vectors, which avoids Γ, the frequencies reach 8.20 THz and average 3.17 THz. The lowest is 0.08 THz, so none on this mesh is imaginary.

The softest interpolated modes were calculated again in supercells that hold their wave vectors, which are given in the conventional cell's reciprocal axes.

| q | Atoms in the supercell | Lowest mode as interpolated (THz) | Calculated directly (THz) |
| --- | --- | --- | --- |
| (0, 0, −1/7) | 140 | 0.05i | 0.04 |
| (0, 0, 1/3) | 60 | 0.08i | 0.09 |

The mesh's modes are spread as follows, per atom of the crystal. Each mode is divided among the elements by their shares of its kinetic energy.

| Frequency (THz) | All | V | Sr | Po |
| --- | --- | --- | --- | --- |
| 0.00 to 0.27 | 0.0050 | 0.0003 | 0.0005 | 0.0041 |
| 0.27 to 0.55 | 0.0260 | 0.0017 | 0.0029 | 0.0215 |
| 0.55 to 0.82 | 0.0495 | 0.0024 | 0.0076 | 0.0395 |
| 0.82 to 1.09 | 0.1560 | 0.0033 | 0.0364 | 0.1163 |
| 1.09 to 1.37 | 0.1874 | 0.0041 | 0.0389 | 0.1444 |
| 1.37 to 1.64 | 0.1934 | 0.0090 | 0.0229 | 0.1615 |
| 1.64 to 1.91 | 0.1969 | 0.0078 | 0.0146 | 0.1745 |
| 1.91 to 2.19 | 0.2350 | 0.0090 | 0.0112 | 0.2148 |
| 2.19 to 2.46 | 0.2686 | 0.0073 | 0.0206 | 0.2407 |
| 2.46 to 2.73 | 0.3468 | 0.0046 | 0.1328 | 0.2094 |
| 2.73 to 3.01 | 0.3104 | 0.0031 | 0.1324 | 0.1749 |
| 3.01 to 3.28 | 0.1139 | 0.0028 | 0.0117 | 0.0993 |
| 3.28 to 3.55 | 0.0972 | 0.0012 | 0.0005 | 0.0955 |
| 3.55 to 3.83 | 0.0442 | 0.0001 | 0.0270 | 0.0170 |
| 3.83 to 4.10 | 0.1470 | 0.0001 | 0.1204 | 0.0266 |
| 4.10 to 4.37 | 0.0227 | 0.0000 | 0.0195 | 0.0032 |
| 5.19 to 5.47 | 0.0361 | 0.0304 | 0.0000 | 0.0057 |
| 5.47 to 5.74 | 0.1403 | 0.1233 | 0.0000 | 0.0170 |
| 5.74 to 6.02 | 0.0472 | 0.0417 | 0.0000 | 0.0055 |
| 6.02 to 6.29 | 0.0361 | 0.0333 | 0.0000 | 0.0028 |
| 6.29 to 6.56 | 0.0319 | 0.0295 | 0.0000 | 0.0025 |
| 6.56 to 6.84 | 0.0167 | 0.0155 | 0.0000 | 0.0012 |
| 6.84 to 7.11 | 0.0167 | 0.0157 | 0.0000 | 0.0010 |
| 7.11 to 7.38 | 0.0566 | 0.0538 | 0.0000 | 0.0028 |
| 7.38 to 7.66 | 0.0830 | 0.0778 | 0.0000 | 0.0051 |
| 7.66 to 7.93 | 0.0705 | 0.0654 | 0.0000 | 0.0051 |
| 7.93 to 8.20 | 0.0649 | 0.0568 | 0.0000 | 0.0082 |

#### Heat capacity and entropy

With x = hν/kT, a mode adds k·x²eˣ/(eˣ − 1)² to the heat capacity, k[x/(eˣ − 1) − ln(1 − e⁻ˣ)] to the entropy, and hν/2 + kT ln(1 − e⁻ˣ) to the free energy. These are averaged over the mesh, and given per atom. The mean square frequency is 13.97 THz², which corresponds to a Debye temperature of (h/k)·√(5⟨ν²⟩/3) = 232 K.

| T (K) | Free energy (meV) | Energy (meV) | Entropy (k) | Cv (k) | Cv (J/(g K)) |
| --- | --- | --- | --- | --- | --- |
| 0 | 19.67 | 19.67 | 0.0000 | 0.0000 | 0.0000 |
| 30 | 19.24 | 20.59 | 0.5230 | 0.9795 | 0.0532 |
| 40 | 18.65 | 21.61 | 0.8603 | 1.3677 | 0.0743 |
| 50 | 17.76 | 22.93 | 1.1989 | 1.6648 | 0.0904 |
| 75 | 14.32 | 27.08 | 1.9749 | 2.1473 | 0.1166 |
| 100 | 9.34 | 32.03 | 2.6338 | 2.4226 | 0.1316 |
| 125 | 3.04 | 37.44 | 3.1938 | 2.5898 | 0.1406 |
| 150 | −4.37 | 43.15 | 3.6761 | 2.6966 | 0.1464 |
| 200 | −21.99 | 55.06 | 4.4705 | 2.8173 | 0.1530 |
| 250 | −42.67 | 67.34 | 5.1065 | 2.8790 | 0.1564 |
| 300 | −65.84 | 79.83 | 5.6348 | 2.9144 | 0.1583 |
| 350 | −91.11 | 92.44 | 6.0858 | 2.9363 | 0.1595 |
| 400 | −118.20 | 105.12 | 6.4789 | 2.9508 | 0.1603 |
| 450 | −146.88 | 117.86 | 6.8271 | 2.9609 | 0.1608 |
| 500 | −176.98 | 130.63 | 7.1394 | 2.9682 | 0.1612 |
| 600 | −240.91 | 156.26 | 7.6815 | 2.9778 | 0.1617 |
| 700 | −309.13 | 181.94 | 8.1410 | 2.9836 | 0.1620 |
| 800 | −381.04 | 207.67 | 8.5397 | 2.9874 | 0.1622 |
| 900 | −456.18 | 233.43 | 8.8917 | 2.9900 | 0.1624 |
| 1000 | −534.18 | 259.20 | 9.2068 | 2.9919 | 0.1625 |

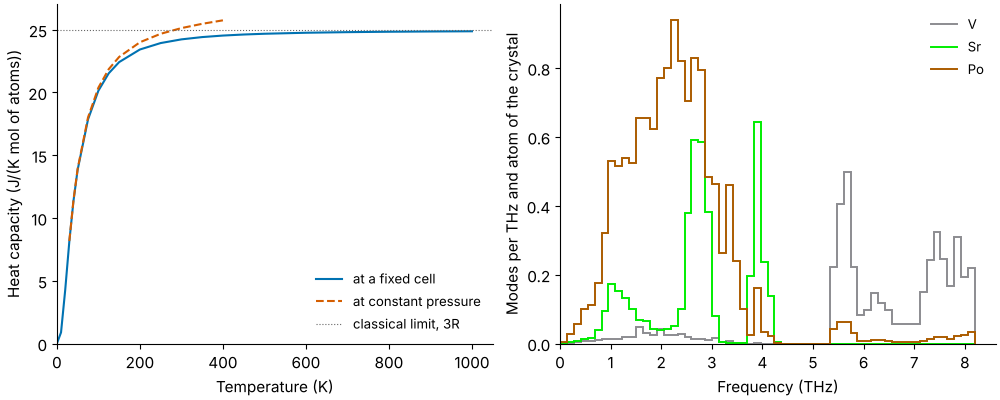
The lattice's heat capacity in S3 (left), and the density of the phonons from which it comes, divided among the elements by their shares of each mode's kinetic energy (right). The curve at constant pressure ends before the strain from warming passes 1.7% in the mean or 3% in one direction.

#### Stiffness

The cell was strained by ±0.6% in each of the six Voigt directions, with shears as engineering strains, and its atoms were relaxed each time. x, y and z are the Cartesian axes in which the conventional cell's unit vectors are a = (1.000, −0.005, 0.004), b = (0.005, 0.998, 0.065), c = (0.060, 0.063, 0.996). Stresses are in GPa, and positive in tension.

| Strain | xx | yy | zz | yz | xz | xy | Energy (meV/atom) | Largest shift (Å) |
| --- | --- | --- | --- | --- | --- | --- | --- | --- |
| +xx | 0.618 | 0.132 | 0.058 | 0.007 | 0.006 | −0.002 | 0.378 | 0.006 |
| −xx | −0.653 | −0.136 | −0.055 | −0.008 | −0.006 | 0.002 | 0.393 | 0.006 |
| +yy | 0.130 | 0.332 | 0.085 | 0.016 | 0.002 | −0.002 | 0.205 | 0.009 |
| −yy | −0.138 | −0.360 | −0.085 | −0.018 | −0.002 | 0.002 | 0.215 | 0.009 |
| +zz | 0.055 | 0.080 | 0.174 | 0.005 | 0.002 | −0.001 | 0.108 | 0.019 |
| −zz | −0.063 | −0.095 | −0.122 | 0.001 | −0.003 | 0.003 | 0.081 | 0.023 |
| +yz | 0.006 | 0.018 | 0.005 | 0.030 | −0.010 | −0.001 | 0.018 | 0.012 |
| −yz | −0.007 | −0.016 | 0.001 | −0.022 | 0.007 | 0.003 | 0.015 | 0.013 |
| +xz | 0.006 | 0.002 | 0.004 | −0.007 | 0.010 | 0.010 | 0.006 | 0.014 |
| −xz | −0.007 | −0.001 | −0.003 | 0.012 | −0.012 | −0.008 | 0.008 | 0.014 |
| +xy | −0.004 | −0.002 | −0.002 | −0.001 | 0.008 | 0.177 | 0.108 | 0.003 |
| −xy | 0.000 | 0.002 | 0.004 | 0.000 | −0.010 | −0.176 | 0.107 | 0.004 |

Each column of the stiffness is the difference between two such stresses over 0.012. So C₁₁ = (0.618 − (−0.653))/0.012 = 106.0 GPa. Making the matrix symmetric and giving it the relaxed structure's symmetry changes no entry by more than 0.3 GPa.

| C (GPa) | xx | yy | zz | yz | xz | xy |
| --- | --- | --- | --- | --- | --- | --- |
| xx | 106.0 | 22.3 | 9.6 | 1.1 | 1.0 | −0.4 |
| yy | 22.3 | 57.7 | 14.3 | 2.9 | 0.3 | −0.4 |
| zz | 9.6 | 14.3 | 24.6 | 0.4 | 0.5 | −0.4 |
| yz | 1.1 | 2.9 | 0.4 | 4.3 | −1.5 | −0.2 |
| xz | 1.0 | 0.3 | 0.5 | −1.5 | 1.9 | 1.5 |
| xy | −0.4 | −0.4 | −0.4 | −0.2 | 1.5 | 29.5 |

Its least eigenvalue is 1.0 GPa, so it resists every strain. Its inverse is the compliance S, and one over the sum of S's upper left nine entries is the static bulk modulus under even pressure, 20.9 GPa.

#### Grüneisen parameters

The force constants were calculated again in each of the twelve strained cells. A mode with eigenvector e and angular frequency ω then has γᵢ = −⟨e|∂D/∂εᵢ|e⟩/(2ω²) = −∂ln ω/∂εᵢ, where D is the dynamical matrix, and its volume parameter is the mean of γ along x, y and z. The optical modes at Γ are these. Modes within 0.005 THz share their mean. No separate long-range electric term is added to the phonons, so the splitting of longitudinal from transverse optical modes is missing at Γ and rough near it.

| Mode | THz | Mostly | γ xx | γ yy | γ zz | γ volume |
| --- | --- | --- | --- | --- | --- | --- |
| 4 | 0.29 | Po 78% | 1.63 | −0.08 | 1.15 | 0.90 |
| 5 | 0.39 | Po 77% | −2.89 | −0.01 | −1.37 | −1.42 |
| 6 | 0.91 | Po 70% | −0.98 | −3.01 | −5.04 | −3.01 |
| 7 | 0.95 | Po 69% | 0.51 | −0.78 | −1.28 | −0.52 |
| 8 | 0.98 | Po 72% | 4.39 | 7.21 | −6.96 | 1.55 |
| 9 | 1.12 | Po 71% | −0.13 | 0.38 | −4.02 | −1.26 |
| 10 | 1.17 | Po 75% | −1.16 | 1.63 | −1.75 | −0.43 |
| 11 | 1.18 | Po 71% | 0.87 | 0.30 | −0.58 | 0.19 |
| 12 | 1.26 | Po 74% | 1.56 | 0.53 | −1.53 | 0.19 |
| 13 | 1.47 | Po 78% | −0.06 | −0.80 | −2.73 | −1.20 |
| 14 | 1.50 | Po 75% | −1.45 | −0.10 | −2.75 | −1.43 |
| 15 | 1.65 | Po 75% | 1.54 | −0.04 | −0.48 | 0.34 |
| 16 | 1.67 | Po 87% | 2.76 | 5.39 | −0.68 | 2.49 |
| 17 | 1.69 | Po 90% | 2.30 | 4.22 | −0.57 | 1.98 |
| 18 | 1.77 | Po 94% | 2.07 | 1.01 | 0.45 | 1.18 |
| 19 | 2.00 | Po 96% | 0.71 | 0.03 | 0.56 | 0.43 |
| 20 | 2.02 | Po 89% | 1.89 | 1.84 | −0.19 | 1.18 |
| 21 | 2.06 | Po 89% | 2.06 | 2.22 | 0.20 | 1.50 |
| 22 | 2.12 | Po 98% | 2.20 | 0.50 | 0.49 | 1.06 |
| 23 | 2.14 | Po 98% | 2.21 | 0.44 | 0.33 | 1.00 |
| 24 | 2.18 | Po 99% | 0.67 | −0.20 | −0.53 | −0.02 |
| 25 | 2.23 | Po 99% | 1.79 | −0.17 | 0.05 | 0.56 |
| 26 | 2.24 | Po 97% | 1.76 | 0.72 | 0.39 | 0.96 |
| 27 | 2.27 | Po 96% | 1.87 | 0.63 | −0.44 | 0.69 |
| 28 | 2.58 | Sr 67% | −1.85 | 0.25 | 1.86 | 0.09 |
| 29 | 2.64 | Sr 69% | −0.95 | 8.78 | −0.35 | 2.50 |
| 30 | 2.66 | Sr 69% | −0.98 | 7.95 | −0.31 | 2.22 |
| 31 | 2.69 | Sr 57% | −0.49 | 1.75 | 0.84 | 0.70 |
| 32 | 2.74 | Sr 63% | −0.72 | −0.41 | 0.96 | −0.06 |
| 33 | 2.78 | Po 89% | 1.21 | 1.29 | 0.13 | 0.88 |
| 34 | 2.78 | Po 83% | 1.21 | 1.29 | 0.13 | 0.88 |
| 35 | 2.82 | Po 79% | 0.99 | 1.40 | 0.24 | 0.87 |
| 36 | 2.85 | Sr 64% | 0.86 | 6.55 | −0.40 | 2.34 |
| 37 | 2.85 | Sr 60% | −1.36 | 0.12 | 1.69 | 0.15 |
| 38 | 2.91 | Sr 74% | 0.98 | 8.23 | −1.04 | 2.72 |
| 39 | 3.10 | Po 97% | 1.50 | 1.29 | 0.08 | 0.96 |
| 40 | 3.15 | Po 95% | 0.78 | 1.78 | 0.03 | 0.86 |
| 41 | 3.17 | Po 98% | 1.43 | 1.09 | 0.35 | 0.96 |
| 42 | 3.33 | Po 97% | 0.24 | −0.57 | 0.57 | 0.08 |
| 43 | 3.49 | Po 99% | 0.35 | 1.81 | 0.26 | 0.81 |
| 44 | 3.50 | Po 98% | 0.35 | 1.81 | 0.26 | 0.81 |
| 45 | 3.79 | Sr 70% | 7.10 | −0.20 | −0.37 | 2.18 |
| 46 | 3.85 | Sr 69% | 6.99 | −0.47 | −0.41 | 2.03 |
| 47 | 3.86 | Sr 74% | 7.32 | 0.41 | −0.54 | 2.40 |
| 48 | 3.94 | Sr 73% | 7.05 | 0.22 | −0.52 | 2.25 |
| 49 | 5.48 | V 95% | 1.03 | 1.00 | 0.61 | 0.88 |
| 50 | 5.62 | V 88% | 0.83 | 0.74 | 0.41 | 0.66 |
| 51 | 5.71 | V 86% | 1.63 | 1.19 | 0.21 | 1.01 |
| 52 | 5.72 | V 86% | 1.54 | 1.47 | 0.15 | 1.06 |
| 53 | 5.83 | V 84% | 0.97 | 2.23 | −0.30 | 0.97 |
| 54 | 6.63 | V 93% | 2.35 | 0.97 | −0.12 | 1.07 |
| 55 | 6.71 | V 94% | 2.36 | 1.11 | 0.11 | 1.20 |
| 56 | 7.20 | V 96% | 1.48 | 0.76 | 0.16 | 0.80 |
| 57 | 7.49 | V 92% | 1.13 | 0.66 | −0.13 | 0.55 |
| 58 | 7.51 | V 92% | 1.00 | 0.71 | 0.12 | 0.61 |
| 59 | 7.89 | V 96% | 2.30 | 0.18 | −0.60 | 0.63 |
| 60 | 8.16 | V 86% | 0.51 | 0.32 | −0.38 | 0.15 |

Over the whole mesh, with the branches numbered by frequency at each wave vector:

| Branch | Range (THz) | Mean γ | Its standard deviation | Heat capacity at 300 K (k) | Mostly |
| --- | --- | --- | --- | --- | --- |
| 1 | 0.08 to 1.05 | 0.50 | 1.92 | 0.997 | Po 80% |
| 2 | 0.16 to 1.09 | 0.44 | 1.00 | 0.998 | Po 76% |
| 3 | 0.29 to 1.14 | 0.45 | 1.07 | 0.998 | Po 77% |
| 4 | 0.35 to 1.19 | 0.35 | 1.19 | 0.998 | Po 77% |
| 5 | 0.40 to 1.36 | 0.22 | 0.99 | 0.998 | Po 76% |
| 6 | 0.76 to 1.42 | 0.17 | 1.21 | 0.997 | Po 78% |
| 7 | 0.93 to 1.52 | −0.08 | 1.13 | 0.997 | Po 77% |
| 8 | 0.98 to 1.56 | 0.15 | 1.24 | 0.996 | Po 79% |
| 9 | 1.09 to 1.66 | 0.34 | 1.14 | 0.996 | Po 81% |
| 10 | 1.17 to 1.75 | 0.67 | 1.02 | 0.996 | Po 81% |
| 11 | 1.19 to 1.78 | 0.77 | 0.91 | 0.995 | Po 82% |
| 12 | 1.26 to 1.83 | 1.12 | 0.95 | 0.995 | Po 86% |
| 13 | 1.43 to 1.89 | 1.21 | 1.08 | 0.994 | Po 85% |
| 14 | 1.50 to 1.91 | 1.40 | 0.86 | 0.994 | Po 86% |
| 15 | 1.61 to 1.97 | 1.31 | 0.66 | 0.993 | Po 88% |
| 16 | 1.64 to 2.04 | 1.08 | 0.37 | 0.993 | Po 89% |
| 17 | 1.70 to 2.10 | 1.11 | 0.30 | 0.992 | Po 92% |
| 18 | 1.77 to 2.21 | 1.07 | 0.39 | 0.992 | Po 89% |
| 19 | 1.95 to 2.27 | 1.09 | 0.39 | 0.991 | Po 90% |
| 20 | 1.98 to 2.28 | 1.03 | 0.22 | 0.991 | Po 91% |
| 21 | 2.04 to 2.35 | 0.97 | 0.24 | 0.990 | Po 90% |
| 22 | 2.08 to 2.36 | 1.01 | 0.30 | 0.990 | Po 90% |
| 23 | 2.14 to 2.38 | 0.97 | 0.29 | 0.989 | Po 91% |
| 24 | 2.17 to 2.42 | 0.82 | 0.34 | 0.989 | Po 92% |
| 25 | 2.20 to 2.45 | 0.91 | 0.27 | 0.988 | Po 91% |
| 26 | 2.23 to 2.48 | 0.96 | 0.26 | 0.988 | Po 86% |
| 27 | 2.29 to 2.55 | 0.95 | 0.26 | 0.987 | Po 79% |
| 28 | 2.47 to 2.59 | 0.92 | 0.36 | 0.986 | Po 61% |
| 29 | 2.51 to 2.67 | 1.05 | 0.37 | 0.986 | Po 62% |
| 30 | 2.54 to 2.70 | 1.03 | 0.33 | 0.986 | Po 59% |
| 31 | 2.56 to 2.72 | 0.90 | 0.30 | 0.985 | Po 55% |
| 32 | 2.59 to 2.74 | 0.89 | 0.30 | 0.985 | Po 57% |
| 33 | 2.63 to 2.79 | 0.93 | 0.37 | 0.984 | Po 65% |
| 34 | 2.65 to 2.82 | 1.08 | 0.36 | 0.984 | Po 70% |
| 35 | 2.68 to 2.89 | 1.49 | 0.55 | 0.984 | Sr 52% |
| 36 | 2.72 to 2.94 | 1.51 | 0.59 | 0.983 | Sr 53% |
| 37 | 2.75 to 2.98 | 1.19 | 0.43 | 0.983 | Sr 57% |
| 38 | 2.79 to 3.02 | 1.21 | 0.52 | 0.982 | Po 53% |
| 39 | 2.81 to 3.10 | 0.94 | 0.17 | 0.982 | Po 64% |
| 40 | 2.85 to 3.14 | 0.95 | 0.10 | 0.981 | Po 80% |
| 41 | 2.87 to 3.19 | 0.85 | 0.13 | 0.980 | Po 87% |
| 42 | 2.93 to 3.36 | 0.46 | 0.27 | 0.978 | Po 96% |
| 43 | 3.19 to 3.57 | 0.57 | 0.21 | 0.976 | Po 98% |
| 44 | 3.22 to 3.61 | 0.70 | 0.10 | 0.975 | Po 99% |
| 45 | 3.70 to 3.98 | 1.94 | 0.26 | 0.969 | Sr 85% |
| 46 | 3.74 to 4.06 | 1.89 | 0.24 | 0.968 | Sr 84% |
| 47 | 3.80 to 4.12 | 1.80 | 0.25 | 0.968 | Sr 83% |
| 48 | 3.90 to 4.25 | 1.72 | 0.28 | 0.966 | Sr 81% |
| 49 | 5.36 to 5.50 | 0.80 | 0.09 | 0.939 | V 86% |
| 50 | 5.50 to 5.62 | 1.07 | 0.17 | 0.937 | V 85% |
| 51 | 5.59 to 5.71 | 1.02 | 0.07 | 0.935 | V 89% |
| 52 | 5.67 to 5.81 | 1.08 | 0.07 | 0.933 | V 88% |
| 53 | 5.82 to 6.29 | 0.84 | 0.16 | 0.926 | V 91% |
| 54 | 6.15 to 6.60 | 0.98 | 0.10 | 0.917 | V 92% |
| 55 | 6.73 to 7.49 | 1.00 | 0.13 | 0.900 | V 94% |
| 56 | 7.21 to 7.53 | 0.64 | 0.09 | 0.892 | V 95% |
| 57 | 7.33 to 7.64 | 0.65 | 0.16 | 0.889 | V 94% |
| 58 | 7.54 to 7.84 | 0.64 | 0.13 | 0.882 | V 92% |
| 59 | 7.87 to 8.06 | 0.57 | 0.09 | 0.876 | V 92% |
| 60 | 8.00 to 8.20 | 0.28 | 0.07 | 0.871 | V 87% |

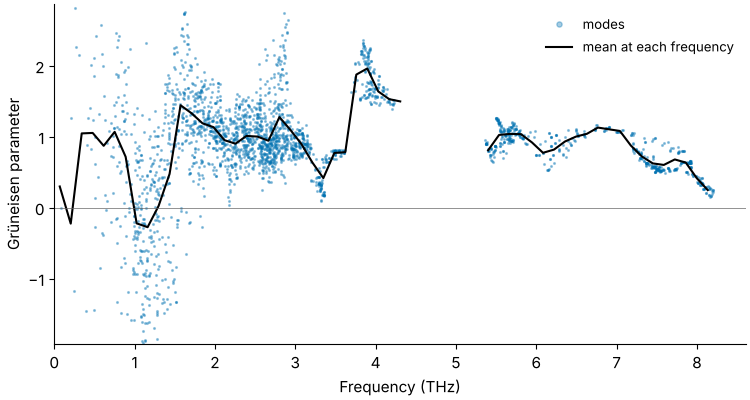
The volume Grüneisen parameters of 2,500 modes of S3 picked at random from the mesh, of which 21 lie outside the plot. A positive one softens as the crystal swells. Modes with a negative one hold 7.7% of the heat capacity at 300 K.

#### Expansion to first order

Warming at a fixed cell builds up a thermal pressure, positive in compression, whose slope with temperature is Σ c·γᵢ/V over the modes, where c is a mode's heat capacity. Letting the cell yield turns that into α = S·Σ c·γ/V. At 300 K, Cv = 2.9144 k per atom and V = 32.406 Å³ per atom, so Cv/V = 1.2417 MPa/K.

| Direction | γ, weighted by heat capacity | Thermal pressure's slope (MPa/K) | α (10⁻⁶/K) |
| --- | --- | --- | --- |
| xx | 1.505 | 1.869 | 13.96 |
| yy | 1.559 | 1.935 | 44.89 |
| zz | −0.333 | −0.414 | −46.01 |
| yz | −0.186 | −0.231 | −101.70 |
| xz | 0.045 | 0.056 | −53.34 |
| xy | −0.157 | −0.195 | −4.40 |

The first three add up to a volume coefficient of 12.8×10⁻⁶/K, and the shears are engineering strains. The tensor's principal values are −75.9, 19.5, 69.2×10⁻⁶/K. Zero-point motion alone swells the static cell by 0.15% in volume. The heat capacity at constant pressure adds T·V·α·C·α, which is 0.1080 k per atom at 300 K.

| T (K) | γ = αBV/Cv | α along a (10⁻⁶/K) | along b | along c | α volume | Volume over the static one (%) | Cp (J/(K mol of atoms)) |
| --- | --- | --- | --- | --- | --- | --- | --- |
| 30 | −0.116 | 3.94 | 18.29 | −34.64 | −2.32 | 0.146 | 8.169 |
| 40 | 0.014 | 5.65 | 23.35 | −40.68 | 0.40 | 0.145 | 11.422 |
| 50 | 0.085 | 7.08 | 26.77 | −44.39 | 2.88 | 0.146 | 13.921 |
| 75 | 0.161 | 9.59 | 31.60 | −49.21 | 7.08 | 0.159 | 18.014 |
| 100 | 0.189 | 11.09 | 34.01 | −51.48 | 9.33 | 0.180 | 20.387 |
| 125 | 0.201 | 12.01 | 35.38 | −52.74 | 10.60 | 0.205 | 21.862 |
| 150 | 0.207 | 12.60 | 36.22 | −53.52 | 11.37 | 0.233 | 22.833 |
| 200 | 0.212 | 13.26 | 37.14 | −54.36 | 12.20 | 0.292 | 24.001 |
| 250 | 0.215 | 13.60 | 37.60 | −54.79 | 12.61 | 0.354 | 24.676 |
| 300 | 0.216 | 13.79 | 37.86 | −55.03 | 12.83 | 0.418 | 25.129 |
| 350 | 0.217 | 13.91 | 38.02 | −55.18 | 12.97 | 0.482 | 25.470 |
| 400 | 0.217 | 13.99 | 38.13 | −55.27 | 13.07 | 0.547 | 25.748 |

Under 30 K the mesh is too coarse for the few modes that count. By 450 K the strain from warming has passed 1.7% in the mean or 3% in one direction, and a theory of first order gives no value.

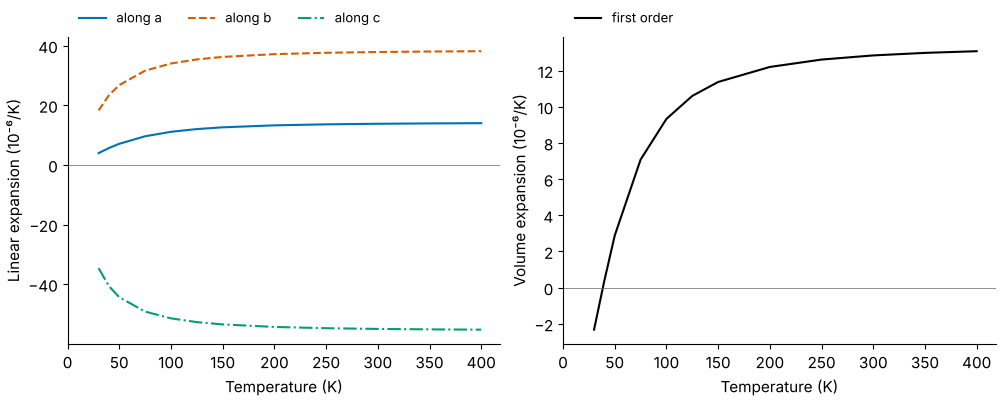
The coefficients of thermal expansion of S3, along the conventional cell's axes to first order (left) and of its volume (right). The first-order curves end before the strain from warming passes 1.7% in the mean or 3% in one direction.

#### The quasi-harmonic approximation over volume

At each of these volumes the cell's shape and the atoms were relaxed in the static potential, and the phonons were calculated again. Energies are in meV per atom, the static one being measured from the static minimum.

| Change (%) | Volume (Å³/atom) | Static energy | Static pressure (GPa) | Lowest mode (THz) | Mean (THz) | Phonons' free energy at 0 K | 300 K | 600 K | 900 K | In the fit |
| --- | --- | --- | --- | --- | --- | --- | --- | --- | --- | --- |
| 0.0 | 32.406 | 0.00 | 0.000 | 0.08 | 3.171 | 19.67 | −65.84 | −240.91 | −456.18 | no |
| 1.0 | 32.730 | 0.23 | −0.217 | 0.06 | 3.137 | 19.46 | −67.23 | −243.65 | −460.28 | no |
| 2.0 | 33.054 | 0.75 | −0.351 | 0.08 | 3.148 | 19.53 | −66.42 | −242.04 | −457.86 | no |
| 3.5 | 33.540 | 2.21 | −0.600 | 0.07 | 3.118 | 19.34 | −67.40 | −243.96 | −460.73 | no |
| 5.0 | 34.026 | 4.31 | −0.775 | 0.06 | 3.098 | 19.22 | −68.06 | −245.28 | −462.70 | no |
| 7.0 | 34.674 | 7.78 | −0.932 | 0.07 | 3.091 | 19.17 | −68.11 | −245.35 | −462.81 | no |
| 9.5 | 35.484 | 13.25 | −1.229 | 0.06 | 3.064 | 19.01 | −68.62 | −246.35 | −464.30 | no |

The scan's 2 volumes below the static one aren't shown, and the fit uses none of them.

Modes that are imaginary or under 0.1 THz are left out of the sums, and take their entropy with them. So the fit uses the longest run of volumes round the static one in which a real lowest mode keeps a third of its frequency, the share that is left out changes by under 0.05%, the cell relaxed, and the results lie on smooth curves.

Fewer than five volumes remain, or the least free energy lies outside them even at 0 K, so this route gives no value.

#### Error bars

The first-order calculation was repeated with a supercell of 80 atoms, a mesh of 10×8×4 and strains of ±1.0%. Its lowest mode is 0.14 THz. At 300 K the two runs give the following.

| Run | α along a (10⁻⁶/K) | along b | along c | α volume | γ = αBV/Cv | Static B (GPa) | Cp (J/(K mol of atoms)) | Entropy (J/(K mol of atoms)) |
| --- | --- | --- | --- | --- | --- | --- | --- | --- |
| Main | 13.79 | 37.86 | −55.03 | 12.83 | 0.22 | 20.88 | 25.13 | 46.85 |
| Repeated | 11.18 | 25.74 | 15.60 | 47.82 | 0.69 | 17.88 | 24.73 | 46.87 |

The potential was tested against r²SCAN+rVV10 (with parallel spins, and U = 2.20 eV on V, from the calculation of U) in a cell of 20 atoms of S3, at rest and with every atom moved at random by about 0.06 Å along each axis, one way and then the opposite way. The part of the forces that changes sign is harmonic, and the part that keeps its sign is anharmonic.

| Part | DFT's rms force (eV/Å) | The potential's over DFT's, by least squares | Rms miss |
| --- | --- | --- | --- |
| Harmonic | 0.3792 | 0.78 | 32% |
| Anharmonic | 0.0773 | 0.93 | 52% |

Scaling each set of constants to match DFT gives a further row. The expansion goes as the cubic constants over the square of the harmonic ones, γ as their plain ratio, B as the harmonic ones, and the entropy as −1.5R times their logarithm.

| Value | Source | Arithmetic | Change |
| --- | --- | --- | --- |
| Volume expansion, first order (10⁻⁶/K) | supercell, mesh and strain | 47.82 − 12.83 | 34.99 |
| Volume expansion, first order (10⁻⁶/K) | the overall force ratio to DFT | 12.83 × (0.78²/0.93 − 1) | −4.44 |
| Grüneisen parameter, αBV/Cv | supercell, mesh and strain | 0.69 − 0.22 | 0.47 |
| Grüneisen parameter, αBV/Cv | the overall force ratio to DFT | 0.22 × (0.78/0.93 − 1) | −0.04 |
| Cp (J/(K mol of atoms)) | supercell, mesh and strain | 24.73 − 25.13 | −0.40 |
| Cp (J/(K mol of atoms)) | the expansion's bar | 2 × 35.27/164.63 × 0.90, which is Cp − Cv; 164.63 is the sum of the principal expansions without their signs | 0.39 |
| Vibrational entropy (J/(K mol of atoms)) | supercell, mesh and strain | 46.87 − 46.85 | 0.02 |
| Vibrational entropy (J/(K mol of atoms)) | the overall force ratio to DFT | 1.5R × ln 0.78 | −3.10 |
| Static bulk modulus (GPa) | supercell, mesh and strain | 17.88 − 20.88 | −3.00 |
| Static bulk modulus (GPa) | the overall force ratio to DFT | 20.88 × (1/0.78 − 1) | 5.89 |

A value's bar is the root of the sum of the squares of its changes, and at least one in the last place that is printed.

### The polymorph's values

| At 300 K | Value | Error bar | The bar covers |
| --- | --- | --- | --- |
| Volume expansion, first order (10⁻⁶/K) | 12.8 | ±35.3 | supercell, mesh and strain; the overall force ratio to DFT |
| Grüneisen parameter, αBV/Cv | 0.22 | ±0.47 | supercell, mesh and strain; the overall force ratio to DFT |
| Cp (J/(K mol of atoms)) | 25.13 | ±0.56 | supercell, mesh and strain; the expansion's bar |
| Vibrational entropy (J/(K mol of atoms)) | 46.85 | ±3.10 | supercell, mesh and strain; the overall force ratio to DFT |
| Static bulk modulus (GPa) | 20.9 | ±6.6 | supercell, mesh and strain; the overall force ratio to DFT |
| Cp (J/(g K)) | 0.164 | ±0.004 | supercell, mesh and strain; the expansion's bar |
| Debye temperature of the hot limit, from the mean square frequency (K) | 232 | not calculated | nothing |

The linear expansion of S3 at 300 K, to first order and in 10⁻⁶/K, is:

| Run | Along a | Along b | Along c | Least principal value | Middle | Greatest |
| --- | --- | --- | --- | --- | --- | --- |
| Main | 13.8 | 37.9 | −55.0 | −75.9 | 19.5 | 69.2 |
| Repeated with other settings | 11.2 | 25.7 | 15.6 | −19.8 | 26.0 | 41.6 |

As a test, six supercells were drawn from the harmonic phonons' own distribution of displacements, with zero-point motion. This is the rms force that the harmonic constants miss in them, as a share of the whole, at the first of 100, 300 and 600 K where it passes 40%. A large share need not shift an element's mean frequency much.

| T (K) | All atoms of S3 | V | Sr | Po |
| --- | --- | --- | --- | --- |
| 600 | 35% | 32% | 43% | 34% |

No bar covers anharmonicity beyond the quasi-harmonic level or the functional's error. The test against DFT enters only as overall ratios of the forces in a fixed cell, and strains nothing, so the potential's error can be far over these bars, most of all in the bulk modulus. Over all directions, the two runs' linear expansions of S3 differ by up to 108.6 × 10⁻⁶/K, or 75% of the range of the main run's principal values, so the anisotropy isn't resolved. For S3 the route over volume gave too little to compare with, so the expansion's bar lacks the two theories' difference, which may be its largest part. For these phonons DFT's structure of S3 was relaxed afresh in PET-MAD, which changed it by −3.0% in volume and up to 0.72 Å in an atom's place. The phonons are those of the result, which can differ from the search's structure too. With the force constants interpolated between the supercell's own wave vectors, S3 has imaginary modes down to 0.08i THz, which are left out of any sum that meets them. At q = (0, 0, 1/3) in the conventional cell's reciprocal axes, interpolation gives 0.08i THz, and a supercell that holds that wave vector gives 0.09 THz. So that mode is an artefact of the interpolation. The potential has no spins, so magnetic order, its heat capacity and its coupling to the lattice are left out. For Sr in S3 43% of the rms force isn't harmonic at 600 K, so that element's motion is rough from there. No separate long-range electric term is added to the phonons, so the splitting of longitudinal from transverse optical modes is missing at Γ and rough near it. Values above room temperature assume that the phase survives. The electrons' heat capacity is left out.



## Thermal conductivity of the lattice of polymorph S3

The potential here is PET-MAD (pet-mad-s v1.6.0), an open one that learned r²SCAN and covers these elements. It has no spin–orbit coupling, and no bar covers that. Po is given a mass of 208.98, and the heat and damage of radioactive decay are left out.

Phonons carry heat in two ways. Each mode travels as a particle until it is scattered, which gives κ = Σ c·v·v·τ/V from its heat capacity c, group velocity v and lifetime τ. Where branches lie closer together than their widths, heat also passes between them like a wave. That second part, the coherence, comes from the terms of the Green–Kubo formula that join two different branches at one wave vector, each weighted by a Lorentzian of their difference in frequency with the sum of their widths. It is negligible in simple crystals, but its share grows with temperature, and it can dominate in large or soft cells. Both need the modes' widths, and so the cubic part of the energy.

### Polymorph S3

The structure (20 atoms in the primitive cell) is at rest in the potential, and its harmonic constants come from a supercell of 160 atoms.

#### How anharmonic it is

Six supercells were drawn at each temperature from the harmonic phonons' own distribution of displacements, with zero-point motion and without modes under 0.3 THz. The measure is the rms of the force that the harmonic constants miss, over the rms of the whole force. Perturbation theory is taken here to be rough where that passes 0.4.

| T (K) | All atoms | V | Sr | Po |
| --- | --- | --- | --- | --- |
| 100 | 0.161 | 0.140 | 0.192 | 0.168 |
| 300 | 0.252 | 0.231 | 0.304 | 0.252 |
| 600 | 0.352 | 0.324 | 0.430 | 0.344 |

#### Third-order force constants

Each atom of the primitive cell was moved by ±0.03 Å along each axis, together with each atom within 7.00 Å of it, in a supercell of 100 atoms. That took 32,400 supercells. From the force F on a third atom, Φ = −[F(+,+) − F(+,−) − F(−,+) + F(−,−)]/(4h²), where h is the step. The constants were kept for the 22,988 ordered sets of three atoms, the first in the primitive cell, that all lie within that range of one another. They should not depend on the order of the three, and averaging over the orders changed them by 1.41%. They should also sum to zero over any one atom, since moving the whole crystal costs nothing. The cut-off breaks that rule slightly, and restoring it changed them by 2.31%.

#### Widths

A mode decays into two others, or merges with one, at a rate given by the golden rule, and its width is that rate over 2π. The sum runs over a mesh of 324 wave vectors, of which 163 are distinct, with tetrahedra for the conservation of energy. Natural isotopes add a width that doesn't depend on temperature. Widths here are full widths in THz, and a lifetime is τ = 1/(2π × width). These are the optical modes at Γ. The rule fails for a mode that is wider than its frequency, and overstates the isotopes' width in a flat branch. No separate long-range electric term is added to the phonons, so the splitting of longitudinal from transverse optical modes is missing at Γ and rough near it.

| Mode | THz | Width at 100 K | 300 K | 600 K | From isotopes | Lifetime at 300 K (ps) |
| --- | --- | --- | --- | --- | --- | --- |
| 4 | 0.29 | 0.0143 | 0.0443 | 0.0889 | 0.0000 | 3.59 |
| 5 | 0.39 | 0.0205 | 0.0634 | 0.1271 | 0.0000 | 2.51 |
| 6 | 0.91 | 0.0149 | 0.0463 | 0.0930 | 0.0000 | 3.43 |
| 7 | 0.95 | 0.0181 | 0.0559 | 0.1122 | 0.0000 | 2.84 |
| 8 | 0.98 | 0.0425 | 0.1315 | 0.2638 | 0.0000 | 1.21 |
| 9 | 1.12 | 0.0240 | 0.0748 | 0.1501 | 0.0000 | 2.13 |
| 10 | 1.17 | 0.0121 | 0.0383 | 0.0770 | 0.0000 | 4.15 |
| 11 | 1.18 | 0.0216 | 0.0674 | 0.1354 | 0.0000 | 2.36 |
| 12 | 1.26 | 0.0092 | 0.0290 | 0.0584 | 0.0000 | 5.48 |
| 13 | 1.47 | 0.0485 | 0.1508 | 0.3026 | 0.0000 | 1.06 |
| 14 | 1.50 | 0.0142 | 0.0443 | 0.0889 | 0.0000 | 3.59 |
| 15 | 1.65 | 0.0149 | 0.0462 | 0.0928 | 0.0000 | 3.44 |
| 16 | 1.67 | 0.0238 | 0.0779 | 0.1573 | 0.0000 | 2.04 |
| 17 | 1.69 | 0.0306 | 0.0992 | 0.2000 | 0.0000 | 1.60 |
| 18 | 1.77 | 0.0108 | 0.0350 | 0.0706 | 0.0000 | 4.55 |
| 19 | 2.00 | 0.0043 | 0.0159 | 0.0326 | 0.0000 | 10.0 |
| 20 | 2.02 | 0.0198 | 0.0621 | 0.1249 | 0.0000 | 2.56 |
| 21 | 2.06 | 0.0128 | 0.0413 | 0.0834 | 0.0000 | 3.86 |
| 22 | 2.12 | 0.0132 | 0.0444 | 0.0903 | 0.0000 | 3.58 |
| 23 | 2.14 | 0.0126 | 0.0415 | 0.0840 | 0.0000 | 3.84 |
| 24 | 2.18 | 0.0203 | 0.0666 | 0.1348 | 0.0000 | 2.39 |
| 25 | 2.23 | 0.0169 | 0.0771 | 0.1620 | 0.0000 | 2.06 |
| 26 | 2.24 | 0.0193 | 0.0604 | 0.1216 | 0.0000 | 2.63 |
| 27 | 2.27 | 0.0264 | 0.0795 | 0.1592 | 0.0000 | 2.00 |
| 28 | 2.58 | 0.0347 | 0.1035 | 0.2069 | 0.0029 | 1.50 |
| 29 | 2.64 | 0.0302 | 0.0903 | 0.1805 | 0.0005 | 1.75 |
| 30 | 2.66 | 0.0245 | 0.0743 | 0.1488 | 0.0007 | 2.12 |
| 31 | 2.69 | 0.0231 | 0.0695 | 0.1390 | 0.0008 | 2.27 |
| 32 | 2.74 | 0.0549 | 0.1636 | 0.3271 | 0.0006 | 0.969 |
| 33 | 2.78 | 0.0136 | 0.0409 | 0.0819 | 0.0001 | 3.88 |
| 34 | 2.78 | 0.0177 | 0.0530 | 0.1060 | 0.0001 | 3.00 |
| 35 | 2.82 | 0.0193 | 0.0577 | 0.1154 | 0.0002 | 2.75 |
| 36 | 2.85 | 0.0329 | 0.0990 | 0.1981 | 0.0010 | 1.59 |
| 37 | 2.85 | 0.0452 | 0.1369 | 0.2741 | 0.0008 | 1.16 |
| 38 | 2.91 | 0.0310 | 0.0920 | 0.1838 | 0.0010 | 1.71 |
| 39 | 3.10 | 0.0108 | 0.0330 | 0.0662 | 0.0000 | 4.82 |
| 40 | 3.15 | 0.0132 | 0.0401 | 0.0803 | 0.0000 | 3.97 |
| 41 | 3.17 | 0.0106 | 0.0322 | 0.0645 | 0.0000 | 4.95 |
| 42 | 3.33 | 0.0356 | 0.1063 | 0.2125 | 0.0000 | 1.50 |
| 43 | 3.49 | 0.0198 | 0.0610 | 0.1223 | 0.0000 | 2.61 |
| 44 | 3.50 | 0.0194 | 0.0594 | 0.1191 | 0.0000 | 2.68 |
| 45 | 3.79 | 0.0244 | 0.0697 | 0.1388 | 0.0010 | 2.25 |
| 46 | 3.85 | 0.0274 | 0.0783 | 0.1559 | 0.0032 | 1.95 |
| 47 | 3.86 | 0.0238 | 0.0680 | 0.1353 | 0.0037 | 2.22 |
| 48 | 3.94 | 0.0254 | 0.0723 | 0.1440 | 0.0026 | 2.12 |
| 49 | 5.48 | 0.0653 | 0.2182 | 0.4423 | 0.0002 | 0.729 |
| 50 | 5.62 | 0.0548 | 0.2044 | 0.4187 | 0.0001 | 0.778 |
| 51 | 5.71 | 0.0494 | 0.1695 | 0.3443 | 0.0000 | 0.939 |
| 52 | 5.72 | 0.0430 | 0.1478 | 0.3003 | 0.0000 | 1.08 |
| 53 | 5.83 | 0.0450 | 0.1536 | 0.3118 | 0.0001 | 1.04 |
| 54 | 6.63 | 0.0334 | 0.1006 | 0.2013 | 0.0000 | 1.58 |
| 55 | 6.71 | 0.0359 | 0.1046 | 0.2087 | 0.0000 | 1.52 |
| 56 | 7.20 | 0.0530 | 0.1524 | 0.3037 | 0.0001 | 1.04 |
| 57 | 7.49 | 0.0782 | 0.2056 | 0.4054 | 0.0001 | 0.773 |
| 58 | 7.51 | 0.0616 | 0.1618 | 0.3190 | 0.0001 | 0.983 |
| 59 | 7.89 | 0.2864 | 0.7252 | 1.4232 | 0.0000 | 0.219 |
| 60 | 8.16 | 0.1775 | 0.4464 | 0.8751 | 0.0002 | 0.356 |

Over the whole mesh at 300 K, with the branches numbered by frequency and the means weighted by heat capacity:

| Branch | Mean THz | Heat capacity (kJ/(m³ K)) | Mean speed (km/s) | Mean width (THz) | Particle conductivity (mW/(m K)) |
| --- | --- | --- | --- | --- | --- |
| 1 | 0.68 | 20.9 | 1.135 | 0.0426 | 48.5 |
| 2 | 0.82 | 21.1 | 0.900 | 0.0494 | 80.1 |
| 3 | 0.90 | 21.2 | 0.899 | 0.0593 | 36.5 |
| 4 | 0.97 | 21.3 | 0.874 | 0.0585 | 76.4 |
| 5 | 1.06 | 21.3 | 0.917 | 0.0547 | 67.1 |
| 6 | 1.14 | 21.2 | 0.643 | 0.0691 | 14.7 |
| 7 | 1.24 | 21.2 | 0.757 | 0.0667 | 16.4 |
| 8 | 1.30 | 21.2 | 0.718 | 0.0578 | 17.2 |
| 9 | 1.37 | 21.2 | 0.940 | 0.0667 | 32.1 |
| 10 | 1.45 | 21.2 | 1.029 | 0.0557 | 32.4 |
| 11 | 1.51 | 21.2 | 0.984 | 0.0674 | 24.3 |
| 12 | 1.58 | 21.2 | 0.840 | 0.0544 | 24.3 |
| 13 | 1.65 | 21.2 | 0.720 | 0.0633 | 17.8 |
| 14 | 1.71 | 21.2 | 0.749 | 0.0579 | 19.1 |
| 15 | 1.78 | 21.2 | 0.529 | 0.0534 | 10.1 |
| 16 | 1.85 | 21.1 | 0.937 | 0.0568 | 27.7 |
| 17 | 1.90 | 21.1 | 0.755 | 0.0571 | 18.2 |
| 18 | 1.98 | 21.1 | 0.579 | 0.0534 | 11.8 |
| 19 | 2.07 | 21.1 | 0.625 | 0.0590 | 13.5 |
| 20 | 2.11 | 21.1 | 0.473 | 0.0624 | 8.7 |
| 21 | 2.16 | 21.1 | 0.721 | 0.0578 | 17.0 |
| 22 | 2.20 | 21.1 | 0.575 | 0.0635 | 9.7 |
| 23 | 2.26 | 21.1 | 0.448 | 0.0607 | 6.1 |
| 24 | 2.31 | 21.1 | 0.444 | 0.0618 | 4.8 |
| 25 | 2.35 | 21.1 | 0.382 | 0.0559 | 4.0 |
| 26 | 2.39 | 21.0 | 0.375 | 0.0586 | 4.0 |
| 27 | 2.45 | 21.0 | 0.352 | 0.0647 | 4.4 |
| 28 | 2.54 | 21.0 | 0.283 | 0.0795 | 2.0 |
| 29 | 2.57 | 21.0 | 0.299 | 0.0779 | 2.0 |
| 30 | 2.60 | 21.0 | 0.270 | 0.0896 | 1.8 |
| 31 | 2.64 | 21.0 | 0.263 | 0.0858 | 1.5 |
| 32 | 2.67 | 21.0 | 0.261 | 0.1036 | 1.4 |
| 33 | 2.71 | 21.0 | 0.258 | 0.0828 | 1.3 |
| 34 | 2.74 | 21.0 | 0.253 | 0.0705 | 1.6 |
| 35 | 2.79 | 21.0 | 0.301 | 0.0876 | 1.9 |
| 36 | 2.83 | 20.9 | 0.357 | 0.0928 | 3.3 |
| 37 | 2.86 | 20.9 | 0.329 | 0.1025 | 1.8 |
| 38 | 2.89 | 20.9 | 0.298 | 0.0860 | 1.7 |
| 39 | 2.93 | 20.9 | 0.374 | 0.0726 | 4.1 |
| 40 | 3.01 | 20.9 | 0.373 | 0.0475 | 3.9 |
| 41 | 3.08 | 20.9 | 0.422 | 0.0513 | 5.2 |
| 42 | 3.24 | 20.8 | 0.511 | 0.0654 | 11.7 |
| 43 | 3.37 | 20.8 | 0.430 | 0.0644 | 4.4 |
| 44 | 3.45 | 20.8 | 0.468 | 0.0592 | 5.1 |
| 45 | 3.84 | 20.6 | 0.323 | 0.1538 | 0.9 |
| 46 | 3.88 | 20.6 | 0.368 | 0.1559 | 1.1 |
| 47 | 3.93 | 20.6 | 0.452 | 0.1502 | 2.0 |
| 48 | 4.06 | 20.6 | 0.686 | 0.1539 | 4.7 |
| 49 | 5.43 | 20.0 | 0.163 | 0.1963 | 0.2 |
| 50 | 5.55 | 20.0 | 0.174 | 0.2221 | 0.2 |
| 51 | 5.64 | 19.9 | 0.199 | 0.2585 | 0.2 |
| 52 | 5.74 | 19.9 | 0.264 | 0.1893 | 0.5 |
| 53 | 6.03 | 19.7 | 0.582 | 0.1387 | 3.2 |
| 54 | 6.42 | 19.5 | 0.520 | 0.1206 | 2.7 |
| 55 | 7.08 | 19.2 | 0.930 | 0.1557 | 7.0 |
| 56 | 7.36 | 19.0 | 0.390 | 0.1690 | 1.1 |
| 57 | 7.48 | 18.9 | 0.562 | 0.1812 | 2.5 |
| 58 | 7.72 | 18.8 | 0.541 | 0.3880 | 1.1 |
| 59 | 7.93 | 18.7 | 0.229 | 0.5377 | 0.2 |
| 60 | 8.11 | 18.5 | 0.258 | 0.4189 | 0.2 |

The heat capacity comes to 1.24 MJ/(m³ K), and the last column to 0.729 W/(m K). The mean mode moves at 0.53 km/s and has a width of 0.11 THz, against a mean spacing between branches of 8.20/60 = 0.14 THz. Weighted by the particle conductivity, the median speed is 1.48 km/s, the median lifetime 4.0 ps and the median mean free path 5.5 nm.

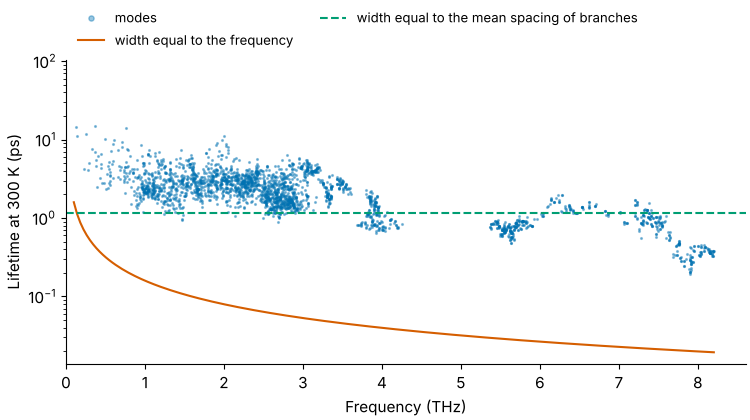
The lifetimes at 300 K of 2,500 modes of S3, picked at random from the mesh's distinct wave vectors. Modes below the dashed line overlap their neighbours, as do some above it where branches crowd. Below the solid line a mode would hardly oscillate, and none of those drawn lies there.

#### The conductivity

Conductivities are in W/(m K). x, y and z are the Cartesian axes in which the conventional cell's unit vectors are a = (1.000, −0.005, 0.004), b = (0.005, 0.998, 0.065), c = (0.060, 0.063, 0.996).

| T (K) | xx | yy | zz | yz | xz | xy | Mean as particles | Mean between branches | Mean in total | Width ÷ frequency, capped at 100%, mean by heat capacity |
| --- | --- | --- | --- | --- | --- | --- | --- | --- | --- | --- |
| 50 | 8.136 | 4.841 | 0.277 | 0.283 | 0.030 | 0.005 | 4.329 | 0.089 | 4.418 | 0.6% |
| 100 | 4.208 | 2.628 | 0.148 | 0.155 | 0.015 | 0.000 | 2.181 | 0.147 | 2.328 | 1.2% |
| 150 | 2.902 | 1.851 | 0.110 | 0.109 | 0.010 | −0.001 | 1.456 | 0.165 | 1.621 | 1.8% |
| 200 | 2.246 | 1.450 | 0.093 | 0.085 | 0.008 | −0.002 | 1.093 | 0.170 | 1.263 | 2.3% |
| 300 | 1.583 | 1.034 | 0.079 | 0.060 | 0.005 | −0.002 | 0.729 | 0.169 | 0.898 | 3.5% |
| 400 | 1.244 | 0.818 | 0.075 | 0.047 | 0.003 | −0.002 | 0.547 | 0.165 | 0.712 | 4.7% |
| 500 | 1.037 | 0.685 | 0.073 | 0.038 | 0.002 | −0.002 | 0.438 | 0.160 | 0.598 | 5.9% |
| 600 | 0.896 | 0.595 | 0.074 | 0.033 | 0.001 | −0.002 | 0.365 | 0.157 | 0.521 | 7.1% |
| 750 | 0.753 | 0.503 | 0.076 | 0.027 | 0.000 | −0.002 | 0.292 | 0.152 | 0.444 | 8.9% |
| 900 | 0.656 | 0.441 | 0.079 | 0.023 | −0.001 | −0.001 | 0.243 | 0.148 | 0.392 | 10.7% |

At 300 K the principal values are 0.0756, 1.04 and 1.58, and the terms between branches give 19% of the mean. From 300 to 600 K the mean goes as T to the power −0.79, where particles with a classical heat capacity would give −1. The value at 50 K hangs on few modes, and is the least sure.

With the heat capacity C, the mean conductivity gives the diffusivity κ/C, which sets how fast a change of temperature spreads, and the effusivity √(κC), which sets how much heat a surface takes up.

| T (K) | κ (W/(m K)) | C (MJ/(m³ K)) | Diffusivity (mm²/s) | Effusivity (W √s/(m² K)) |
| --- | --- | --- | --- | --- |
| 100 | 2.33 | 1.03 | 2.26 | 1550 |
| 300 | 0.898 | 1.24 | 0.724 | 1060 |
| 600 | 0.521 | 1.27 | 0.411 | 810 |

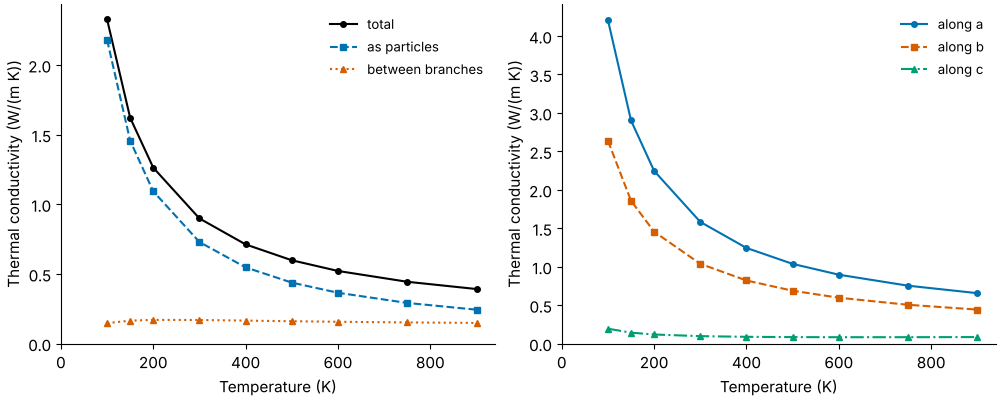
The lattice's thermal conductivity of S3, from the first run (on a mesh, with Lorentzian lines), as the mean over directions with its two parts (left), and in total along the conventional cell's axes (right).

#### Which phonons carry it

| Frequency (THz) | Particle conductivity at 300 K (mW/(m K)) |
| --- | --- |
| 0.00 to 0.41 | 54.0 |
| 0.41 to 0.82 | 199.2 |
| 0.82 to 1.23 | 81.1 |
| 1.23 to 1.64 | 140.1 |
| 1.64 to 2.05 | 105.8 |
| 2.05 to 2.46 | 64.7 |
| 2.46 to 2.87 | 20.0 |
| 2.87 to 3.28 | 27.1 |
| 3.28 to 3.69 | 9.4 |
| 3.69 to 4.10 | 7.2 |
| 4.10 to 4.51 | 1.5 |
| 4.51 to 4.92 | 0.0 |
| 4.92 to 5.33 | 0.0 |
| 5.33 to 5.74 | 0.8 |
| 5.74 to 6.15 | 2.8 |
| 6.15 to 6.56 | 3.4 |
| 6.56 to 6.97 | 2.5 |
| 6.97 to 7.38 | 5.2 |
| 7.38 to 7.79 | 4.1 |
| 7.79 to 8.20 | 0.4 |

| Mean free path up to (nm) | Share of the particle conductivity |
| --- | --- |
| 0.24 | 0.2% |
| 0.48 | 1.2% |
| 0.96 | 4.9% |
| 1.9 | 13.6% |
| 3.9 | 32.5% |
| 7.7 | 62.4% |
| 15 | 75.7% |
| 31 | 86.4% |
| 62 | 93.6% |
| 124 | 97.8% |

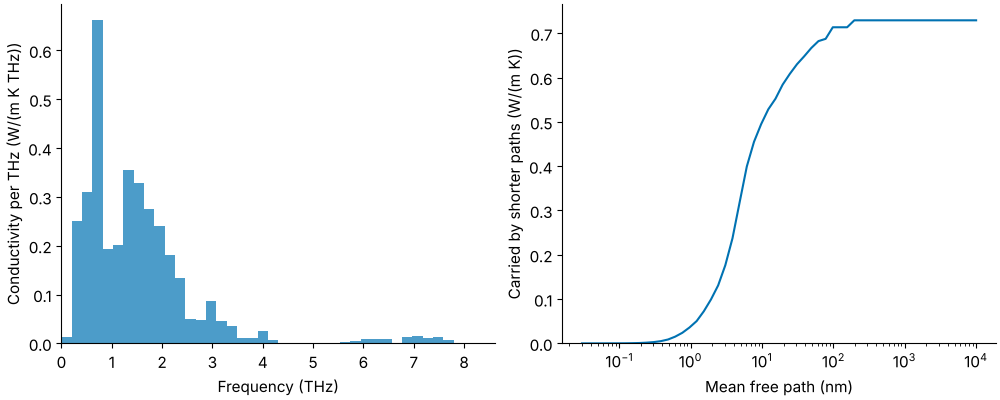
Which phonons of S3 carry the particle part of the conductivity at 300 K, by frequency (left) and accumulated over mean free path (right). Half of it comes from under 1.3 THz, and half from paths shorter than 5.5 nm.

Walls a distance L apart add a rate of about v/L to each mode. This is the mean conductivity with them, taking the terms between branches as unchanged, beside that of an isotopically pure crystal.

| T (K) | Large crystal | L = 10 nm | L = 30 nm | L = 100 nm | L = 1,000 nm | No isotopes |
| --- | --- | --- | --- | --- | --- | --- |
| 100 | 2.33 | 0.912 | 1.37 | 1.80 | 2.23 | 2.33 |
| 300 | 0.898 | 0.594 | 0.725 | 0.819 | 0.887 | 0.899 |
| 600 | 0.521 | 0.414 | 0.465 | 0.498 | 0.519 | 0.521 |

#### Convergence

At 300 K, as means over directions in W/(m K):

| Run | Wave vectors | Range of the constants (Å) | As particles | Between branches | Total |
| --- | --- | --- | --- | --- | --- |
| Main | 324 | 7.00 | 0.729 | 0.169 | 0.898 |
| Coarser mesh | 126 | 7.00 | 0.652 | 0.180 | 0.832 |
| Coarser mesh and shorter range | 126 | 5.73 | 0.693 | 0.181 | 0.874 |

The bar below also uses the test against r²SCAN+rVV10 that was made for the thermal expansion, in which the potential's harmonic forces were 0.78 times DFT's, and its anharmonic ones 0.93 times.

The runs' differences give an error bar on the mean at 300 K. Where the finer mesh gives more, what a mesh misses is taken to go as its spacing. The particle part goes as the harmonic constants to the power 3.5, over the square of the cubic ones, and the coherence roughly as the root of the harmonic ones. Scaling each set to match DFT's forces gives the last two rows.

| Source | Arithmetic | Change (W/(m K)) |
| --- | --- | --- |
| Mesh, carried on to an endless one | (0.898 − 0.832)/(∛(324/126) − 1) | 0.178 |
| Range of the constants | 0.874 − 0.832 | 0.042 |
| The potential against DFT, in the particle part | 0.729 × (0.93²/0.78^3.5 − 1) | 0.775 |
| The potential against DFT, in the coherence | 0.169 × (1/√0.78 − 1) | 0.022 |

The root of the sum of their squares is 0.797 W/(m K).

A finite mesh misses the longest sound waves, and relaxation times treat collisions that keep the crystal momentum as if they resisted the flow. Both tend to make the value too low, and leaving out four-phonon scattering and defects makes it too high.

### The polymorph's values

At 300 K the mean is 0.9 ± 0.8 W/(m K). That bar is the mean's alone, and covers the mesh and the range of the third-order constants, and the potential's difference from DFT. It doesn't cover the harmonic supercell's size, four-phonon scattering, the shift of frequencies with temperature or defects, which may matter more.

At 300 K S3 conducts 1.58, 1.04 and 0.0967 W/(m K) along its conventional axes a, b and c. Half of its particle part comes from mean free paths under 5.5 nm, and grains of 30 nm would bring the mean down to 0.725 W/(m K).

This is the lattice's part alone. If it is a metal, as in the DFT that relaxed it, the electrons carry heat too and scatter the phonons, and both are left out. For these phonons DFT's structure of S3 was relaxed afresh in PET-MAD, which changed it by −3.0% in volume and up to 0.72 Å in an atom's place. The phonons are those of the result, which can differ from the search's structure too. With the force constants interpolated between the supercell's own wave vectors, S3 has imaginary modes down to 0.08i THz, which are left out of any sum that meets them. At q = (0, 0, 1/3) in the conventional cell's reciprocal axes, interpolation gives 0.08i THz, and a supercell that holds that wave vector gives 0.09 THz. So that mode is an artefact of the interpolation. The potential has no spins, so magnetic order, its heat capacity and its coupling to the lattice are left out. For Sr in S3 43% of the rms force isn't harmonic at 600 K, so that element's motion is rough from there. No separate long-range electric term is added to the phonons, so the splitting of longitudinal from transverse optical modes is missing at Γ and rough near it. The values are for a perfect crystal, and assume that the phase survives at each temperature.



## Powder patterns and thermal motion of polymorph S3

DFT here is VASP in r²SCAN+rVV10.

The potential here is PET-MAD (pet-mad-s v1.6.0), an open one that learned r²SCAN and covers these elements. It has no spin–orbit coupling, and no bar covers that. Po is given a mass of 208.98, and the heat and damage of radioactive decay are left out.

A powder pattern is how a laboratory would recognise the phase. The lines' places follow from the cell by Bragg's law, λ = 2d sin θ, and their strengths from the structure factor F = Σ f·exp(−2π² g·U·g)·exp(2πi g·r), summed over the atoms. Here g is the reciprocal vector of length 1/d, r an atom's place, U its tensor of mean square displacements, and f its scattering strength. For X-rays f starts at the atomic number and falls with sin θ/λ, and for neutrons it's a fixed length, which doesn't grow with the atomic number. Both come from standard tables for neutral, natural atoms. The wavelength is set to λ = 1.5406 Å (copper Kα₁) throughout.

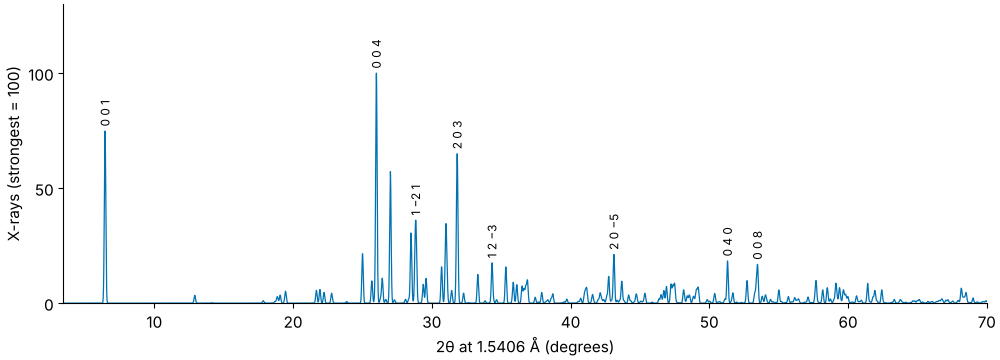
The calculated powder pattern of S3, for X-rays. Lines are given a full width of 0.12°, and some strong peaks are labelled, in the conventional cell of S3, by the reflection that adds the most at their top.

### Polymorph S3

DFT's static cell, in P1, has a = 6.850, b = 7.021 and c = 13.924 Å, with α = 89.8°, β = 86.6° and γ = 89.4°. The thermal strain comes from PET-MAD's phonons in twelve strained cells. To first order it is the elastic compliance times Σ E·γ/V, where E is a mode's energy with its zero-point part, γ its Grüneisen tensor and V the volume. At 300 K that gives 0.45%, 1.38% and −1.51% along a, b and c. The cell then has a = 6.881, b = 7.119 and c = 13.715 Å, with α = 91.5°, β = 87.4° and γ = 89.5°, which is 0.4% larger in volume. The fractional coordinates are left as DFT's.

#### Thermal motion

An atom of mass m has U = Σ E·e·e*/(m·ω²), averaged over the mesh's wave vectors and summed over the branches, where E is a mode's energy with its zero-point part and e the atom's part of its eigenvector. These come from PET-MAD's harmonic phonons, on a mesh of 12×12×6. A finite mesh misses a little of the longest waves' motion. At 300 K the distinct sites have the following, in Å², with B = 8π²U for the mean.

| Element and Wyckoff letter | x | y | z | Least U | Middle | Greatest | Mean U | B |
| --- | --- | --- | --- | --- | --- | --- | --- | --- |
| V a | 0.9638 | 0.2502 | 0.4996 | 0.0076 | 0.0138 | 0.0154 | 0.0123 | 0.97 |
| V a | 0.5369 | 0.9958 | 0.4996 | 0.0078 | 0.0134 | 0.0152 | 0.0121 | 0.96 |
| V a | 0.9628 | 0.7461 | 0.5015 | 0.0078 | 0.0130 | 0.0146 | 0.0118 | 0.93 |
| V a | 0.5185 | 0.5006 | 0.4944 | 0.0078 | 0.0126 | 0.0147 | 0.0117 | 0.92 |
| Sr a | 0.0244 | 0.0042 | 0.8804 | 0.0141 | 0.0192 | 0.0326 | 0.0220 | 1.73 |
| Sr a | 0.9956 | 0.4988 | 0.1203 | 0.0145 | 0.0199 | 0.0334 | 0.0226 | 1.79 |
| Sr a | 0.5228 | 0.5034 | 0.8773 | 0.0144 | 0.0194 | 0.0335 | 0.0224 | 1.77 |
| Sr a | 0.4841 | 0.9996 | 0.1221 | 0.0142 | 0.0196 | 0.0293 | 0.0210 | 1.66 |
| Po a | 0.6804 | 0.2476 | 0.3598 | 0.0096 | 0.0125 | 0.0148 | 0.0123 | 0.97 |
| Po a | 0.1872 | 0.5024 | 0.3761 | 0.0089 | 0.0115 | 0.0172 | 0.0125 | 0.99 |
| Po a | 0.1942 | 0.9999 | 0.3853 | 0.0092 | 0.0114 | 0.0172 | 0.0126 | 0.99 |
| Po a | 0.9832 | 0.9996 | 0.1275 | 0.0127 | 0.0164 | 0.0265 | 0.0185 | 1.46 |
| Po a | 0.3068 | 0.7472 | 0.6186 | 0.0089 | 0.0114 | 0.0171 | 0.0125 | 0.98 |
| Po a | 0.7936 | 0.5003 | 0.6353 | 0.0100 | 0.0120 | 0.0150 | 0.0123 | 0.97 |
| Po a | 0.6927 | 0.7471 | 0.3599 | 0.0100 | 0.0122 | 0.0149 | 0.0123 | 0.97 |
| Po a | 0.0270 | 0.5031 | 0.8831 | 0.0126 | 0.0169 | 0.0258 | 0.0185 | 1.46 |
| Po a | 0.3015 | 0.2436 | 0.6168 | 0.0091 | 0.0113 | 0.0172 | 0.0125 | 0.99 |
| Po a | 0.8126 | 0.0058 | 0.6391 | 0.0096 | 0.0125 | 0.0150 | 0.0124 | 0.98 |
| Po a | 0.5200 | 0.0047 | 0.8838 | 0.0127 | 0.0163 | 0.0252 | 0.0181 | 1.43 |
| Po a | 0.4928 | 0.4998 | 0.1185 | 0.0126 | 0.0171 | 0.0265 | 0.0187 | 1.48 |

| T (K) | Mean U of V | Mean U of Sr | Mean U of Po |
| --- | --- | --- | --- |
| 0 | 0.0020 | 0.0026 | 0.0013 |
| 100 | 0.0046 | 0.0077 | 0.0050 |
| 200 | 0.0082 | 0.0148 | 0.0097 |
| 300 | 0.0120 | 0.0220 | 0.0144 |
| 400 | 0.0158 | 0.0292 | 0.0192 |
| 600 | 0.0236 | 0.0438 | 0.0288 |
| 900 | 0.0352 | 0.0656 | 0.0431 |

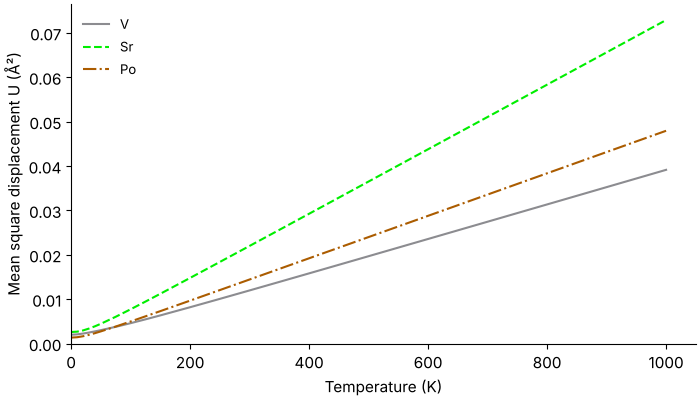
The harmonic mean square displacement along one direction in S3, averaged over directions and over each element's atoms. What remains at 0 K is zero-point motion.

#### The strongest X-ray line, worked through

For 0 0 4, d = 3.4239 Å, so 2θ = 26.00° and sin θ/λ = 0.1460 per Å. Each element's sum is over its atoms in the calculated cell of 20, and holds their phases and thermal factors.

| Element | f (electrons) | Sum, real part | Imaginary part |
| --- | --- | --- | --- |
| V | 18.80 | 3.890 | −0.120 |
| Sr | 32.33 | −3.771 | 0.000 |
| Po | 75.45 | −11.262 | −0.098 |

Adding f times each sum gives |F| = 898.6 electrons. The line's strength is |F|² times the number of equivalent reflections, 2, times the Lorentz and polarisation factor (1 + cos²2θ)/(sin²θ·cos θ) = 36.7.

#### Lines

From 2θ = 3.1° to 70°, 162 distinct reflections reach 1% of the strongest for X-rays. These are the 150 strongest. Reflections that overlap are listed apart.

| h k l | d (Å) | 2θ (°) | Equivalents | X-ray F (electrons) | X-ray strength (strongest = 100) |
| --- | --- | --- | --- | --- | --- |
| 0 0 1 | 13.6955 | 6.45 | 2 | 198.8 | 84.0 |
| 0 0 2 | 6.8478 | 12.92 | 2 | 84.3 | 3.7 |
| 1 −1 1 | 4.7072 | 18.84 | 2 | 92.7 | 2.1 |
| 1 1 1 | 4.6922 | 18.90 | 2 | 84.1 | 1.7 |
| 1 1 −1 | 4.6504 | 19.07 | 2 | 128.9 | 3.9 |
| 0 0 3 | 4.5652 | 19.43 | 2 | 100.4 | 2.3 |
| −1 1 1 | 4.5556 | 19.47 | 2 | 132.7 | 4.0 |
| 1 −1 2 | 4.0962 | 21.68 | 2 | 185.5 | 6.2 |
| 1 1 2 | 4.0488 | 21.94 | 2 | 194.1 | 6.7 |
| 1 1 −2 | 3.9954 | 22.23 | 2 | 174.6 | 5.2 |
| −1 1 2 | 3.9012 | 22.78 | 2 | 170.6 | 4.8 |
| 0 2 0 | 3.5582 | 25.01 | 2 | 423.3 | 24.1 |
| 0 2 −1 | 3.4669 | 25.67 | 2 | 291.7 | 10.8 |
| 1 −1 3 | 3.4354 | 25.91 | 2 | 139.3 | 2.4 |
| 0 0 4 | 3.4239 | 26.00 | 2 | 898.6 | 100.0 |
| 0 2 1 | 3.4213 | 26.02 | 2 | 316.8 | 12.4 |
| 1 1 3 | 3.3855 | 26.30 | 2 | 135.3 | 2.2 |
| 2 0 1 | 3.3698 | 26.43 | 2 | 317.3 | 12.0 |
| 1 1 −3 | 3.3387 | 26.68 | 2 | 124.4 | 1.8 |
| 2 0 −1 | 3.2981 | 27.01 | 2 | 749.1 | 64.1 |
| −1 1 3 | 3.2636 | 27.30 | 2 | 120.5 | 1.6 |
| 1 2 0 | 3.1731 | 28.10 | 2 | 134.4 | 1.9 |
| 1 −2 0 | 3.1469 | 28.34 | 2 | 135.1 | 1.9 |
| 2 0 2 | 3.1293 | 28.50 | 2 | 575.6 | 33.8 |
| 1 −2 1 | 3.0975 | 28.80 | 2 | 462.0 | 21.3 |
| 1 2 −1 | 3.0934 | 28.84 | 2 | 312.9 | 9.7 |
| 1 2 1 | 3.0890 | 28.88 | 2 | 458.7 | 20.9 |
| −1 2 1 | 3.0374 | 29.38 | 2 | 310.0 | 9.2 |
| 2 0 −2 | 3.0170 | 29.59 | 2 | 357.0 | 12.0 |
| 1 −2 2 | 2.9094 | 30.71 | 2 | 451.5 | 17.7 |
| 1 2 −2 | 2.8825 | 31.00 | 2 | 616.0 | 32.3 |
| 1 2 2 | 2.8755 | 31.08 | 2 | 443.2 | 16.6 |
| 0 2 −3 | 2.8442 | 31.43 | 2 | 273.1 | 6.2 |
| −1 2 2 | 2.8119 | 31.80 | 2 | 610.3 | 30.0 |
| 2 0 3 | 2.8079 | 31.85 | 2 | 791.4 | 50.3 |
| 0 2 3 | 2.7702 | 32.29 | 2 | 250.1 | 4.9 |
| 2 0 −3 | 2.6874 | 33.31 | 2 | 438.5 | 14.0 |
| 1 −2 3 | 2.6471 | 33.83 | 2 | 127.4 | 1.1 |
| 1 2 −3 | 2.6094 | 34.34 | 2 | 534.4 | 19.5 |
| 1 0 5 | 2.5854 | 34.67 | 2 | 157.7 | 1.7 |
| −1 2 3 | 2.5382 | 35.33 | 2 | 524.6 | 17.6 |
| 0 2 −4 | 2.5014 | 35.87 | 2 | 396.7 | 9.8 |
| 2 2 0 | 2.4846 | 36.12 | 2 | 371.9 | 8.5 |
| 2 −2 0 | 2.4595 | 36.50 | 2 | 369.8 | 8.2 |
| 2 2 1 | 2.4507 | 36.64 | 2 | 332.3 | 6.5 |
| 2 −2 1 | 2.4428 | 36.76 | 2 | 337.3 | 6.7 |
| 2 2 −1 | 2.4387 | 36.83 | 2 | 200.7 | 2.4 |
| 0 2 4 | 2.4343 | 36.89 | 2 | 414.1 | 10.0 |
| −2 2 1 | 2.3994 | 37.45 | 2 | 226.4 | 2.9 |
| 1 −2 4 | 2.3706 | 37.92 | 2 | 289.0 | 4.6 |
| 2 2 2 | 2.3461 | 38.33 | 2 | 153.7 | 1.3 |
| 1 2 −4 | 2.3310 | 38.59 | 2 | 199.4 | 2.1 |
| 1 2 4 | 2.3236 | 38.72 | 2 | 282.4 | 4.2 |
| −1 2 4 | 2.2668 | 39.73 | 2 | 195.5 | 1.9 |
| 2 −2 3 | 2.2133 | 40.73 | 2 | 217.3 | 2.2 |
| 0 2 −5 | 2.1996 | 41.00 | 2 | 279.2 | 3.6 |
| 1 0 6 | 2.1964 | 41.06 | 2 | 181.2 | 1.5 |
| 2 2 3 | 2.1952 | 41.08 | 2 | 233.2 | 2.5 |
| 2 0 5 | 2.1912 | 41.16 | 2 | 358.2 | 5.9 |
| 2 2 −3 | 2.1696 | 41.59 | 2 | 289.4 | 3.7 |
| 1 −3 2 | 2.1508 | 41.97 | 2 | 162.4 | 1.2 |
| 0 2 5 | 2.1425 | 42.14 | 2 | 294.9 | 3.8 |
| 1 0 −6 | 2.1373 | 42.25 | 2 | 198.9 | 1.7 |
| 1 3 2 | 2.1302 | 42.40 | 2 | 162.3 | 1.1 |
| −2 2 3 | 2.1202 | 42.61 | 2 | 286.0 | 3.5 |
| 1 −2 5 | 2.1136 | 42.75 | 2 | 531.1 | 11.9 |
| 1 −1 6 | 2.1124 | 42.77 | 2 | 172.4 | 1.2 |
| 2 0 −5 | 2.0959 | 43.13 | 2 | 755.6 | 23.5 |
| 1 1 6 | 2.0853 | 43.36 | 2 | 182.9 | 1.4 |
| 1 2 −5 | 2.0767 | 43.54 | 2 | 178.4 | 1.3 |
| 1 2 5 | 2.0701 | 43.69 | 2 | 515.9 | 10.7 |
| 2 −2 4 | 2.0481 | 44.19 | 2 | 317.9 | 3.9 |
| 2 2 4 | 2.0244 | 44.73 | 2 | 314.0 | 3.7 |
| −1 2 5 | 2.0216 | 44.80 | 2 | 171.4 | 1.1 |
| 2 2 −4 | 1.9977 | 45.36 | 2 | 347.2 | 4.4 |
| 0 0 7 | 1.9565 | 46.37 | 2 | 242.2 | 2.1 |
| −2 2 4 | 1.9506 | 46.52 | 2 | 342.4 | 4.1 |
| 2 0 6 | 1.9427 | 46.72 | 2 | 414.1 | 5.9 |
| 3 2 0 | 1.9353 | 46.91 | 2 | 489.2 | 8.2 |
| 3 2 1 | 1.9226 | 47.24 | 2 | 515.4 | 8.9 |
| 3 −2 0 | 1.9175 | 47.37 | 2 | 491.7 | 8.1 |
| 3 −2 1 | 1.9129 | 47.49 | 2 | 520.9 | 9.0 |
| 1 −2 6 | 1.8885 | 48.15 | 2 | 440.4 | 6.2 |
| 2 −2 5 | 1.8787 | 48.41 | 2 | 318.4 | 3.2 |
| 3 2 2 | 1.8740 | 48.54 | 2 | 246.5 | 1.9 |
| 3 −2 2 | 1.8723 | 48.59 | 2 | 247.6 | 1.9 |
| 2 0 −6 | 1.8627 | 48.86 | 2 | 309.9 | 3.0 |
| 1 2 −6 | 1.8558 | 49.05 | 2 | 408.4 | 5.1 |
| 2 2 5 | 1.8532 | 49.12 | 2 | 313.9 | 3.0 |
| 1 2 6 | 1.8501 | 49.21 | 2 | 424.6 | 5.5 |
| 2 2 −5 | 1.8276 | 49.86 | 2 | 222.6 | 1.5 |
| −1 2 6 | 1.8095 | 50.39 | 2 | 394.7 | 4.5 |
| −2 2 5 | 1.7850 | 51.13 | 2 | 252.9 | 1.8 |
| 0 4 0 | 1.7791 | 51.31 | 2 | 860.4 | 20.6 |
| 3 2 −3 | 1.7668 | 51.70 | 2 | 424.3 | 4.9 |
| −3 2 3 | 1.7355 | 52.70 | 2 | 420.1 | 4.6 |
| 2 0 7 | 1.7346 | 52.73 | 2 | 463.7 | 5.6 |
| 0 2 −7 | 1.7345 | 52.73 | 2 | 213.5 | 1.2 |
| 4 0 0 | 1.7184 | 53.27 | 2 | 389.3 | 3.9 |
| 4 0 1 | 1.7147 | 53.39 | 2 | 562.8 | 8.0 |
| 3 −2 4 | 1.7120 | 53.48 | 2 | 379.3 | 3.6 |
| 0 0 8 | 1.7119 | 53.48 | 2 | 724.4 | 13.3 |
| 3 2 4 | 1.7022 | 53.81 | 2 | 366.7 | 3.4 |
| 4 0 −1 | 1.6955 | 54.04 | 2 | 296.1 | 2.2 |
| 4 0 2 | 1.6849 | 54.41 | 2 | 273.6 | 1.8 |
| 3 2 −4 | 1.6679 | 55.01 | 2 | 341.1 | 2.8 |
| 2 0 −7 | 1.6679 | 55.01 | 2 | 255.0 | 1.5 |
| 1 2 −7 | 1.6678 | 55.02 | 2 | 282.9 | 1.9 |
| 4 0 −2 | 1.6490 | 55.70 | 2 | 371.0 | 3.2 |
| −3 2 4 | 1.6366 | 56.16 | 2 | 334.9 | 2.5 |
| 4 0 3 | 1.6329 | 56.29 | 2 | 220.9 | 1.1 |
| −1 2 7 | 1.6291 | 56.44 | 2 | 269.5 | 1.6 |
| 3 −2 5 | 1.6113 | 57.12 | 2 | 346.8 | 2.6 |
| 3 2 5 | 1.5985 | 57.62 | 2 | 333.5 | 2.4 |
| 0 4 −4 | 1.5966 | 57.69 | 2 | 691.9 | 10.2 |
| 4 0 −3 | 1.5846 | 58.17 | 2 | 556.3 | 6.5 |
| 2 4 −1 | 1.5766 | 58.50 | 2 | 558.7 | 6.4 |
| 2 4 1 | 1.5754 | 58.54 | 2 | 243.4 | 1.2 |
| 4 0 4 | 1.5647 | 58.99 | 2 | 242.9 | 1.2 |
| 0 4 4 | 1.5614 | 59.12 | 2 | 663.9 | 8.9 |
| 0 2 −8 | 1.5593 | 59.21 | 2 | 351.3 | 2.5 |
| −2 4 1 | 1.5553 | 59.38 | 2 | 585.2 | 6.8 |
| 4 2 0 | 1.5535 | 59.45 | 2 | 292.5 | 1.7 |
| 2 −4 2 | 1.5488 | 59.65 | 2 | 423.2 | 3.5 |
| 4 2 1 | 1.5487 | 59.65 | 2 | 284.5 | 1.6 |
| 2 4 −2 | 1.5467 | 59.74 | 2 | 297.4 | 1.7 |
| 2 4 2 | 1.5445 | 59.83 | 2 | 442.6 | 3.8 |
| 4 −2 0 | 1.5413 | 59.97 | 2 | 305.9 | 1.8 |
| 4 −2 1 | 1.5406 | 60.00 | 2 | 268.5 | 1.4 |
| 0 2 8 | 1.5265 | 60.61 | 2 | 371.6 | 2.6 |
| −2 4 2 | 1.5187 | 60.96 | 2 | 262.4 | 1.3 |
| 2 −4 3 | 1.5086 | 61.41 | 2 | 627.9 | 7.3 |
| 4 0 −4 | 1.5085 | 61.41 | 2 | 333.0 | 2.1 |
| 2 4 −3 | 1.5001 | 61.79 | 2 | 336.4 | 2.1 |
| 2 4 3 | 1.4971 | 61.93 | 2 | 578.7 | 6.1 |
| 4 0 5 | 1.4865 | 62.42 | 2 | 589.4 | 6.2 |
| −2 4 3 | 1.4674 | 63.33 | 2 | 313.6 | 1.7 |
| 4 2 −3 | 1.4577 | 63.80 | 2 | 260.5 | 1.2 |
| 4 −2 4 | 1.4340 | 64.98 | 2 | 261.8 | 1.1 |
| 4 0 6 | 1.4039 | 66.55 | 2 | 265.6 | 1.1 |
| 2 2 −8 | 1.4006 | 66.73 | 2 | 308.3 | 1.5 |
| 1 −2 9 | 1.3947 | 67.05 | 2 | 306.2 | 1.4 |
| −4 2 4 | 1.3785 | 67.94 | 2 | 275.7 | 1.1 |
| 2 4 −5 | 1.3748 | 68.15 | 2 | 592.0 | 5.2 |
| 4 −2 5 | 1.3745 | 68.17 | 2 | 310.1 | 1.4 |
| −2 2 8 | 1.3724 | 68.29 | 2 | 303.7 | 1.4 |
| 1 2 9 | 1.3704 | 68.40 | 2 | 287.2 | 1.2 |
| 4 2 5 | 1.3687 | 68.50 | 2 | 336.1 | 1.7 |
| 2 0 −9 | 1.3685 | 68.51 | 2 | 468.6 | 3.2 |
| 3 2 −7 | 1.3599 | 69.01 | 2 | 415.0 | 2.5 |

### Limits

As a test, six supercells were drawn from the harmonic phonons' own distribution of displacements, with zero-point motion. This is the rms force that the harmonic constants miss in them, as a share of the whole, at the first of 100, 300 and 600 K where it passes 40%. A large share need not shift an element's mean frequency much.

| T (K) | All atoms of S3 | V | Sr | Po |
| --- | --- | --- | --- | --- |
| 600 | 35% | 32% | 43% | 34% |

Texture, absorption, anomalous scattering and diffuse scattering are left out. The peaks' angles have no error bar, since PET-MAD's relaxed structure is too far from DFT's for their lines to be compared. For these phonons DFT's structure of S3 was relaxed afresh in PET-MAD, which changed it by −3.0% in volume and up to 0.72 Å in an atom's place. Only the thermal motion and expansion come from the result, which can differ from the search's structure too. With the force constants interpolated between the supercell's own wave vectors, S3 has imaginary modes down to 0.08i THz, which are left out of any sum that meets them. At q = (0, 0, 1/3) in the conventional cell's reciprocal axes, interpolation gives 0.08i THz, and a supercell that holds that wave vector gives 0.09 THz. So that mode is an artefact of the interpolation. For Sr in S3 43% of the rms force isn't harmonic at 600 K, so that element's motion is rough from there. No separate long-range electric term is added to the phonons, so the splitting of longitudinal from transverse optical modes is missing at Γ and rough near it. No neutron scattering length is tabulated for Po in pymatgen, so there is no neutron pattern.

The expansion behind the warm cell proved to hang on the size of the strains used to find it, so that cell and its lines' angles are rough.

## Local structure and the atoms' vibrations of polymorph S3

The potential here is PET-MAD (pet-mad-s v1.6.0), an open one that learned r²SCAN and covers these elements. It has no spin–orbit coupling, and no bar covers that. Po is given a mass of 208.98, and the heat and damage of radioactive decay are left out.

Total scattering and X-ray absorption fine structure see distances between atoms, blurred by vibration. Neighbours tend to move together, so the blur is less than their separate motions would give. For two atoms joined by the unit vector d, the mean square relative displacement is σ² = d·U₁·d + d·U₂·d − 2⟨(d·u₁)(d·u₂)⟩, where U is an atom's own mean square displacement and the last term is summed over all the phonons with their phases.

### Polymorph S3

The phonons are PET-MAD's, from a supercell of 160 atoms and a mesh of 12×12×6 wave vectors. Distances are those of its static structure, with no thermal expansion.

#### Near contacts

Each row is a set of contacts that symmetry makes equal, in the first shell of its two elements. Two elements are listed if their shortest distance is within 1.25 times the larger of their nearest-neighbour distances. A shell ends at the widest gap in their distances that begins within 1.35 times the shortest. σ² is in Å². The last column is the share of the two atoms' separate motion at 300 K that their moving together removes.

| Pair | Length (Å) | In the primitive cell | σ² at 20 K | σ² at 100 K | σ² at 200 K | σ² at 300 K | σ² at 450 K | σ² at 600 K | Correlation |
| --- | --- | --- | --- | --- | --- | --- | --- | --- | --- |
| V–V | 3.023 | 1 | 0.0034 | 0.0044 | 0.0068 | 0.0096 | 0.0139 | 0.0184 | 53% |
| V–V | 3.036 | 1 | 0.0034 | 0.0044 | 0.0068 | 0.0095 | 0.0139 | 0.0183 | 48% |
| V–V | 3.038 | 1 | 0.0034 | 0.0044 | 0.0068 | 0.0096 | 0.0140 | 0.0184 | 47% |
| V–V | 3.054 | 1 | 0.0034 | 0.0044 | 0.0068 | 0.0096 | 0.0140 | 0.0184 | 51% |
| V–V | 3.449 | 1 | 0.0048 | 0.0079 | 0.0137 | 0.0199 | 0.0295 | 0.0391 | 26% |
| V–V | 3.450 | 1 | 0.0046 | 0.0074 | 0.0127 | 0.0185 | 0.0272 | 0.0361 | 29% |
| V–V | 3.482 | 1 | 0.0047 | 0.0075 | 0.0130 | 0.0188 | 0.0278 | 0.0369 | 27% |
| V–V | 3.483 | 1 | 0.0048 | 0.0080 | 0.0140 | 0.0203 | 0.0300 | 0.0398 | 24% |
| V–Po | 2.697 | 1 | 0.0019 | 0.0023 | 0.0034 | 0.0047 | 0.0068 | 0.0090 | 81% |
| V–Po | 2.698 | 1 | 0.0019 | 0.0023 | 0.0034 | 0.0047 | 0.0068 | 0.0090 | 81% |
| V–Po | 2.700 | 1 | 0.0019 | 0.0023 | 0.0035 | 0.0048 | 0.0070 | 0.0092 | 81% |
| V–Po | 2.702 | 1 | 0.0019 | 0.0023 | 0.0035 | 0.0048 | 0.0070 | 0.0092 | 80% |
| V–Po | 2.709 | 1 | 0.0020 | 0.0024 | 0.0036 | 0.0050 | 0.0073 | 0.0096 | 80% |
| V–Po | 2.710 | 1 | 0.0021 | 0.0025 | 0.0037 | 0.0052 | 0.0075 | 0.0098 | 81% |
| V–Po | 2.711 | 1 | 0.0021 | 0.0025 | 0.0037 | 0.0051 | 0.0074 | 0.0098 | 81% |
| V–Po | 2.712 | 1 | 0.0020 | 0.0025 | 0.0037 | 0.0051 | 0.0074 | 0.0098 | 80% |
| V–Po | 2.713 | 1 | 0.0020 | 0.0024 | 0.0036 | 0.0051 | 0.0074 | 0.0097 | 81% |
| V–Po | 2.714 | 1 | 0.0020 | 0.0025 | 0.0037 | 0.0051 | 0.0074 | 0.0097 | 81% |
| V–Po | 2.715 | 1 | 0.0021 | 0.0025 | 0.0037 | 0.0052 | 0.0076 | 0.0100 | 81% |
| V–Po | 2.715 | 1 | 0.0020 | 0.0024 | 0.0036 | 0.0050 | 0.0073 | 0.0096 | 81% |
| V–Po | 2.805 | 1 | 0.0024 | 0.0032 | 0.0052 | 0.0074 | 0.0108 | 0.0143 | 70% |
| V–Po | 2.812 | 1 | 0.0024 | 0.0032 | 0.0052 | 0.0074 | 0.0109 | 0.0144 | 70% |
| V–Po | 2.815 | 1 | 0.0023 | 0.0031 | 0.0050 | 0.0072 | 0.0105 | 0.0138 | 68% |
| V–Po | 2.819 | 1 | 0.0024 | 0.0033 | 0.0054 | 0.0077 | 0.0113 | 0.0149 | 68% |
| V–Po | 2.819 | 1 | 0.0024 | 0.0032 | 0.0051 | 0.0073 | 0.0107 | 0.0141 | 68% |
| V–Po | 2.821 | 1 | 0.0024 | 0.0033 | 0.0054 | 0.0076 | 0.0112 | 0.0148 | 69% |
| V–Po | 2.828 | 1 | 0.0024 | 0.0032 | 0.0052 | 0.0075 | 0.0109 | 0.0144 | 70% |
| V–Po | 2.833 | 1 | 0.0024 | 0.0033 | 0.0053 | 0.0075 | 0.0110 | 0.0146 | 70% |
| V–Po | 2.935 | 1 | 0.0023 | 0.0033 | 0.0054 | 0.0076 | 0.0112 | 0.0148 | 62% |
| V–Po | 2.942 | 1 | 0.0024 | 0.0034 | 0.0055 | 0.0079 | 0.0116 | 0.0153 | 61% |
| V–Po | 2.962 | 1 | 0.0024 | 0.0035 | 0.0058 | 0.0083 | 0.0122 | 0.0161 | 62% |
| V–Po | 2.971 | 1 | 0.0024 | 0.0036 | 0.0060 | 0.0086 | 0.0127 | 0.0168 | 60% |
| Sr–Po | 3.319 | 1 | 0.0024 | 0.0038 | 0.0067 | 0.0098 | 0.0146 | 0.0194 | 64% |
| Sr–Po | 3.323 | 1 | 0.0024 | 0.0039 | 0.0068 | 0.0100 | 0.0148 | 0.0196 | 64% |
| Sr–Po | 3.324 | 1 | 0.0024 | 0.0039 | 0.0069 | 0.0101 | 0.0149 | 0.0198 | 63% |
| Sr–Po | 3.327 | 2 | 0.0024 | 0.0039 | 0.0069 | 0.0101 | 0.0150 | 0.0200 | 63% |
| Sr–Po | 3.330 | 1 | 0.0025 | 0.0040 | 0.0071 | 0.0103 | 0.0153 | 0.0204 | 62% |
| Sr–Po | 3.334 | 1 | 0.0025 | 0.0040 | 0.0072 | 0.0105 | 0.0155 | 0.0206 | 62% |
| Sr–Po | 3.339 | 1 | 0.0025 | 0.0041 | 0.0072 | 0.0105 | 0.0156 | 0.0207 | 61% |
| Sr–Po | 3.362 | 1 | 0.0030 | 0.0053 | 0.0097 | 0.0143 | 0.0212 | 0.0282 | 76% |
| Sr–Po | 3.375 | 1 | 0.0031 | 0.0055 | 0.0101 | 0.0149 | 0.0221 | 0.0294 | 75% |
| Sr–Po | 3.382 | 1 | 0.0031 | 0.0055 | 0.0100 | 0.0147 | 0.0219 | 0.0292 | 73% |
| Sr–Po | 3.388 | 1 | 0.0032 | 0.0058 | 0.0106 | 0.0156 | 0.0233 | 0.0310 | 73% |
| Sr–Po | 3.460 | 1 | 0.0033 | 0.0063 | 0.0117 | 0.0173 | 0.0258 | 0.0343 | 53% |
| Sr–Po | 3.463 | 1 | 0.0033 | 0.0065 | 0.0120 | 0.0177 | 0.0264 | 0.0351 | 52% |
| Sr–Po | 3.466 | 1 | 0.0033 | 0.0065 | 0.0120 | 0.0177 | 0.0263 | 0.0350 | 51% |
| Sr–Po | 3.467 | 1 | 0.0033 | 0.0065 | 0.0121 | 0.0179 | 0.0267 | 0.0355 | 50% |
| Sr–Po | 3.468 | 1 | 0.0033 | 0.0065 | 0.0121 | 0.0178 | 0.0266 | 0.0354 | 50% |
| Sr–Po | 3.468 | 1 | 0.0033 | 0.0064 | 0.0118 | 0.0175 | 0.0260 | 0.0346 | 51% |
| Sr–Po | 3.471 | 1 | 0.0034 | 0.0067 | 0.0124 | 0.0183 | 0.0273 | 0.0363 | 50% |
| Sr–Po | 3.474 | 1 | 0.0034 | 0.0067 | 0.0125 | 0.0184 | 0.0274 | 0.0365 | 50% |
| Sr–Po | 4.041 | 1 | 0.0043 | 0.0113 | 0.0216 | 0.0321 | 0.0480 | 0.0639 | 20% |
| Sr–Po | 4.050 | 1 | 0.0041 | 0.0103 | 0.0196 | 0.0292 | 0.0436 | 0.0581 | 23% |
| Sr–Po | 4.061 | 1 | 0.0045 | 0.0120 | 0.0230 | 0.0342 | 0.0512 | 0.0681 | 19% |
| Sr–Po | 4.070 | 1 | 0.0043 | 0.0113 | 0.0216 | 0.0321 | 0.0480 | 0.0639 | 19% |
| Sr–Po | 4.073 | 1 | 0.0044 | 0.0117 | 0.0224 | 0.0334 | 0.0499 | 0.0664 | 20% |
| Sr–Po | 4.094 | 1 | 0.0040 | 0.0099 | 0.0189 | 0.0281 | 0.0419 | 0.0558 | 24% |
| Sr–Po | 4.101 | 1 | 0.0051 | 0.0145 | 0.0280 | 0.0417 | 0.0623 | 0.0830 | 13% |
| Sr–Po | 4.102 | 1 | 0.0051 | 0.0145 | 0.0280 | 0.0417 | 0.0624 | 0.0831 | 13% |
| Sr–Po | 4.113 | 1 | 0.0044 | 0.0116 | 0.0223 | 0.0331 | 0.0495 | 0.0659 | 19% |
| Sr–Po | 4.117 | 1 | 0.0043 | 0.0113 | 0.0216 | 0.0322 | 0.0481 | 0.0641 | 20% |
| Sr–Po | 4.164 | 1 | 0.0048 | 0.0129 | 0.0249 | 0.0371 | 0.0555 | 0.0739 | 15% |
| Sr–Po | 4.175 | 1 | 0.0051 | 0.0143 | 0.0277 | 0.0413 | 0.0617 | 0.0822 | 11% |

Where a shell is narrow, a measurement sees its thermal σ² and the static variance of its lengths added together. By kind, and split at any gap of over 0.2 Å, these are:

| Pair | Contacts in the primitive cell | Mean length (Å) | Static variance (Å²) | Thermal σ² at 20 K (Å²) | At 300 K | Range of lengths (Å) | Range of σ² at 300 K |
| --- | --- | --- | --- | --- | --- | --- | --- |
| V–V from 3.02 Å | 4 | 3.038 | 0.0001 | 0.0034 | 0.0096 | 3.023 to 3.054 | 0.0095 to 0.0096 |
| V–V from 3.45 Å | 4 | 3.466 | 0.0003 | 0.0047 | 0.0194 | 3.449 to 3.483 | 0.0185 to 0.0203 |
| V–Po | 24 | 2.786 | 0.0081 | 0.0022 | 0.0063 | 2.697 to 2.971 | 0.0047 to 0.0086 |
| Sr–Po from 3.32 Å | 20 | 3.393 | 0.0040 | 0.0029 | 0.0142 | 3.319 to 3.474 | 0.0098 to 0.0184 |
| Sr–Po from 4.04 Å | 12 | 4.097 | 0.0016 | 0.0045 | 0.0347 | 4.041 to 4.175 | 0.0281 to 0.0417 |

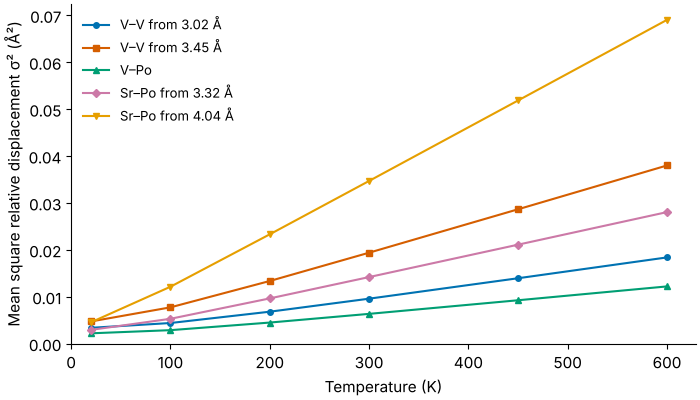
The mean σ² of each kind of near contact in S3. A stiff bond has a small value that rises slowly.

#### Pair distribution

Every pair within 13.5 Å adds a Gaussian of variance σ² at its distance. With ρᵢⱼ(r) the pairs of two elements per Å and per atom, each counted from both of its atoms, ρ the atoms per Å³ and w an element's weight, G(r) = Σ wᵢ·wⱼ·ρᵢⱼ(r)/(⟨w⟩²·r) − 4πr·ρ. Here ρ = 1/32.406. For X-rays w is taken as the atomic number. At 300 K, in 1/Å²:

| r (Å) | X-rays |
| --- | --- |
| 1.20 | −0.47 |
| 1.30 | −0.50 |
| 1.40 | −0.54 |
| 1.50 | −0.58 |
| 1.60 | −0.62 |
| 1.70 | −0.66 |
| 1.80 | −0.70 |
| 1.90 | −0.74 |
| 2.00 | −0.78 |
| 2.10 | −0.81 |
| 2.20 | −0.85 |
| 2.30 | −0.89 |
| 2.40 | −0.93 |
| 2.50 | −0.95 |
| 2.60 | −0.58 |
| 2.70 | 0.45 |
| 2.80 | 0.14 |
| 2.90 | −0.41 |
| 3.00 | −0.77 |
| 3.10 | −0.96 |
| 3.20 | −0.59 |
| 3.30 | 0.48 |
| 3.40 | 1.61 |
| 3.50 | 1.72 |
| 3.60 | 1.20 |
| 3.70 | 1.48 |
| 3.80 | 1.61 |
| 3.90 | 0.69 |
| 4.00 | 0.19 |
| 4.10 | 0.56 |
| 4.20 | 0.79 |
| 4.30 | 0.50 |
| 4.40 | 0.28 |
| 4.50 | 0.18 |
| 4.60 | −0.08 |
| 4.70 | −0.05 |
| 4.80 | −0.08 |
| 4.90 | −0.57 |
| 5.00 | −1.21 |
| 5.10 | −1.53 |
| 5.20 | −1.41 |
| 5.30 | −0.79 |
| 5.40 | 0.29 |
| 5.50 | 0.93 |
| 5.60 | 0.44 |
| 5.70 | −0.54 |
| 5.80 | −1.17 |
| 5.90 | −1.25 |
| 6.00 | −0.70 |
| 6.10 | 0.36 |
| 6.20 | 1.08 |
| 6.30 | 0.93 |
| 6.40 | 0.60 |
| 6.50 | 0.80 |
| 6.60 | 1.08 |
| 6.70 | 0.44 |
| 6.80 | −0.47 |
| 6.90 | −0.56 |
| 7.00 | −0.31 |
| 7.10 | −0.20 |
| 7.20 | −0.17 |
| 7.30 | 0.07 |
| 7.40 | 0.68 |
| 7.50 | 0.93 |
| 7.60 | 0.21 |
| 7.70 | −0.70 |
| 7.80 | −1.01 |
| 7.90 | −0.71 |
| 8.00 | 0.08 |

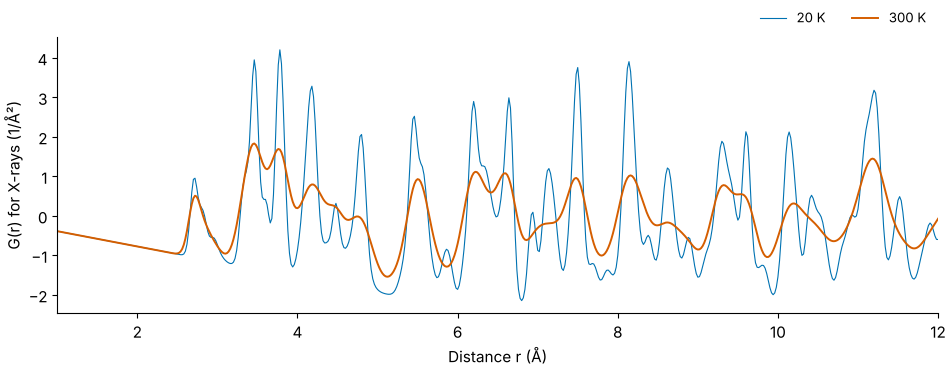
The reduced pair distribution function of S3 at 20 and 300 K, weighted for X-rays. The peaks' widths come from harmonic vibration alone, with no instrument's blur.

#### Kinetic energies and isotopes

An atom's kinetic energy K is half of its share of every mode's energy, and its mean force constant is its mass times its mean square angular frequency. K exceeds the classical 3kT/2 by an amount that, when hot, goes as the force constant over the mass, so among one element's sites the stiffest draws the heavy isotopes most. Modes too soft to count elsewhere are given their classical energy here. For a nominal isotope one unit heavier than the element's mean mass m, whether or not it has one, ln β = (K/kT − 3/2)/(m + 1), to first order in the mass. For the first site below at 300 K that is (42.153/25.852 − 1.5)/(50.94 + 1) = 2.51×10⁻³. Between two phases at equilibrium the difference of their 1000 ln β is the vibrational part of the fractionation, per thousand. In the heaviest elements the nucleus's size matters more.

| Element | Atoms | Nearest neighbour (Å) | K at 20 K (meV) | K at 300 K | K at 600 K | Force constant (N/m) | 1000 ln β at 300 K | At 600 K |
| --- | --- | --- | --- | --- | --- | --- | --- | --- |
| V | 1 | 2.700 | 19.329 | 42.153 | 79.270 | 139 | 2.51 | 0.64 |
| V | 1 | 2.702 | 19.337 | 42.150 | 79.268 | 139 | 2.51 | 0.64 |
| V | 1 | 2.697 | 19.616 | 42.246 | 79.317 | 143 | 2.58 | 0.66 |
| V | 1 | 2.698 | 19.593 | 42.233 | 79.310 | 142 | 2.57 | 0.65 |
| Sr | 1 | 3.327 | 8.582 | 39.468 | 77.902 | 48 | 0.30 | 0.08 |
| Sr | 1 | 3.323 | 8.570 | 39.466 | 77.901 | 48 | 0.30 | 0.08 |
| Sr | 1 | 3.319 | 8.593 | 39.471 | 77.904 | 48 | 0.30 | 0.08 |
| Sr | 1 | 3.324 | 8.661 | 39.476 | 77.906 | 49 | 0.30 | 0.08 |
| Po | 1 | 2.700 | 8.228 | 39.488 | 77.913 | 119 | not calculated | not calculated |
| Po | 1 | 2.815 | 7.574 | 39.318 | 77.827 | 90 | not calculated | not calculated |
| Po | 1 | 2.812 | 7.534 | 39.312 | 77.824 | 89 | not calculated | not calculated |
| Po | 1 | 3.324 | 5.995 | 39.112 | 77.723 | 55 | not calculated | not calculated |
| Po | 1 | 2.819 | 7.591 | 39.321 | 77.828 | 90 | not calculated | not calculated |
| Po | 1 | 2.698 | 8.233 | 39.486 | 77.913 | 118 | not calculated | not calculated |
| Po | 1 | 2.697 | 8.232 | 39.488 | 77.913 | 119 | not calculated | not calculated |
| Po | 1 | 3.319 | 6.054 | 39.120 | 77.727 | 57 | not calculated | not calculated |
| Po | 1 | 2.805 | 7.553 | 39.315 | 77.826 | 89 | not calculated | not calculated |
| Po | 1 | 2.702 | 8.201 | 39.482 | 77.910 | 118 | not calculated | not calculated |
| Po | 1 | 3.327 | 6.000 | 39.112 | 77.724 | 56 | not calculated | not calculated |
| Po | 1 | 3.323 | 6.019 | 39.116 | 77.725 | 56 | not calculated | not calculated |

### Limits

As a test, six supercells were drawn from the harmonic phonons' own distribution of displacements, with zero-point motion. This is the rms force that the harmonic constants miss in them, as a share of the whole, at the first of 100, 300 and 600 K where it passes 40%. A large share need not shift an element's mean frequency much.

| T (K) | All atoms of S3 | V | Sr | Po |
| --- | --- | --- | --- | --- |
| 600 | 35% | 32% | 43% | 34% |

The motion is harmonic, so the peaks are symmetric. These values have no error bar of their own. For these phonons DFT's structure of S3 was relaxed afresh in PET-MAD, which changed it by −3.0% in volume and up to 0.72 Å in an atom's place. The phonons are those of the result, which can differ from the search's structure too. With the force constants interpolated between the supercell's own wave vectors, S3 has imaginary modes down to 0.08i THz, which are left out of any sum that meets them. At q = (0, 0, 1/3) in the conventional cell's reciprocal axes, interpolation gives 0.08i THz, and a supercell that holds that wave vector gives 0.09 THz. So that mode is an artefact of the interpolation. The potential has no spins, so magnetic order, its heat capacity and its coupling to the lattice are left out. For Sr in S3 43% of the rms force isn't harmonic at 600 K, so that element's motion is rough from there. No separate long-range electric term is added to the phonons, so the splitting of longitudinal from transverse optical modes is missing at Γ and rough near it. No neutron scattering length is tabulated for Po in pymatgen, so no G(r) is given for neutrons.

## Optical properties of SrVPo3 in polymorph S3

It is one ordered structure, in space group P1.

#### Set-up

The cell has 20 atoms, and these vectors in Å, which fix the axes x, y and z and all fractional coordinates: a₁ = (6.8500, 0.0000, 0.0000); a₂ = (0.0717, 7.0210, 0.0000); a₃ = (0.8378, 0.0469, 13.8983). The ground state is that of r²SCAN+rVV10 in VASP, at 600 eV on a 5×5×3 mesh, with 308 valence electrons. A Hubbard U − J of 2.2 eV on the d shell of V is added, as calculated in VASP for this composition, chosen within the range tried to match HSE06's moment, and the structure is kept as it was relaxed, without a U and with the relaxation's own spins. That relaxation ended with no gap. The spins are in the lowest collinear order that was found for a cell of 20 atoms, with all parallel.

```
       N       E                     dE             d eps       ncg     rms          rms(c)
DAV:   1     0.993756394198E+04    0.99376E+04   -0.13152E+05 39744   0.492E+03
DAV:   2     0.301148821375E+04   -0.69261E+04   -0.66356E+04 34808   0.224E+03
DAV:   3     0.883438518093E+02   -0.29231E+04   -0.28604E+04 43616   0.947E+02
DAV:   4    -0.778346859304E+03   -0.86669E+03   -0.83768E+03 53488   0.611E+02
DAV:   5    -0.937858425575E+03   -0.15951E+03   -0.15303E+03 53504   0.272E+02
DAV:   6    -0.962021342678E+03   -0.24163E+02   -0.23503E+02 53504   0.145E+02    0.946E+01
DAV:   7    -0.849543921225E+03    0.11248E+03   -0.14227E+02 43224   0.936E+01    0.153E+01
DAV:   8    -0.854069800954E+03   -0.45259E+01   -0.41357E+01 52816   0.442E+01    0.169E+01
DAV:   9    -0.854619798222E+03   -0.55000E+00   -0.88398E+00 50920   0.253E+01    0.125E+01
DAV:  10    -0.855389830012E+03   -0.77003E+00   -0.59598E+00 50376   0.138E+01    0.756E+00
DAV:  11    -0.855314646340E+03    0.75184E-01   -0.33053E+00 50392   0.111E+01    0.427E+00
DAV:  12    -0.855513647349E+03   -0.19900E+00   -0.88742E-01 48592   0.516E+00    0.306E+00
DAV:  13    -0.855596666215E+03   -0.83019E-01   -0.26797E-01 49688   0.322E+00    0.209E+00
DAV:  14    -0.855686094326E+03   -0.89428E-01   -0.24064E-01 48120   0.358E+00    0.953E-01
DAV:  15    -0.855707663111E+03   -0.21569E-01   -0.72072E-02 51880   0.168E+00    0.822E-01
DAV:  16    -0.855721058544E+03   -0.13395E-01   -0.28835E-02 45432   0.123E+00    0.587E-01
DAV:  17    -0.855726069176E+03   -0.50106E-02   -0.14835E-02 50384   0.746E-01    0.398E-01
DAV:  18    -0.855728157921E+03   -0.20887E-02   -0.57465E-03 47760   0.520E-01    0.181E-01
DAV:  19    -0.855729085408E+03   -0.92749E-03   -0.32380E-03 46280   0.341E-01    0.135E-01
DAV:  20    -0.855729494456E+03   -0.40905E-03   -0.13377E-03 48008   0.242E-01    0.111E-01
DAV:  21    -0.855729769175E+03   -0.27472E-03   -0.71411E-04 43008   0.163E-01    0.726E-02
DAV:  22    -0.855729953260E+03   -0.18409E-03   -0.38203E-04 35280   0.124E-01    0.564E-02
DAV:  23    -0.855730140813E+03   -0.18755E-03   -0.55048E-04 33664   0.137E-01    0.499E-02
DAV:  24    -0.855730270745E+03   -0.12993E-03   -0.44362E-04 35688   0.107E-01    0.433E-02
DAV:  25    -0.855730366733E+03   -0.95987E-04   -0.29808E-04 30800   0.105E-01    0.330E-02
DAV:  26    -0.855730457085E+03   -0.90352E-04   -0.41598E-04 32624   0.109E-01    0.279E-02
DAV:  27    -0.855730523164E+03   -0.66080E-04   -0.33472E-04 33064   0.990E-02    0.249E-02
DAV:  28    -0.855730567340E+03   -0.44175E-04   -0.15997E-04 28536   0.718E-02    0.213E-02
DAV:  29    -0.855730603431E+03   -0.36091E-04   -0.19233E-04 30936   0.757E-02    0.166E-02
DAV:  30    -0.855730631417E+03   -0.27986E-04   -0.21130E-04 28016   0.726E-02    0.143E-02
DAV:  31    -0.855730653436E+03   -0.22019E-04   -0.19864E-04 31296   0.747E-02    0.121E-02
DAV:  32    -0.855730671177E+03   -0.17741E-04   -0.92030E-05 25472   0.496E-02    0.107E-02
DAV:  33    -0.855730679878E+03   -0.87012E-05   -0.85090E-05 27856   0.542E-02    0.863E-03
DAV:  34    -0.855730687059E+03   -0.71806E-05   -0.26862E-05 23104   0.347E-02    0.638E-03
DAV:  35    -0.855730690350E+03   -0.32913E-05   -0.37273E-05 22192   0.454E-02
   1 F= -.85573069E+03 E0= -.85571294E+03  d E =-.355035E-01  mag=     7.3249
```

Its density was then held while many empty bands were found on other meshes. ε₂ is the sum of the squared dipoles of all the vertical transitions at each energy, broadened by Gaussians of 0.2 eV, and ε₁ follows from it by the Kramers–Kronig relation. This treats electrons and holes as independent, so it has no excitons, no local fields and no transitions that need a phonon. These are the optical run's main settings.

```
ENCUT = 600
NBANDS = 352
ISMEAR = 0
SIGMA = 0.2
ISPIN = 2
LDAU = True
LDAUL = 2 -1 -1
LDAUU = 2.2 0.0 0.0
METAGGA = R2SCAN
LUSE_VDW = True
BPARAM = 11.95
CPARAM = 0.0093
ICHARG = 11
LOPTICS = True
OMEGAMAX = 120
NEDOS = 12001
CSHIFT = 0.01
```

#### Convergence

Bands cross the Fermi level, so there is no gap, and the free electrons screen light with a plasma energy ωp, which their velocities at the Fermi level set. A run is complete up to its top band's lowest level, measured from the Fermi level, and VASP rounds the number of bands up to suit its processors.

On the 3×2×2 mesh VASP gives this tensor of ωp², in eV²:

```
 plasma frequency squared (from intraband transitions)
       0.785      -0.002       0.068
      -0.002       0.044       0.007
       0.068       0.007       0.124
```

On the 3×3×2 mesh VASP gives this tensor of ωp², in eV²:

```
 plasma frequency squared (from intraband transitions)
       2.739       0.450       0.215
       0.450      14.258      -0.203
       0.215      -0.203       0.235
```

On the 4×3×2 mesh VASP gives this tensor of ωp², in eV²:

```
 plasma frequency squared (from intraband transitions)
       2.506       0.304       0.174
       0.304      10.704      -0.108
       0.174      -0.108       0.249
```

| Mesh | Distinct points | Bands | Complete to (eV) | ωp² along x (eV²) | Along y | Along z |
| --- | --- | --- | --- | --- | --- | --- |
| 3×2×2 | 8 | 352 | 21.25 | 0.79 | 0.04 | 0.12 |
| 3×3×2 | 10 | 352 | 21.21 | 2.74 | 14.26 | 0.23 |
| 4×3×2 | 14 | 352 | 21.13 | 2.51 | 10.70 | 0.25 |

A metal's sums are rough, so the meshes are averaged. The free electrons add −ωp² / (ω (ω + iγ)) to the tensor, with an assumed damping γ of 0.1 eV. VASP's mean ωp² is 3.516 eV², whose root is 1.88 eV. That is rough, and its filling is smeared by 0.2 eV. The calculation of the carriers, which interpolates the bands to a far denser mesh, gave principal plasma energies of 1.281, 1.485 and 2.596 eV. Those are used from here on, along their own axes: 1.281 eV along (-0.33, 0.01, 0.94), 1.485 eV along (0.94, -0.01, 0.33) and 2.596 eV along (0.02, 1.00, 0.00).

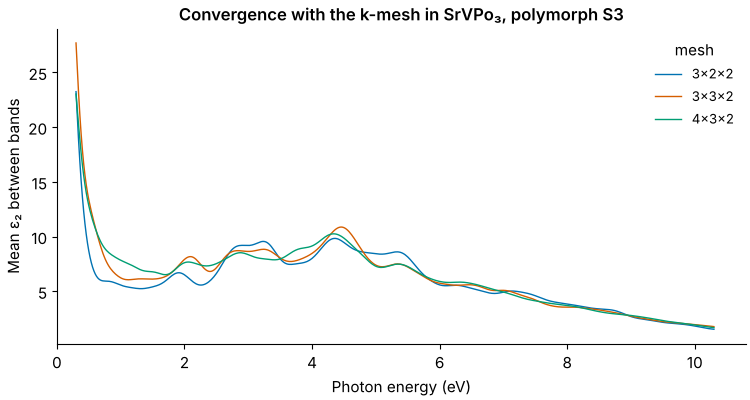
The mean ε₂ of transitions between bands on each k-mesh, as calculated, with no shift and no further smoothing.

#### The spectrum

 These are rows of VASP's imaginary part, every 0.1 eV and then every 0.5, on the 4×3×2 mesh, which has only the transitions between bands.

```
  frequency dependent IMAGINARY DIELECTRIC FUNCTION (independent particle, no local field effects) density-density
     E(ev)      X         Y         Z
    0.100000   10.743360   44.379493    8.890070
    0.200000   14.594445   57.067734   12.689304
    0.300000   13.402899   43.641430   12.055795
    0.400000   12.595126   26.516206   10.502681
    0.500000   12.881045   15.903985    9.710261
    0.600000   12.078609   10.785752    9.459766
    0.700000   10.127649    8.730925    9.302141
    0.800000    8.564494    8.222931    9.022029
    0.900000    7.939007    7.995770    8.580276
    1.000000    7.743995    7.566919    8.213606
    1.100000    7.528235    7.203538    8.005466
    1.200000    7.220080    7.090287    7.582390
    1.300000    6.971030    7.238555    6.777205
    1.400000    6.822783    7.748167    5.933042
    1.500000    6.540066    8.473501    5.334601
    1.600000    6.114918    8.828822    4.988240
    1.700000    6.000231    8.728109    4.832611
    1.800000    6.407010    8.960532    4.839761
    1.900000    6.802205    9.932772    4.980116
    2.000000    6.566525   11.131095    5.149067
    2.100000    5.874602   11.899865    5.195698
    2.200000    5.428257   11.887931    5.151727
    2.300000    5.504209   11.255530    5.255290
    2.400000    5.844767   10.605227    5.595880
    2.500000    6.343328   10.200118    6.043624
    2.600000    7.218595    9.747588    6.483968
    2.700000    8.467729    9.164450    6.838272
    2.800000    9.549332    8.779691    7.012325
    2.900000    9.859595    8.700326    6.998539
    3.000000    9.411969    8.715387    6.915940
    3.100000    8.767574    8.725921    6.881353
    3.200000    8.359776    8.705994    6.935639
    3.300000    8.247812    8.453328    7.089620
    3.400000    8.389783    7.865272    7.378662
    3.500000    8.714269    7.321711    7.834162
    3.600000    9.020334    7.367860    8.359141
    3.700000    9.092260    8.053845    8.735228
    3.800000    8.939035    8.843130    8.863946
    3.900000    8.833688    9.242945    8.889038
    4.000000    9.122444    9.361221    8.941300
    4.100000    9.954617    9.607667    8.931004
    4.200000   11.030659   10.027025    8.788283
    4.300000   11.736000   10.283008    8.668348
    4.400000   11.630205   10.205355    8.740269
    4.500000   10.675932    9.945250    8.956177
    4.600000    9.251474    9.664067    9.119940
    4.700000    7.963546    9.341591    9.053579
    4.800000    7.176191    8.812616    8.691020
    4.900000    6.828242    8.079771    8.145457
    5.000000    6.711539    7.520155    7.642033
    5.100000    6.791377    7.439514    7.315507
    5.200000    7.115345    7.651450    7.155395
    5.300000    7.500478    7.744494    7.136628
    5.400000    7.644595    7.511474    7.227166
    5.500000    7.464701    7.011082    7.316620
    5.600000    7.122224    6.386190    7.304162
    5.700000    6.795785    5.803777    7.178760
    5.800000    6.512938    5.433479    6.951065
    5.900000    6.257366    5.286184    6.661314
    6.000000    6.081491    5.222918    6.406296
    6.100000    6.048469    5.153294    6.252685
    6.200000    6.147509    5.092346    6.204587
    6.300000    6.238941    5.060120    6.220226
    6.400000    6.169458    5.015908    6.250377
    6.500000    5.969355    4.898389    6.281365
    6.600000    5.751934    4.705133    6.286617
    6.700000    5.512206    4.498442    6.231186
    6.800000    5.243868    4.348809    6.128839
    6.900000    5.017062    4.263587    5.981448
    7.000000    4.853134    4.181833    5.771778
    7.100000    4.693674    4.073915    5.523636
    7.200000    4.465762    3.971104    5.283166
    7.300000    4.193471    3.882325    5.092312
    7.400000    4.006806    3.757801    4.959552
    7.500000    3.995207    3.554263    4.833823
    7.600000    4.114823    3.309327    4.653664
    7.700000    4.247798    3.109176    4.431191
    7.800000    4.318155    2.995421    4.228068
    7.900000    4.328791    2.934755    4.064787
    8.000000    4.322192    2.875026    3.919160
    8.100000    4.290908    2.814597    3.776165
    8.200000    4.143188    2.796004    3.635528
    8.300000    3.855008    2.835138    3.495059
    8.400000    3.545372    2.880094    3.358491
    8.500000    3.321231    2.863748    3.240195
    8.600000    3.184411    2.790415    3.150128
    8.700000    3.089284    2.711808    3.095255
    8.800000    3.002048    2.647095    3.076853
    8.900000    2.908971    2.583513    3.075584
    9.000000    2.811087    2.508468    3.055648
    9.100000    2.720451    2.419458    3.000241
    9.200000    2.644318    2.308180    2.930282
    9.300000    2.580499    2.148858    2.861875
    9.400000    2.527712    1.949006    2.781150
    9.500000    2.479929    1.775964    2.688387
    9.600000    2.415131    1.678201    2.606047
    9.700000    2.317427    1.630551    2.536670
    9.800000    2.201069    1.585190    2.471237
    9.900000    2.085962    1.529410    2.402419
   10.000000    1.976338    1.477299    2.308697
   10.100000    1.875125    1.434538    2.186695
   10.200000    1.788418    1.392485    2.068107
   10.300000    1.715277    1.346855    1.969183
   10.500000    1.573233    1.288734    1.803870
   11.000000    1.306758    1.466530    1.372155
   11.500000    1.272504    1.824606    1.267096
   12.000000    1.114678    1.407879    1.310487
   12.500000    0.928847    0.997769    0.976051
   13.000000    0.736571    0.801308    0.814458
   13.500000    0.664079    0.738886    0.703884
   14.000000    0.582802    0.691877    0.594885
   14.500000    0.567495    0.552098    0.503827
   15.000000    0.576039    0.443528    0.496115
   15.500000    0.481068    0.440270    0.417617
   16.000000    0.383283    0.374985    0.367903
   16.500000    0.357275    0.434354    0.370511
   17.000000    0.339184    0.409892    0.351658
   17.500000    0.297068    0.330731    0.286122
   18.000000    0.248570    0.248974    0.269312
   18.500000    0.216128    0.235948    0.250172
   19.000000    0.202934    0.242349    0.241598
   19.500000    0.181415    0.214681    0.233125
   20.000000    0.214531    0.237151    0.267790
   20.500000    0.221151    0.239885    0.282189
   21.000000    0.355929    0.367712    0.388569
```

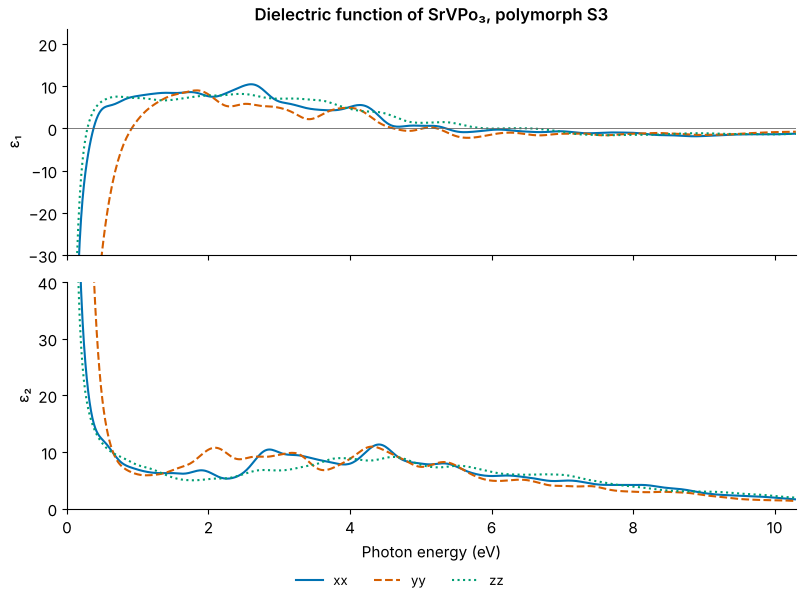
The real (top) and imaginary (bottom) diagonal parts of the dielectric tensor from independent transitions in r²SCAN+rVV10+U, with the free electrons' term. It is drawn from 0.1 eV, with the scales cut.

The table gives the tensor that results, in the axes above, each value as a mean over 0.02 eV. The complex index is n + ik = √ε, the absorption coefficient is α = 4πk/λ, and the reflectance face on is |(√ε − 1)/(√ε + 1)|². In the table n, k and α are those of the mean of the tensor's diagonal, and R is the mean over its three principal polarisations.

| Energy (eV) | ε₁ xx | ε₁ yy | ε₁ zz | ε₂ xx | ε₂ yy | ε₂ zz | n | k | α (1/µm) | R (%) |
| --- | --- | --- | --- | --- | --- | --- | --- | --- | --- | --- |
| 0.2 | -21.20 | -105.29 | -11.48 | 38.51 | 138.96 | 28.72 | 4.284 | 8.021 | 16.26 | 76.1 |
| 0.3 | -6.00 | -69.03 | 0.76 | 20.71 | 70.89 | 17.67 | 3.105 | 5.865 | 17.83 | 65.6 |
| 0.4 | 1.39 | -46.26 | 4.82 | 14.23 | 35.77 | 13.64 | 2.420 | 4.383 | 17.77 | 58.0 |
| 0.5 | 4.62 | -28.60 | 6.48 | 12.21 | 19.31 | 11.53 | 2.198 | 3.265 | 16.55 | 53.9 |
| 0.6 | 5.40 | -16.73 | 7.25 | 10.75 | 12.02 | 10.27 | 2.207 | 2.495 | 15.18 | 50.5 |
| 0.7 | 5.95 | -8.92 | 7.54 | 9.05 | 8.69 | 9.50 | 2.316 | 1.960 | 13.91 | 45.5 |
| 0.8 | 6.77 | -3.77 | 7.45 | 7.88 | 7.22 | 8.92 | 2.471 | 1.619 | 13.13 | 39.2 |
| 0.9 | 7.37 | -0.38 | 7.27 | 7.30 | 6.50 | 8.28 | 2.600 | 1.416 | 12.91 | 33.6 |
| 1.0 | 7.70 | 2.04 | 7.21 | 6.91 | 6.07 | 7.71 | 2.698 | 1.278 | 12.95 | 30.4 |
| 1.1 | 7.95 | 3.89 | 7.12 | 6.58 | 5.90 | 7.35 | 2.781 | 1.189 | 13.25 | 29.4 |
| 1.2 | 8.18 | 5.29 | 6.89 | 6.38 | 5.94 | 6.99 | 2.840 | 1.133 | 13.78 | 29.2 |
| 1.3 | 8.36 | 6.38 | 6.68 | 6.29 | 6.08 | 6.49 | 2.885 | 1.089 | 14.35 | 29.2 |
| 1.4 | 8.44 | 7.28 | 6.65 | 6.30 | 6.38 | 5.94 | 2.929 | 1.060 | 15.04 | 29.3 |
| 1.5 | 8.40 | 7.91 | 6.80 | 6.29 | 6.84 | 5.49 | 2.966 | 1.046 | 15.90 | 29.4 |
| 1.6 | 8.43 | 8.29 | 7.03 | 6.19 | 7.28 | 5.19 | 2.999 | 1.037 | 16.82 | 29.6 |
| 1.7 | 8.58 | 8.66 | 7.29 | 6.26 | 7.72 | 5.05 | 3.044 | 1.042 | 17.95 | 30.1 |
| 1.8 | 8.55 | 8.99 | 7.52 | 6.58 | 8.46 | 5.02 | 3.086 | 1.083 | 19.76 | 30.8 |
| 1.9 | 8.12 | 8.85 | 7.71 | 6.78 | 9.52 | 5.09 | 3.091 | 1.153 | 22.21 | 31.4 |
| 2.0 | 7.62 | 8.06 | 7.79 | 6.50 | 10.43 | 5.24 | 3.048 | 1.212 | 24.57 | 31.6 |
| 2.1 | 7.54 | 6.83 | 7.78 | 5.88 | 10.76 | 5.32 | 2.982 | 1.228 | 26.13 | 31.4 |
| 2.2 | 8.00 | 5.68 | 7.85 | 5.40 | 10.31 | 5.33 | 2.933 | 1.195 | 26.66 | 31.1 |
| 2.3 | 8.72 | 5.22 | 8.03 | 5.34 | 9.39 | 5.45 | 2.938 | 1.145 | 26.69 | 30.9 |
| 2.4 | 9.44 | 5.48 | 8.16 | 5.67 | 8.78 | 5.74 | 2.993 | 1.125 | 27.36 | 31.1 |
| 2.5 | 10.11 | 5.81 | 8.15 | 6.42 | 8.82 | 6.13 | 3.062 | 1.163 | 29.47 | 31.9 |
| 2.6 | 10.46 | 5.73 | 7.97 | 7.69 | 9.11 | 6.52 | 3.102 | 1.252 | 33.01 | 33.0 |
| 2.7 | 10.02 | 5.44 | 7.63 | 9.21 | 9.19 | 6.78 | 3.089 | 1.358 | 37.17 | 33.7 |
| 2.8 | 8.74 | 5.27 | 7.29 | 10.27 | 9.16 | 6.83 | 3.031 | 1.444 | 40.98 | 33.9 |
| 2.9 | 7.28 | 5.17 | 7.10 | 10.39 | 9.28 | 6.78 | 2.956 | 1.491 | 43.83 | 33.9 |
| 3.0 | 6.37 | 4.90 | 7.05 | 9.93 | 9.53 | 6.76 | 2.896 | 1.509 | 45.88 | 33.8 |
| 3.1 | 5.99 | 4.44 | 7.07 | 9.58 | 9.76 | 6.83 | 2.857 | 1.527 | 47.97 | 33.8 |
| 3.2 | 5.65 | 3.71 | 7.10 | 9.49 | 9.86 | 7.04 | 2.815 | 1.562 | 50.67 | 34.2 |
| 3.3 | 5.18 | 2.79 | 7.01 | 9.37 | 9.49 | 7.32 | 2.743 | 1.591 | 53.21 | 34.3 |
| 3.4 | 4.77 | 2.22 | 6.86 | 9.10 | 8.50 | 7.56 | 2.664 | 1.575 | 54.26 | 33.7 |
| 3.5 | 4.52 | 2.45 | 6.75 | 8.79 | 7.41 | 7.80 | 2.626 | 1.523 | 54.03 | 32.6 |
| 3.6 | 4.38 | 3.25 | 6.62 | 8.52 | 6.84 | 8.20 | 2.639 | 1.488 | 54.29 | 31.9 |
| 3.7 | 4.30 | 4.08 | 6.23 | 8.27 | 6.94 | 8.65 | 2.664 | 1.493 | 55.97 | 31.9 |
| 3.8 | 4.34 | 4.61 | 5.65 | 8.00 | 7.44 | 8.90 | 2.676 | 1.516 | 58.38 | 32.3 |
| 3.9 | 4.61 | 4.84 | 5.10 | 7.82 | 8.07 | 8.93 | 2.687 | 1.539 | 60.84 | 32.6 |
| 4.0 | 5.10 | 4.88 | 4.65 | 7.96 | 8.81 | 8.86 | 2.712 | 1.575 | 63.86 | 33.3 |
| 4.1 | 5.51 | 4.62 | 4.28 | 8.63 | 9.71 | 8.72 | 2.740 | 1.646 | 68.39 | 34.4 |
| 4.2 | 5.42 | 3.83 | 4.06 | 9.72 | 10.56 | 8.55 | 2.741 | 1.754 | 74.65 | 35.8 |
| 4.3 | 4.58 | 2.64 | 3.99 | 10.81 | 10.96 | 8.51 | 2.692 | 1.875 | 81.70 | 37.2 |
| 4.4 | 3.11 | 1.46 | 3.88 | 11.33 | 10.76 | 8.69 | 2.594 | 1.978 | 88.20 | 38.4 |
| 4.5 | 1.57 | 0.62 | 3.54 | 10.96 | 10.22 | 8.98 | 2.464 | 2.040 | 93.02 | 39.2 |
| 4.6 | 0.63 | 0.07 | 2.96 | 9.94 | 9.63 | 9.14 | 2.331 | 2.052 | 95.69 | 39.4 |
| 4.7 | 0.43 | -0.32 | 2.29 | 8.93 | 9.04 | 9.04 | 2.218 | 2.030 | 96.69 | 39.0 |
| 4.8 | 0.59 | -0.56 | 1.73 | 8.36 | 8.38 | 8.67 | 2.131 | 1.988 | 96.71 | 38.3 |
| 4.9 | 0.69 | -0.48 | 1.42 | 8.14 | 7.73 | 8.18 | 2.071 | 1.936 | 96.13 | 37.3 |
| 5.0 | 0.64 | -0.10 | 1.33 | 7.98 | 7.39 | 7.75 | 2.044 | 1.885 | 95.55 | 36.4 |
| 5.1 | 0.64 | 0.22 | 1.37 | 7.84 | 7.53 | 7.46 | 2.048 | 1.858 | 96.06 | 35.8 |
| 5.2 | 0.60 | 0.13 | 1.45 | 7.88 | 7.94 | 7.31 | 2.058 | 1.873 | 98.73 | 36.0 |
| 5.3 | 0.30 | -0.41 | 1.51 | 8.00 | 8.23 | 7.32 | 2.041 | 1.923 | 103.32 | 37.0 |
| 5.4 | -0.23 | -1.17 | 1.44 | 7.89 | 8.12 | 7.46 | 1.979 | 1.976 | 108.14 | 38.3 |
| 5.5 | -0.69 | -1.81 | 1.17 | 7.46 | 7.60 | 7.58 | 1.886 | 2.000 | 111.51 | 39.2 |
| 5.6 | -0.87 | -2.16 | 0.79 | 6.88 | 6.88 | 7.54 | 1.788 | 1.986 | 112.73 | 39.5 |
| 5.7 | -0.82 | -2.20 | 0.44 | 6.40 | 6.17 | 7.35 | 1.708 | 1.944 | 112.29 | 39.2 |
| 5.8 | -0.68 | -2.03 | 0.20 | 6.06 | 5.59 | 7.08 | 1.653 | 1.889 | 111.07 | 38.4 |
| 5.9 | -0.50 | -1.75 | 0.04 | 5.85 | 5.18 | 6.79 | 1.620 | 1.834 | 109.65 | 37.3 |
| 6.0 | -0.34 | -1.43 | -0.03 | 5.77 | 4.96 | 6.51 | 1.609 | 1.786 | 108.59 | 36.1 |
| 6.1 | -0.27 | -1.17 | -0.02 | 5.81 | 4.90 | 6.26 | 1.612 | 1.756 | 108.54 | 35.3 |
| 6.2 | -0.34 | -1.01 | 0.04 | 5.86 | 4.96 | 6.12 | 1.616 | 1.746 | 109.74 | 34.9 |
| 6.3 | -0.50 | -1.00 | 0.07 | 5.82 | 5.07 | 6.05 | 1.611 | 1.752 | 111.90 | 35.1 |
| 6.4 | -0.64 | -1.14 | 0.06 | 5.69 | 5.13 | 6.01 | 1.591 | 1.763 | 114.34 | 35.5 |
| 6.5 | -0.74 | -1.37 | 0.04 | 5.53 | 5.05 | 6.00 | 1.561 | 1.770 | 116.59 | 35.9 |
| 6.6 | -0.83 | -1.57 | -0.03 | 5.35 | 4.80 | 6.03 | 1.524 | 1.770 | 118.40 | 36.4 |
| 6.7 | -0.87 | -1.63 | -0.16 | 5.13 | 4.46 | 6.06 | 1.485 | 1.758 | 119.35 | 36.5 |
| 6.8 | -0.79 | -1.51 | -0.34 | 4.94 | 4.17 | 6.07 | 1.459 | 1.734 | 119.52 | 36.1 |
| 6.9 | -0.68 | -1.33 | -0.54 | 4.88 | 4.05 | 6.04 | 1.451 | 1.720 | 120.27 | 35.7 |
| 7.0 | -0.66 | -1.25 | -0.80 | 4.94 | 4.03 | 5.98 | 1.443 | 1.727 | 122.53 | 35.8 |
| 7.1 | -0.79 | -1.23 | -1.08 | 4.97 | 3.98 | 5.83 | 1.415 | 1.742 | 125.39 | 36.3 |
| 7.2 | -0.98 | -1.19 | -1.32 | 4.89 | 3.93 | 5.57 | 1.373 | 1.746 | 127.43 | 36.8 |
| 7.3 | -1.11 | -1.19 | -1.44 | 4.68 | 3.97 | 5.27 | 1.334 | 1.739 | 128.67 | 37.0 |
| 7.4 | -1.13 | -1.34 | -1.48 | 4.45 | 3.99 | 5.02 | 1.296 | 1.731 | 129.83 | 37.3 |
| 7.5 | -1.06 | -1.55 | -1.53 | 4.28 | 3.83 | 4.83 | 1.255 | 1.718 | 130.63 | 37.6 |
| 7.6 | -0.97 | -1.62 | -1.59 | 4.21 | 3.54 | 4.61 | 1.215 | 1.695 | 130.54 | 37.7 |
| 7.7 | -0.94 | -1.54 | -1.60 | 4.20 | 3.28 | 4.37 | 1.187 | 1.664 | 129.88 | 37.4 |
| 7.8 | -0.95 | -1.41 | -1.55 | 4.19 | 3.13 | 4.18 | 1.171 | 1.637 | 129.40 | 36.9 |
| 7.9 | -0.98 | -1.31 | -1.52 | 4.17 | 3.06 | 4.04 | 1.161 | 1.618 | 129.55 | 36.5 |
| 8.0 | -1.03 | -1.24 | -1.51 | 4.18 | 3.00 | 3.91 | 1.151 | 1.608 | 130.37 | 36.4 |
| 8.1 | -1.14 | -1.18 | -1.52 | 4.20 | 2.95 | 3.78 | 1.136 | 1.604 | 131.67 | 36.5 |
| 8.2 | -1.33 | -1.11 | -1.52 | 4.15 | 2.92 | 3.62 | 1.113 | 1.600 | 132.98 | 36.7 |
| 8.3 | -1.50 | -1.06 | -1.48 | 3.99 | 2.94 | 3.45 | 1.088 | 1.591 | 133.84 | 36.8 |
| 8.4 | -1.57 | -1.09 | -1.41 | 3.80 | 2.98 | 3.32 | 1.065 | 1.579 | 134.43 | 36.9 |
| 8.5 | -1.60 | -1.16 | -1.34 | 3.65 | 2.97 | 3.21 | 1.045 | 1.568 | 135.10 | 37.0 |
| 8.6 | -1.65 | -1.24 | -1.26 | 3.55 | 2.92 | 3.13 | 1.025 | 1.560 | 136.01 | 37.2 |
| 8.7 | -1.74 | -1.32 | -1.19 | 3.42 | 2.86 | 3.08 | 1.002 | 1.556 | 137.25 | 37.6 |
| 8.8 | -1.82 | -1.43 | -1.14 | 3.22 | 2.77 | 3.06 | 0.971 | 1.552 | 138.40 | 38.2 |
| 8.9 | -1.84 | -1.51 | -1.12 | 2.99 | 2.60 | 3.05 | 0.935 | 1.538 | 138.78 | 38.9 |
| 9.0 | -1.79 | -1.52 | -1.14 | 2.77 | 2.41 | 3.04 | 0.903 | 1.516 | 138.27 | 39.2 |
| 9.1 | -1.70 | -1.48 | -1.17 | 2.61 | 2.25 | 3.01 | 0.879 | 1.491 | 137.49 | 39.3 |
| 9.2 | -1.60 | -1.44 | -1.21 | 2.49 | 2.13 | 2.96 | 0.860 | 1.470 | 137.03 | 39.2 |
| 9.3 | -1.52 | -1.42 | -1.27 | 2.41 | 2.00 | 2.89 | 0.839 | 1.451 | 136.78 | 39.3 |
| 9.4 | -1.46 | -1.37 | -1.31 | 2.35 | 1.85 | 2.79 | 0.816 | 1.429 | 136.17 | 39.4 |
| 9.5 | -1.41 | -1.27 | -1.31 | 2.30 | 1.72 | 2.69 | 0.797 | 1.403 | 135.08 | 39.1 |
| 9.6 | -1.39 | -1.16 | -1.30 | 2.24 | 1.64 | 2.61 | 0.786 | 1.379 | 134.17 | 38.7 |
| 9.7 | -1.37 | -1.07 | -1.32 | 2.19 | 1.59 | 2.55 | 0.775 | 1.361 | 133.84 | 38.4 |
| 9.8 | -1.37 | -0.99 | -1.35 | 2.13 | 1.55 | 2.47 | 0.761 | 1.347 | 133.77 | 38.3 |
| 9.9 | -1.37 | -0.92 | -1.37 | 2.05 | 1.51 | 2.37 | 0.743 | 1.331 | 133.60 | 38.3 |
| 10.0 | -1.37 | -0.86 | -1.38 | 1.95 | 1.49 | 2.25 | 0.723 | 1.314 | 133.14 | 38.3 |
| 10.1 | -1.34 | -0.83 | -1.36 | 1.84 | 1.47 | 2.13 | 0.703 | 1.292 | 132.24 | 38.3 |
| 10.2 | -1.29 | -0.80 | -1.31 | 1.74 | 1.43 | 2.03 | 0.685 | 1.266 | 130.84 | 38.2 |
| 10.5 | -1.09 | -0.61 | -1.21 | 1.55 | 1.26 | 1.85 | 0.657 | 1.183 | 125.91 | 36.3 |
| 11.0 | -0.85 | -0.33 | -1.07 | 1.38 | 1.41 | 1.43 | 0.650 | 1.083 | 120.74 | 33.3 |
| 11.5 | -0.75 | -0.46 | -0.73 | 1.25 | 1.43 | 1.28 | 0.642 | 1.028 | 119.83 | 31.8 |
| 12.0 | -0.64 | -0.54 | -0.77 | 1.10 | 1.15 | 1.28 | 0.589 | 0.999 | 121.44 | 33.1 |
| 12.5 | -0.56 | -0.45 | -0.70 | 0.95 | 0.95 | 0.96 | 0.520 | 0.916 | 116.05 | 33.9 |
| 13.0 | -0.43 | -0.22 | -0.50 | 0.79 | 0.82 | 0.83 | 0.507 | 0.799 | 105.31 | 30.3 |
| 13.5 | -0.32 | -0.09 | -0.41 | 0.67 | 0.77 | 0.71 | 0.497 | 0.722 | 98.77 | 28.4 |
| 14.0 | -0.18 | -0.11 | -0.28 | 0.62 | 0.77 | 0.60 | 0.499 | 0.664 | 94.26 | 26.3 |
| 14.5 | -0.07 | -0.06 | -0.14 | 0.57 | 0.70 | 0.51 | 0.504 | 0.585 | 86.03 | 23.0 |
| 15.0 | 0.00 | -0.06 | 0.01 | 0.53 | 0.57 | 0.47 | 0.502 | 0.520 | 79.03 | 20.5 |
| 15.5 | 0.04 | 0.08 | 0.04 | 0.47 | 0.44 | 0.44 | 0.505 | 0.449 | 70.59 | 18.1 |
| 16.0 | 0.10 | 0.19 | 0.13 | 0.39 | 0.43 | 0.37 | 0.530 | 0.376 | 61.01 | 14.8 |
| 16.5 | 0.19 | 0.23 | 0.24 | 0.36 | 0.44 | 0.35 | 0.576 | 0.335 | 55.96 | 11.3 |
| 17.0 | 0.26 | 0.24 | 0.28 | 0.34 | 0.43 | 0.35 | 0.599 | 0.311 | 53.60 | 9.7 |
| 17.5 | 0.31 | 0.27 | 0.34 | 0.28 | 0.31 | 0.28 | 0.605 | 0.242 | 42.93 | 8.2 |
| 18.0 | 0.38 | 0.39 | 0.42 | 0.25 | 0.24 | 0.27 | 0.659 | 0.194 | 35.36 | 5.5 |
| 18.5 | 0.46 | 0.48 | 0.48 | 0.22 | 0.23 | 0.25 | 0.709 | 0.164 | 30.75 | 3.8 |
| 19.0 | 0.54 | 0.56 | 0.58 | 0.20 | 0.22 | 0.24 | 0.761 | 0.144 | 27.75 | 2.5 |
| 19.5 | 0.64 | 0.64 | 0.66 | 0.18 | 0.21 | 0.24 | 0.816 | 0.128 | 25.35 | 1.5 |
| 20.0 | 0.74 | 0.73 | 0.75 | 0.23 | 0.24 | 0.26 | 0.870 | 0.138 | 28.07 | 1.0 |
| 20.5 | 0.86 | 0.87 | 0.86 | 0.21 | 0.23 | 0.29 | 0.938 | 0.130 | 27.08 | 0.6 |
| 21.0 | 0.96 | 0.96 | 0.92 | 0.37 | 0.37 | 0.39 | 0.991 | 0.189 | 40.31 | 0.9 |

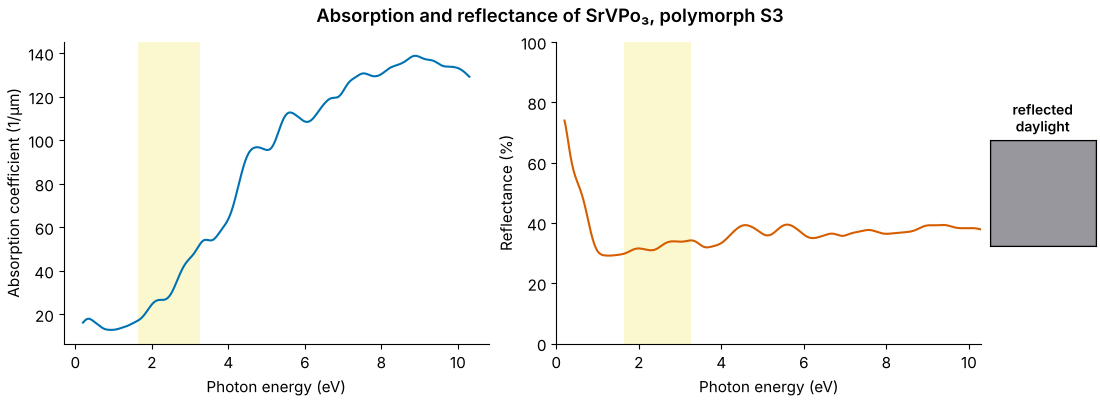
The absorption coefficient of the mean permittivity (left), and the reflectance face on as a mean over polarisations, smoothed by 0.05 eV (middle). Yellow marks the visible range. The square is the colour of reflected daylight.

Reflected daylight has the CIELAB coordinates L* 63, a* 2, b* -3, which is grey.

These are the most prominent peaks of the mean ε₂ between bands below 10 eV, after smoothing by 0.1 eV.

| Energy (eV) | ε₂ |
| --- | --- |
| 4.40 | 10.08 |

#### Energy loss and films

A fast electron loses energy in proportion to −Im(1/ε), which peaks at a plasmon, where ε₁ passes through zero. A peak at which ε₁ stays far from zero comes from transitions between bands, and the main plasmon can lie above the range shown. Local fields, which are left out, move such peaks.

A free-standing film of thickness d passes the share |(1 − r²) e^(iδ) / (1 − r² e^(2iδ))|² of the light, with r = (√ε − 1)/(√ε + 1) and δ = 2π √ε d/λ. The table gives it in %, for the mean permittivity.

| Wavelength (nm) | 5 nm | 20 nm | 50 nm |
| --- | --- | --- | --- |
| 193 | 46.4 | 8.8 | 0.3 |
| 248 | 45.0 | 10.0 | 0.6 |
| 355 | 54.0 | 17.5 | 4.2 |
| 405 | 55.0 | 18.2 | 5.5 |
| 486 | 63.1 | 23.9 | 10.8 |
| 589 | 68.8 | 29.4 | 13.0 |
| 656 | 71.6 | 32.1 | 14.7 |
| 1064 | 82.8 | 50.0 | 24.8 |
| 1550 | 85.5 | 56.8 | 30.5 |
| 2500 | 83.8 | 52.6 | 25.2 |

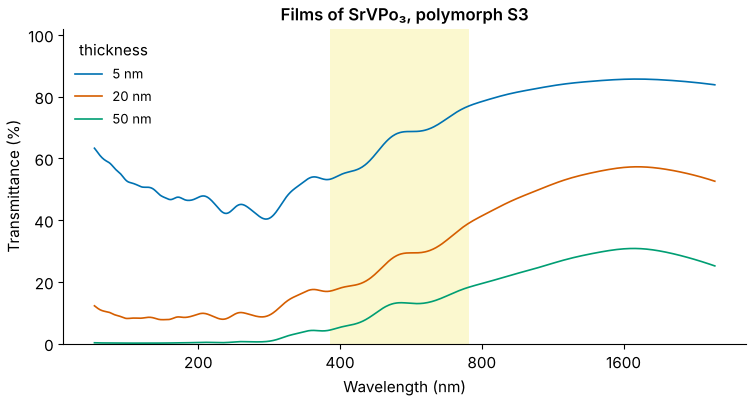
The transmittance of free-standing films of fine grains. Yellow marks the visible range.

#### Error bars

Each value was found again on each mesh alone. Its error bar is their standard deviation. The meshes are close to each other, and all have the same count along a₃, so that covers only part of the sampling's error, and not the smearing, the functional or the assumed damping. Every mesh has the carriers' plasma energies, whose own error is left out.

|  | Value | 3×2×2 | 3×3×2 | 4×3×2 | ± |
| --- | --- | --- | --- | --- | --- |
| Plasma edge along x, where ε₁ first rises through zero (eV) | 0.38 | 0.42 | 0.37 | 0.33 | 0.05 |
| Plasma edge along y, where ε₁ first rises through zero (eV) | 0.91 | 0.95 | 0.92 | 0.86 | 0.05 |
| Plasma edge along z, where ε₁ first rises through zero (eV) | 0.29 | 0.27 | 0.30 | 0.30 | 0.02 |
| Reflectance at 193 nm (%) | 35.6 | 35.6 | 35.0 | 36.2 | 0.6 |
| Reflectance at 450 nm (%) | 33.9 | 34.4 | 34.0 | 33.6 | 0.4 |
| Reflectance at 589 nm (%) | 31.4 | 29.0 | 32.8 | 31.8 | 2.0 |
| Reflectance at 1550 nm (%) | 39.2 | 41.2 | 40.9 | 38.3 | 1.6 |

#### Limits

n, k, α, the loss function and the films use the plain mean of ε, which is rough wherever ε₁ has unlike signs along the axes.



Further known sources of error: the limited number of empty bands.

## Molecular dynamics of SrVPo3, polymorph S3

Classical molecular dynamics in the open learned potential PET-MAD (pet-mad-s v1.6.0), which learned r²SCAN, by velocity Verlet with stochastic rescaling of the velocities and of the cell, which sample the constant-temperature, constant-pressure ensemble. It asks whether the structure survives heat, where it melts, and how its atoms move. The nuclei are classical, which overstates the heat capacity and the expansion of light or stiffly bound atoms near room temperature, and understates their motion. The potential has no explicit electrons or spins. The runs last tens of picoseconds in small boxes, so surviving them shows that nothing happens quickly, and says nothing of slow decomposition. PET-MAD has no spin–orbit coupling, and no bar covers that. It learned calculations without spin, so these values are for the compound with no magnetic moments. The atomic mass is taken as 209 for Po, and the heat and damage of radioactive decay are left out.

### The box

Relaxed again in the learned potential PET-MAD, the cell has 20 atoms, with a = 6.653, b = 6.931 and c = 14.197 Å, α = 82.7°, β = 86.4° and γ = 90.0°. Its volume is 32.401 Å³ per atom, 3.1% less than in r²SCAN+rVV10. This is the smallest cell with its shortest edges, and all directions below refer to it.

| Atom | Element | x | y | z |
| --- | --- | --- | --- | --- |
| 1 | V | 0.9382 | 0.1981 | 0.5037 |
| 2 | V | 0.5657 | 0.9527 | 0.4962 |
| 3 | V | 0.9397 | 0.7009 | 0.5029 |
| 4 | V | 0.5647 | 0.4499 | 0.4973 |
| 5 | Sr | 0.0121 | 0.1062 | 0.8774 |
| 6 | Sr | 0.9813 | 0.5409 | 0.1240 |
| 7 | Sr | 0.5133 | 0.6066 | 0.8756 |
| 8 | Sr | 0.4813 | 0.0414 | 0.1222 |
| 9 | Po | 0.6950 | 0.2396 | 0.3574 |
| 10 | Po | 0.1914 | 0.4790 | 0.3922 |
| 11 | Po | 0.1946 | 0.9785 | 0.3931 |
| 12 | Po | 0.9823 | 0.0434 | 0.1184 |
| 13 | Po | 0.3118 | 0.6728 | 0.6077 |
| 14 | Po | 0.8110 | 0.4150 | 0.6421 |
| 15 | Po | 0.6930 | 0.7363 | 0.3580 |
| 16 | Po | 0.0137 | 0.6042 | 0.8850 |
| 17 | Po | 0.3091 | 0.1733 | 0.6058 |
| 18 | Po | 0.8092 | 0.9122 | 0.6426 |
| 19 | Po | 0.5117 | 0.1053 | 0.8814 |
| 20 | Po | 0.4815 | 0.5437 | 0.1160 |

It was repeated 3×2×1 times, which gives 120 atoms and a box 13.7 Å wide at its narrowest. The time step was 3 fs, set by the lightest atom.

### Heating until it flows

Three independent runs began at 100 K and were heated at 20 K/ps at zero pressure, with the cell free to change size and shape. The first run's table has every element. Each row is a mean over 2 ps. An element's order is the projection of its 20 strongest Bragg amplitudes on those of the crystal at rest, Re Σ F(hkl) F₀(hkl)* / Σ |F₀(hkl)|². Vibration lowers it gently, and melting takes it to 0. Its move is the mean squared shift, in Å², of its atoms' mean positions since two rows before. The order counts as lost from where its mean over the atoms stays under 0.25, which sliding layers or turning groups can bring about too. The box flows from where every element's move stays over 1.5 Å².

| T (K) | Enthalpy (meV/atom) | V (Å³/atom) | V order | Sr order | Po order | Mean order | V move | Sr move | Po move |
| --- | --- | --- | --- | --- | --- | --- | --- | --- | --- |
| 120 | 0.0 | 32.392 | 0.99 | 0.99 | 0.99 | 0.99 | 0.00 | 0.00 | 0.00 |
| 160 | 10.9 | 32.673 | 0.99 | 0.98 | 0.98 | 0.98 | 0.00 | 0.00 | 0.00 |
| 199 | 20.5 | 32.675 | 0.99 | 0.98 | 0.98 | 0.98 | 0.00 | 0.00 | 0.00 |
| 239 | 33.2 | 32.789 | 0.98 | 0.97 | 0.97 | 0.97 | 0.00 | 0.00 | 0.00 |
| 279 | 42.3 | 32.968 | 0.98 | 0.97 | 0.96 | 0.97 | 0.00 | 0.01 | 0.00 |
| 319 | 56.1 | 32.943 | 0.98 | 0.96 | 0.96 | 0.96 | 0.00 | 0.01 | 0.00 |
| 358 | 59.6 | 33.005 | 0.97 | 0.96 | 0.96 | 0.96 | 0.00 | 0.00 | 0.00 |
| 398 | 76.4 | 33.099 | 0.97 | 0.95 | 0.95 | 0.95 | 0.00 | 0.01 | 0.01 |
| 438 | 84.9 | 33.246 | 0.97 | 0.95 | 0.95 | 0.96 | 0.00 | 0.00 | 0.00 |
| 478 | 99.6 | 33.436 | 0.96 | 0.95 | 0.94 | 0.95 | 0.00 | 0.01 | 0.00 |
| 518 | 104.0 | 33.492 | 0.96 | 0.95 | 0.94 | 0.95 | 0.00 | 0.00 | 0.00 |
| 557 | 110.5 | 33.181 | 0.95 | 0.94 | 0.93 | 0.94 | 0.00 | 0.00 | 0.00 |
| 597 | 123.0 | 33.328 | 0.95 | 0.93 | 0.92 | 0.93 | 0.00 | 0.01 | 0.00 |
| 637 | 136.9 | 33.514 | 0.95 | 0.93 | 0.92 | 0.93 | 0.00 | 0.01 | 0.01 |
| 677 | 149.9 | 33.434 | 0.94 | 0.93 | 0.91 | 0.92 | 0.00 | 0.00 | 0.00 |
| 716 | 167.5 | 33.582 | 0.93 | 0.91 | 0.90 | 0.91 | 0.01 | 0.01 | 0.00 |
| 756 | 171.2 | 33.859 | 0.92 | 0.91 | 0.90 | 0.91 | 0.00 | 0.02 | 0.01 |
| 796 | 177.7 | 33.483 | 0.93 | 0.91 | 0.89 | 0.90 | 0.01 | 0.01 | 0.01 |
| 836 | 194.2 | 33.596 | 0.94 | 0.91 | 0.88 | 0.90 | 0.00 | 0.01 | 0.01 |
| 876 | 221.6 | 33.978 | 0.91 | 0.89 | 0.87 | 0.88 | 0.01 | 0.03 | 0.02 |
| 915 | 232.2 | 34.133 | 0.90 | 0.87 | 0.86 | 0.87 | 0.01 | 0.01 | 0.01 |
| 955 | 243.7 | 34.195 | 0.90 | 0.85 | 0.85 | 0.86 | 0.01 | 0.03 | 0.02 |
| 995 | 232.7 | 34.379 | 0.91 | 0.87 | 0.86 | 0.87 | 0.01 | 0.02 | 0.02 |
| 1035 | 253.3 | 34.871 | 0.89 | 0.83 | 0.84 | 0.85 | 0.01 | 0.06 | 0.03 |
| 1074 | 276.5 | 34.641 | 0.89 | 0.84 | 0.83 | 0.85 | 0.02 | 0.06 | 0.03 |
| 1114 | 294.9 | 34.409 | 0.87 | 0.82 | 0.81 | 0.82 | 0.02 | 0.09 | 0.04 |
| 1154 | 308.5 | 34.968 | 0.86 | 0.78 | 0.80 | 0.80 | 0.05 | 0.06 | 0.04 |
| 1194 | 317.4 | 35.282 | 0.86 | 0.82 | 0.80 | 0.82 | 0.05 | 0.06 | 0.04 |
| 1234 | 338.8 | 36.091 | 0.77 | 0.79 | 0.75 | 0.76 | 0.19 | 0.07 | 0.06 |
| 1273 | 366.5 | 36.232 | 0.55 | 0.79 | 0.54 | 0.59 | 1.01 | 0.11 | 0.38 |
| 1313 | 402.2 | 37.298 | 0.30 | 0.55 | 0.23 | 0.31 | 3.33 | 0.34 | 1.83 |
| 1353 | 427.9 | 37.984 | 0.27 | -0.03 | 0.12 | 0.12 | 2.58 | 5.74 | 3.26 |
| 1393 | 429.2 | 38.572 | 0.26 | 0.02 | 0.13 | 0.13 | 3.10 | 2.28 | 2.81 |
| 1433 | 470.5 | 38.822 | 0.21 | -0.11 | 0.07 | 0.06 | 3.46 | 1.92 | 3.94 |
| 1472 | 494.6 | 40.629 | 0.15 | -0.04 | 0.04 | 0.05 | 3.41 | 2.16 | 4.91 |
| 1512 | 525.9 | 40.552 | 0.15 | 0.07 | 0.04 | 0.07 | 3.37 | 1.02 | 4.85 |
| 1552 | 510.4 | 40.529 | 0.12 | 0.00 | 0.02 | 0.04 | 3.53 | 4.86 | 8.65 |
| 1592 | 537.0 | 40.697 | 0.06 | -0.03 | 0.03 | 0.02 | 4.50 | 9.86 | 11.36 |
| 1631 | 576.8 | 40.641 | 0.10 | 0.01 | 0.04 | 0.04 | 3.04 | 8.68 | 9.70 |
| 1671 | 580.5 | 40.918 | 0.06 | 0.00 | 0.01 | 0.02 | 3.75 | 13.27 | 9.54 |
| 1711 | 592.8 | 42.120 | 0.06 | -0.02 | 0.00 | 0.01 | 7.91 | 16.62 | 16.00 |

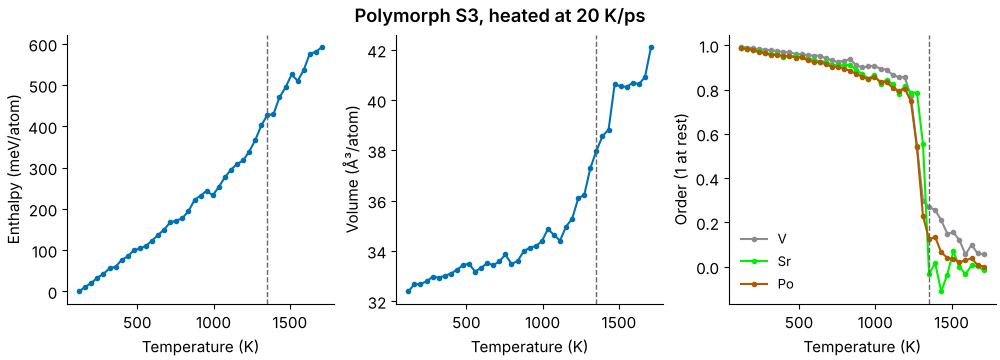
The enthalpy (from the first point), volume and each element's order as polymorph S3 is heated at 20 K/ps in the learned potential PET-MAD. The dashed line, at 1353 K, is where the order's mean over the atoms falls under 0.25 for good.

Heated at 20 K/ps, the crystal lost its order at about 1353 K, and all its atoms flowed from about 1552 K. A perfect crystal with no surface superheats at this rate, so it would melt below where it flowed.

Another run, with the order's mean over the atoms, and the least move among the elements:

| T (K) | Enthalpy (meV/atom) | V (Å³/atom) | Mean order | Move |
| --- | --- | --- | --- | --- |
| 120 | 0.0 | 32.450 | 0.99 | 0.00 |
| 160 | 10.0 | 32.590 | 0.98 | 0.00 |
| 199 | 22.4 | 32.936 | 0.98 | 0.00 |
| 239 | 34.2 | 32.757 | 0.98 | 0.00 |
| 279 | 41.6 | 32.832 | 0.97 | 0.00 |
| 319 | 55.0 | 33.135 | 0.97 | 0.00 |
| 358 | 59.5 | 33.118 | 0.97 | 0.00 |
| 398 | 73.6 | 33.252 | 0.96 | 0.00 |
| 438 | 80.8 | 33.177 | 0.95 | 0.00 |
| 478 | 100.3 | 33.114 | 0.94 | 0.00 |
| 518 | 107.0 | 33.410 | 0.94 | 0.00 |
| 557 | 121.9 | 33.969 | 0.93 | 0.00 |
| 597 | 123.7 | 33.589 | 0.93 | 0.00 |
| 637 | 138.0 | 33.316 | 0.92 | 0.00 |
| 677 | 154.0 | 33.407 | 0.90 | 0.00 |
| 716 | 164.5 | 33.542 | 0.90 | 0.00 |
| 756 | 174.2 | 33.484 | 0.88 | 0.01 |
| 796 | 185.9 | 34.167 | 0.88 | 0.00 |
| 836 | 198.5 | 33.700 | 0.89 | 0.01 |
| 876 | 218.2 | 33.857 | 0.89 | 0.01 |
| 915 | 213.2 | 33.763 | 0.89 | 0.01 |
| 955 | 248.0 | 33.959 | 0.87 | 0.01 |
| 995 | 269.2 | 34.581 | 0.84 | 0.02 |
| 1035 | 252.5 | 34.433 | 0.87 | 0.01 |
| 1074 | 256.2 | 34.360 | 0.86 | 0.02 |
| 1114 | 291.7 | 34.752 | 0.83 | 0.02 |
| 1154 | 312.4 | 34.457 | 0.81 | 0.02 |
| 1194 | 312.9 | 34.477 | 0.81 | 0.03 |
| 1234 | 335.4 | 34.036 | 0.78 | 0.03 |
| 1273 | 345.2 | 34.606 | 0.73 | 0.07 |
| 1313 | 369.5 | 35.695 | 0.58 | 0.07 |
| 1353 | 418.0 | 36.362 | 0.32 | 0.31 |
| 1393 | 446.5 | 37.055 | 0.27 | 0.30 |
| 1433 | 468.5 | 37.812 | 0.15 | 0.95 |
| 1472 | 500.1 | 38.276 | 0.04 | 2.32 |
| 1512 | 530.7 | 39.400 | 0.04 | 4.70 |
| 1552 | 529.4 | 39.555 | 0.03 | 7.59 |
| 1592 | 541.1 | 39.344 | 0.01 | 5.10 |
| 1631 | 569.2 | 40.073 | 0.03 | 7.56 |

Another run, with the order's mean over the atoms, and the least move among the elements:

| T (K) | Enthalpy (meV/atom) | V (Å³/atom) | Mean order | Move |
| --- | --- | --- | --- | --- |
| 120 | 0.0 | 32.595 | 0.98 | 0.00 |
| 160 | 8.0 | 32.579 | 0.98 | 0.00 |
| 199 | 18.6 | 32.646 | 0.97 | 0.00 |
| 239 | 31.9 | 32.835 | 0.97 | 0.00 |
| 279 | 42.5 | 32.762 | 0.97 | 0.00 |
| 319 | 51.1 | 32.738 | 0.96 | 0.00 |
| 358 | 57.3 | 32.910 | 0.96 | 0.00 |
| 398 | 74.5 | 33.079 | 0.96 | 0.00 |
| 438 | 79.5 | 33.287 | 0.95 | 0.00 |
| 478 | 87.0 | 33.254 | 0.95 | 0.00 |
| 518 | 102.0 | 33.057 | 0.94 | 0.00 |
| 557 | 118.4 | 33.153 | 0.92 | 0.00 |
| 597 | 124.2 | 33.087 | 0.91 | 0.00 |
| 637 | 136.4 | 33.269 | 0.91 | 0.00 |
| 677 | 161.0 | 33.387 | 0.90 | 0.00 |
| 716 | 154.7 | 33.702 | 0.90 | 0.00 |
| 756 | 169.8 | 33.640 | 0.89 | 0.00 |
| 796 | 181.8 | 34.164 | 0.90 | 0.00 |
| 836 | 208.0 | 33.657 | 0.88 | 0.01 |
| 876 | 204.1 | 34.220 | 0.88 | 0.01 |
| 915 | 227.8 | 34.317 | 0.86 | 0.01 |
| 955 | 220.8 | 34.427 | 0.87 | 0.01 |
| 995 | 234.6 | 34.046 | 0.85 | 0.02 |
| 1035 | 273.1 | 34.634 | 0.83 | 0.02 |
| 1074 | 278.0 | 34.613 | 0.78 | 0.04 |
| 1114 | 292.6 | 35.076 | 0.78 | 0.06 |
| 1154 | 319.1 | 34.589 | 0.75 | 0.05 |
| 1194 | 340.6 | 35.363 | 0.64 | 0.05 |
| 1234 | 392.4 | 36.009 | 0.44 | 0.17 |
| 1273 | 408.3 | 36.443 | 0.34 | 0.45 |
| 1313 | 422.0 | 37.670 | 0.29 | 0.68 |
| 1353 | 452.1 | 38.072 | 0.22 | 0.47 |
| 1393 | 476.4 | 38.839 | 0.17 | 0.93 |
| 1433 | 506.8 | 38.756 | 0.12 | 1.83 |
| 1472 | 490.2 | 39.705 | 0.10 | 4.40 |
| 1512 | 520.7 | 40.730 | 0.04 | 3.46 |
| 1552 | 509.2 | 41.588 | 0.04 | 3.33 |
| 1592 | 550.0 | 40.781 | 0.01 | 2.55 |
| 1631 | 556.6 | 41.975 | 0.00 | 2.56 |

Read in the same way, the runs give:

| Run | Order lost (K) | Flows (K) |
| --- | --- | --- |
| 1 | 1353 | 1552 |
| 2 | 1433 | 1472 |
| 3 | 1353 | 1433 |

Over 3 independent heating runs the order was lost at 1379 ± 27 K. That error is the runs' scatter, and leaves out the potential's own. It is the standard error of the mean, or half the step between rows if that is larger.

### The crystal beside its own melt

A second copy of the box was melted, and cooled to 990 K. That melt and the crystal were each followed there for 4 ps at zero pressure. The enthalpy is from the crystal at rest. Errors are from five blocks, and are doubled, since blocks so short are correlated.

|  | Enthalpy (meV/atom) | V (Å³/atom) |
| --- | --- | --- |
| Crystal | 274.5 ± 10.3 | 34.351 ± 0.342 |
| Melt | 358.7 ± 10.0 | 39.146 ± 0.256 |

So the heat of melting at that temperature is 358.7 − 274.5 = 84 ± 14 meV per atom, and the volume changes by 39.146/34.351 − 1 = 14%. A melt that is thick at that temperature may not have had time to settle, which those errors leave out.

A surface takes away the barrier to melting, so such a melt was stacked on a slab of the crystal 28.7 Å thick, cut across the c axis where that leaves the least dipole. That gave 360 atoms, 45.9 Å long, with two interfaces of 288 Å². Copies settled for 2 ps at each temperature and then ran for 20 ps at zero pressure. Melting takes up heat and freezing gives it out, so the enthalpy shows which side grows. The table has it in meV per atom, from the mean of each run's first three values.

| Time (ps) | 800 K | 900 K | 1000 K | 1100 K | 1200 K | 1300 K |
| --- | --- | --- | --- | --- | --- | --- |
| 0.5 | 1.6 | 0.1 | 7.4 | -5.0 | 2.3 | -3.2 |
| 1.5 | 3.4 | -3.7 | 0.4 | -1.8 | -4.7 | 4.0 |
| 2.5 | -5.0 | 3.6 | -7.8 | 6.8 | 2.4 | -0.8 |
| 3.5 | 3.8 | 0.8 | 6.9 | 8.5 | 19.8 | 4.0 |
| 4.5 | 11.0 | 1.4 | 0.3 | 0.7 | 14.7 | -0.2 |
| 5.5 | 13.3 | 3.5 | -5.6 | -10.2 | 11.2 | -2.7 |
| 6.5 | -9.3 | 2.7 | -2.9 | -27.7 | 9.3 | 4.9 |
| 7.5 | -3.2 | -0.8 | -1.7 | -21.6 | 18.9 | 14.1 |
| 8.5 | 2.4 | -5.7 | -0.1 | -6.0 | 33.8 | 32.9 |
| 9.5 | -0.1 | -5.3 | 9.4 | 7.2 | 29.2 | 25.5 |
| 10.5 | -8.3 | -2.0 | -1.4 | -0.1 | 39.8 | 27.9 |
| 11.5 | -9.4 | 5.6 | -3.2 | -12.6 | 34.8 | 19.8 |
| 12.5 | -7.6 | 0.8 | -10.0 | -1.7 | 33.5 | 16.0 |
| 13.5 | -4.7 | -5.9 | -17.9 | -1.2 | 35.7 | 19.0 |
| 14.5 | -2.2 | -12.0 | -8.3 | 10.3 | 24.5 | 34.5 |
| 15.5 | -11.1 | -13.1 | -5.3 | 13.7 | 21.5 | 37.6 |
| 16.5 | -12.9 | 1.3 | -3.0 | 12.4 | 11.5 | 21.5 |
| 17.5 | -2.7 | 4.4 | -2.2 | 17.7 | 15.0 | 13.4 |
| 18.5 | -2.0 | -3.7 | -15.7 | 26.5 | 28.1 | 34.7 |
| 19.5 | -0.3 | -21.7 | -16.1 | 4.8 | 28.2 | 25.5 |

The mean of the last three values, over the heat of melting of 84 meV per atom, is the run's rise, which is about the share of the box that melted between those times. It misses what melted sooner, so it can be small in a hot run whose slab has gone. Its error is from the scatter between successive values, taken 1.6 times since they are correlated. The table also gives the share of each element's atoms in the slab that ended within 1.5 Å of where they began, and the share of the melt's atoms within 0.7 Å of the crystal's lattice, carried on beyond its faces, at the start and at the end. A run melts if its rise is over 6% and over twice its error. If instead no element kept 30% of its places, its slab counts as gone, by melting while it settled, provided that a colder run melted. Otherwise it has only left its places, as sliding would do too. It grows if half the melt ends on the lattice, or if the enthalpy fell by 6% and the share on the lattice rose by 10 points, since a cold melt also gives out heat by relaxing.

| T (K) | Rise (%) | V kept (%) | Sr kept (%) | Po kept (%) | Melt on the lattice (%) | Verdict |
| --- | --- | --- | --- | --- | --- | --- |
| 800 | -2 ± 8 | 100 | 100 | 100 | 4 to 0 | steady |
| 900 | -8 ± 7 | 42 | 23 | 38 | 5 to 2 | steady |
| 1000 | -13 ± 8 | 100 | 100 | 100 | 2 to 3 | steady |
| 1100 | 19 ± 11 | 38 | 98 | 67 | 3 to 1 | steady |
| 1200 | 28 ± 9 | 8 | 31 | 15 | 3 to 2 | melts |
| 1300 | 29 ± 11 | 8 | 19 | 8 | 5 to 2 | melts |

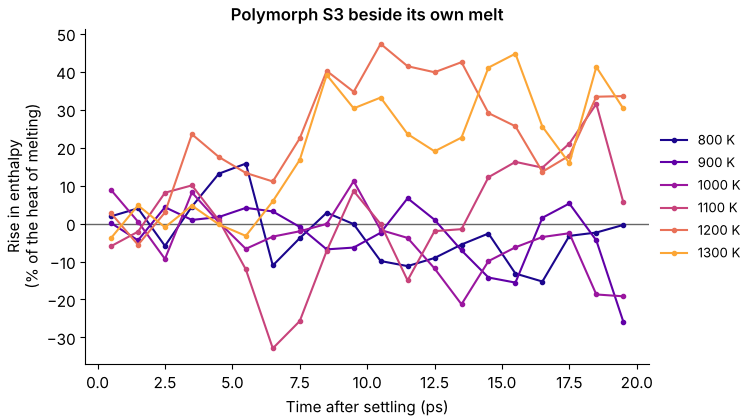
The enthalpy of a box of polymorph S3 and its melt against time, at 6 temperatures, from each run's start and as a share of the heat of melting. A rising line is melting, and a falling one is growth or a relaxing melt. A level line is a slab that neither melts nor grows, or one that has already gone.

Beside its own melt it melted from 1200 K, and at 1100 K did not clearly melt in 20 ps. It was never seen to grow, so the melting point may be well below 1200 K, and below runs in which the slab stood. A complex crystal grows far more slowly than it melts, and a slab this thin can melt a little below the bulk. This is melting to a liquid of the same composition, and a real sample may first split into other compounds, which takes longer than any of these runs.

### Runs at fixed temperatures

Independent runs began from the crystal at rest. Each settled for 5 ps and was measured for 10 ps at zero pressure, and then ran for 10 ps in its mean cell with a weak thermostat, so that the vibrations are undisturbed. The temperatures were chosen from the runs above. The enthalpy is measured from the crystal at rest, and errors are from five blocks, taken 1.5 times since blocks so short are correlated.

| T set (K) | T found (K) | Enthalpy (meV/atom) | V (Å³/atom) | a (Å) | b (Å) | c (Å) | α (°) | β (°) | γ (°) |
| --- | --- | --- | --- | --- | --- | --- | --- | --- | --- |
| 300 | 300 | 78.5 ± 2.3 | 32.989 ± 0.120 | 6.685 ± 0.012 | 6.962 ± 0.008 | 14.315 ± 0.038 | 82.89 ± 0.27 | 86.55 ± 0.07 | 90.12 ± 0.20 |
| 475 | 458 | 121.6 ± 1.5 | 33.189 ± 0.176 | 6.702 ± 0.014 | 6.988 ± 0.015 | 14.320 ± 0.062 | 82.63 ± 0.43 | 86.51 ± 0.31 | 89.83 ± 0.17 |
| 650 | 656 | 178.7 ± 3.5 | 33.536 ± 0.073 | 6.702 ± 0.011 | 7.111 ± 0.024 | 14.225 ± 0.033 | 82.85 ± 0.27 | 85.82 ± 0.49 | 90.06 ± 0.14 |
| 825 | 803 | 221.3 ± 4.6 | 33.803 ± 0.147 | 6.702 ± 0.019 | 7.063 ± 0.019 | 14.459 ± 0.048 | 82.86 ± 0.75 | 84.82 ± 0.50 | 89.58 ± 0.09 |
| 1000 | 973 | 273.1 ± 7.1 | 34.261 ± 0.111 | 6.723 ± 0.013 | 7.026 ± 0.059 | 14.603 ± 0.152 | 84.06 ± 0.88 | 87.88 ± 0.54 | 89.70 ± 0.25 |

A run that is still changing shows a drift. These are successive tenths of each measured stretch, as the enthalpy in meV per atom and V in Å³ per atom.

| Tenth | 300 K | 475 K | 650 K | 825 K | 1000 K |
| --- | --- | --- | --- | --- | --- |
| 1 | 74.5, 33.164 | 121.6, 33.333 | 180.5, 33.498 | 207.1, 33.826 | 286.7, 34.506 |
| 2 | 72.1, 33.164 | 116.0, 33.207 | 176.9, 33.354 | 220.2, 33.676 | 278.7, 34.277 |
| 3 | 75.6, 33.124 | 121.1, 32.784 | 170.7, 33.443 | 212.2, 33.449 | 270.6, 33.953 |
| 4 | 83.2, 33.248 | 120.1, 32.926 | 168.1, 33.726 | 216.3, 33.643 | 266.4, 34.099 |
| 5 | 80.4, 32.983 | 119.8, 32.998 | 181.2, 33.870 | 228.0, 33.676 | 266.8, 34.077 |
| 6 | 83.7, 32.791 | 121.8, 32.968 | 180.7, 33.613 | 227.8, 33.672 | 258.9, 34.427 |
| 7 | 81.4, 32.760 | 125.5, 33.332 | 189.2, 33.498 | 222.5, 33.785 | 258.8, 34.164 |
| 8 | 74.1, 32.799 | 121.9, 33.351 | 178.8, 33.385 | 221.1, 34.058 | 268.4, 34.666 |
| 9 | 79.9, 32.878 | 124.2, 33.567 | 180.6, 33.458 | 223.9, 34.248 | 281.6, 34.508 |
| 10 | 81.0, 33.044 | 122.8, 33.407 | 179.6, 33.518 | 229.3, 33.952 | 284.9, 33.885 |

Straight lines were put through the runs at 300, 475, 650, 825 and 1000 K. They take the two coldest runs, and further ones for as long as the framework stands, no element diffuses and the relaxed frame stays within 3 meV per atom of the coldest's (below). A line's slope is Σ (T − T̄) y / Σ (T − T̄)², where T is the temperature found and Σ (T − T̄)² = 286418 K². With y = ln V, the volume's expansion is 15.903/286418 = 56 ± 7 × 10⁻⁶/K. The same for a, b and c gives 7 ± 4, 18 ± 15 and 28 ± 15 × 10⁻⁶/K. With y the enthalpy in meV, the heat capacity is 82765/286418 = 0.2890 meV/K per atom, or 3.35 ± 0.11 k. The errors are from the blocks' errors, or from the points' scatter about the line where that is larger. These are means over that range with classical nuclei, and a classical harmonic crystal has exactly 3 k.

### Whether it survives

The last frame of each run was relaxed at 0 K, cell and all. A crystal that only vibrated returns to its starting energy, one that gathered defects ends above it, and an end below it is a lower structure or distortion that this box can hold. The framework counts as standing if the order's mean over the atoms is over 0.2 and some element's is over 0.3.

| T (K) | V order | Sr order | Po order | Mean order | Relaxed energy (meV/atom) | Relaxed V (Å³/atom) | Atoms off their sites |
| --- | --- | --- | --- | --- | --- | --- | --- |
| 300 | 0.98 | 0.95 | 0.96 | 0.96 | 0.0 | 32.402 | 0 |
| 475 | 0.96 | 0.94 | 0.93 | 0.94 | 0.0 | 32.408 | 0 |
| 650 | 0.96 | 0.92 | 0.92 | 0.93 | 0.0 | 32.402 | 0 |
| 825 | 0.93 | 0.88 | 0.86 | 0.88 | 0.0 | 32.407 | 0 |
| 1000 | 0.88 | 0.87 | 0.85 | 0.86 | 0.0 | 32.394 | 0 |

The framework stood for 25 ps at 300, 475, 650, 825 and 1000 K. Relaxed at 0 K, the last frame from 300, 475, 650, 825 and 1000 K returned to the starting structure. No element's own diffusion was resolved while the framework stood.

### Thermal motion

The atoms' paths were followed over the last 20 ps of each run.

The mean squared displacement of V, in Å²:

| Time (ps) | 300 K | 475 K | 650 K | 825 K | 1000 K |
| --- | --- | --- | --- | --- | --- |
| 0.05 | 0.024 | 0.044 | 0.059 | 0.078 | 0.097 |
| 0.10 | 0.038 | 0.071 | 0.103 | 0.139 | 0.188 |
| 0.15 | 0.034 | 0.061 | 0.099 | 0.130 | 0.194 |
| 0.20 | 0.053 | 0.090 | 0.137 | 0.168 | 0.244 |
| 0.31 | 0.068 | 0.115 | 0.186 | 0.236 | 0.361 |
| 0.51 | 0.065 | 0.100 | 0.166 | 0.213 | 0.377 |
| 0.82 | 0.074 | 0.103 | 0.159 | 0.190 | 0.320 |
| 1.27 | 0.068 | 0.107 | 0.176 | 0.218 | 0.323 |
| 1.99 | 0.047 | 0.088 | 0.138 | 0.202 | 0.345 |
| 3.01 | 0.068 | 0.093 | 0.169 | 0.189 | 0.336 |
| 3.98 | 0.053 | 0.099 | 0.134 | 0.188 | 0.339 |
| 5.00 | 0.067 | 0.091 | 0.159 | 0.218 | 0.332 |
| 6.02 | 0.044 | 0.089 | 0.139 | 0.191 | 0.315 |
| 6.99 | 0.060 | 0.101 | 0.163 | 0.202 | 0.314 |
| 8.01 | 0.059 | 0.091 | 0.144 | 0.198 | 0.315 |

The mean squared displacement of Sr, in Å²:

| Time (ps) | 300 K | 475 K | 650 K | 825 K | 1000 K |
| --- | --- | --- | --- | --- | --- |
| 0.05 | 0.021 | 0.030 | 0.044 | 0.054 | 0.068 |
| 0.10 | 0.070 | 0.098 | 0.145 | 0.178 | 0.222 |
| 0.15 | 0.116 | 0.160 | 0.241 | 0.301 | 0.374 |
| 0.20 | 0.142 | 0.193 | 0.295 | 0.379 | 0.467 |
| 0.31 | 0.154 | 0.207 | 0.307 | 0.429 | 0.517 |
| 0.51 | 0.202 | 0.262 | 0.346 | 0.512 | 0.564 |
| 0.82 | 0.130 | 0.172 | 0.227 | 0.396 | 0.429 |
| 1.27 | 0.199 | 0.254 | 0.308 | 0.426 | 0.441 |
| 1.99 | 0.138 | 0.172 | 0.226 | 0.433 | 0.476 |
| 3.01 | 0.161 | 0.169 | 0.272 | 0.366 | 0.465 |
| 3.98 | 0.157 | 0.204 | 0.251 | 0.413 | 0.471 |
| 5.00 | 0.162 | 0.202 | 0.275 | 0.511 | 0.517 |
| 6.02 | 0.133 | 0.193 | 0.264 | 0.499 | 0.485 |
| 6.99 | 0.155 | 0.234 | 0.275 | 0.377 | 0.457 |
| 8.01 | 0.155 | 0.209 | 0.268 | 0.462 | 0.465 |

The mean squared displacement of Po, in Å²:

| Time (ps) | 300 K | 475 K | 650 K | 825 K | 1000 K |
| --- | --- | --- | --- | --- | --- |
| 0.05 | 0.009 | 0.014 | 0.020 | 0.025 | 0.031 |
| 0.10 | 0.032 | 0.049 | 0.068 | 0.085 | 0.106 |
| 0.15 | 0.058 | 0.090 | 0.126 | 0.158 | 0.199 |
| 0.20 | 0.081 | 0.123 | 0.176 | 0.222 | 0.284 |
| 0.31 | 0.101 | 0.150 | 0.221 | 0.286 | 0.385 |
| 0.51 | 0.106 | 0.142 | 0.204 | 0.279 | 0.388 |
| 0.82 | 0.093 | 0.126 | 0.172 | 0.243 | 0.306 |
| 1.27 | 0.111 | 0.149 | 0.201 | 0.257 | 0.302 |
| 1.99 | 0.076 | 0.109 | 0.143 | 0.250 | 0.330 |
| 3.01 | 0.098 | 0.107 | 0.185 | 0.228 | 0.316 |
| 3.98 | 0.085 | 0.124 | 0.154 | 0.236 | 0.318 |
| 5.00 | 0.094 | 0.118 | 0.177 | 0.285 | 0.336 |
| 6.02 | 0.071 | 0.114 | 0.159 | 0.262 | 0.320 |
| 6.99 | 0.086 | 0.135 | 0.191 | 0.233 | 0.310 |
| 8.01 | 0.087 | 0.122 | 0.167 | 0.257 | 0.321 |

U is the variance of an atom's position along one direction, for the atoms that kept to one site, with their mean position over each picosecond within 1 Å of it, and B = 8π²U is the thermal factor that diffraction would measure. Their errors are from the scatter among copies of one site, and from how far the run was off its temperature, and are doubled, since the copies don't move independently. The counts and the furthest move compare an atom's mean position in the last picosecond with that in the first, so they leave out vibration and fast turning. D is a sixth of the slope of the mean squared displacement, between a tenth and four tenths of the run. It is resolved if it's over three times its error, from resampling the atoms, and ten atoms went beyond 2 Å, or if it's over twice its error and five went beyond 6 Å. The element then diffuses if two went beyond 6 Å, and otherwise D is an upper limit. Short of that, it changes place if any atom went beyond 2 Å, and strays if over a quarter of its atoms didn't keep to one site. Otherwise it vibrates, off its site if half its atoms ended over 0.5 Å from any.

| T (K) | Element | Atoms | Kept one site | Median from a site (Å) | U (Å²) | B (Å²) | Over 2 Å | Over 6 Å | Furthest (Å) | D (cm²/s) | Verdict |
| --- | --- | --- | --- | --- | --- | --- | --- | --- | --- | --- | --- |
| 300 | V | 24 | 24 | 0.06 | 0.0103 ± 0.0007 | 0.81 ± 0.05 | 0 | 0 | 0.2 | not resolved | vibrates |
| 300 | Sr | 24 | 24 | 0.13 | 0.0258 ± 0.0015 | 2.03 ± 0.12 | 0 | 0 | 0.2 | not resolved | vibrates |
| 300 | Po | 72 | 72 | 0.07 | 0.0149 ± 0.0006 | 1.17 ± 0.05 | 0 | 0 | 0.2 | not resolved | vibrates |
| 475 | V | 24 | 24 | 0.05 | 0.0160 ± 0.0013 | 1.26 ± 0.10 | 0 | 0 | 0.2 | not resolved | vibrates |
| 475 | Sr | 24 | 24 | 0.10 | 0.0342 ± 0.0029 | 2.70 ± 0.23 | 0 | 0 | 0.2 | not resolved | vibrates |
| 475 | Po | 72 | 72 | 0.07 | 0.0206 ± 0.0015 | 1.63 ± 0.12 | 0 | 0 | 0.2 | not resolved | vibrates |
| 650 | V | 24 | 24 | 0.05 | 0.0251 ± 0.0015 | 1.99 ± 0.12 | 0 | 0 | 0.2 | not resolved | vibrates |
| 650 | Sr | 24 | 24 | 0.08 | 0.0460 ± 0.0023 | 3.63 ± 0.18 | 0 | 0 | 0.3 | not resolved | vibrates |
| 650 | Po | 72 | 72 | 0.06 | 0.0290 ± 0.0011 | 2.29 ± 0.09 | 0 | 0 | 0.3 | not resolved | vibrates |
| 825 | V | 24 | 24 | 0.09 | 0.0323 ± 0.0025 | 2.55 ± 0.20 | 0 | 0 | 0.2 | not resolved | vibrates |
| 825 | Sr | 24 | 24 | 0.19 | 0.0695 ± 0.0046 | 5.49 ± 0.36 | 0 | 0 | 0.4 | not resolved | vibrates |
| 825 | Po | 72 | 72 | 0.12 | 0.0399 ± 0.0023 | 3.15 ± 0.18 | 0 | 0 | 0.4 | not resolved | vibrates |
| 1000 | V | 24 | 23 | 0.10 | 0.0515 ± 0.0040 | 4.06 ± 0.32 | 0 | 0 | 0.4 | not resolved | vibrates |
| 1000 | Sr | 24 | 24 | 0.12 | 0.0771 ± 0.0051 | 6.09 ± 0.40 | 0 | 0 | 0.3 | not resolved | vibrates |
| 1000 | Po | 72 | 72 | 0.12 | 0.0519 ± 0.0031 | 4.10 ± 0.25 | 0 | 0 | 0.4 | not resolved | vibrates |

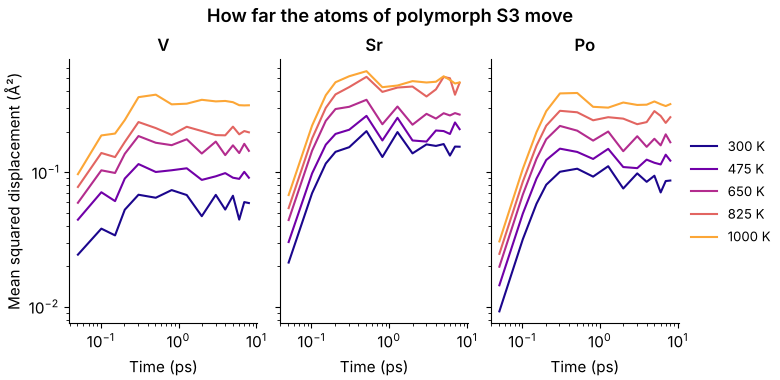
Each element's mean squared displacement against time in polymorph S3, with no defects put in. A level line is bounded motion, such as vibration or a group's turning, and one that keeps rising is hopping, diffusion or the sliding of layers or chains.

### Radial distributions

g(r) is the density of one element's atoms at a distance r from another's, over their mean density. It was gathered in the mean cell in steps of 0.05 Å, and is printed in steps of 0.1 Å from the first that isn't empty.

At 300 K:

| r (Å) | V–V | V–Sr | V–Po | Sr–Sr | Sr–Po | Po–Po |
| --- | --- | --- | --- | --- | --- | --- |
| 2.45 | 0 | 0 | 0.01 | 0 | 0 | 0 |
| 2.55 | 0 | 0 | 0.49 | 0 | 0 | 0 |
| 2.65 | 0 | 0 | 7.46 | 0 | 0 | 0 |
| 2.75 | 0.11 | 0 | 11.93 | 0 | 0 | 0 |
| 2.85 | 2.30 | 0 | 7.61 | 0 | 0 | 0 |
| 2.95 | 7.32 | 0 | 4.01 | 0 | 0 | 0 |
| 3.05 | 10.13 | 0 | 1.56 | 0 | 0.03 | 0 |
| 3.15 | 6.99 | 0 | 0.44 | 0 | 0.68 | 0.01 |
| 3.25 | 3.47 | 0 | 0.08 | 0 | 3.25 | 0.10 |
| 3.35 | 4.29 | 0 | 0.01 | 0 | 5.90 | 0.83 |
| 3.45 | 5.96 | 0 | 0 | 0 | 4.72 | 2.20 |
| 3.55 | 5.88 | 0 | 0 | 0 | 2.49 | 2.47 |
| 3.65 | 2.50 | 0 | 0 | 0 | 1.15 | 2.42 |
| 3.75 | 0.94 | 0 | 0 | 0 | 0.66 | 3.03 |
| 3.85 | 0.12 | 0 | 0 | 0 | 0.75 | 2.66 |
| 3.95 | 0.03 | 0 | 0 | 0 | 0.89 | 1.65 |
| 4.05 | 0 | 0 | 0.03 | 0 | 1.41 | 1.29 |
| 4.15 | 0 | 0 | 0.30 | 0 | 1.67 | 1.67 |
| 4.25 | 0.05 | 0 | 1.20 | 0.02 | 1.29 | 1.70 |
| 4.35 | 1.03 | 0 | 2.51 | 0.39 | 0.77 | 1.34 |
| 4.45 | 3.48 | 0 | 2.69 | 1.06 | 0.45 | 1.13 |
| 4.55 | 5.04 | 0 | 2.22 | 3.29 | 0.23 | 1.14 |
| 4.65 | 2.64 | 0 | 1.36 | 5.83 | 0.07 | 1.03 |
| 4.75 | 0.47 | 0 | 0.53 | 8.39 | 0.01 | 1.12 |
| 4.85 | 0.06 | 0 | 0.12 | 9.26 | 0.01 | 1.05 |
| 4.95 | 0 | 0.04 | 0.02 | 8.33 | 0.03 | 0.68 |
| 5.05 | 0 | 0.16 | 0.06 | 4.62 | 0.06 | 0.50 |
| 5.15 | 0 | 0.18 | 0.21 | 2.40 | 0.21 | 0.27 |
| 5.25 | 0 | 0.44 | 0.55 | 0.80 | 0.36 | 0.33 |
| 5.35 | 0.02 | 0.64 | 1.06 | 0.38 | 0.56 | 0.75 |
| 5.45 | 0.12 | 1.00 | 1.88 | 0.04 | 0.64 | 1.29 |
| 5.55 | 0.51 | 1.10 | 3.79 | 0.01 | 0.89 | 1.21 |
| 5.65 | 1.40 | 1.30 | 3.88 | 0 | 0.82 | 0.74 |
| 5.75 | 2.44 | 1.32 | 2.32 | 0 | 0.96 | 0.31 |
| 5.85 | 1.82 | 1.05 | 0.97 | 0 | 1.05 | 0.17 |
| 5.95 | 1.14 | 0.59 | 0.39 | 0 | 1.18 | 0.30 |

At 475 K:

| r (Å) | V–V | V–Sr | V–Po | Sr–Sr | Sr–Po | Po–Po |
| --- | --- | --- | --- | --- | --- | --- |
| 2.45 | 0 | 0 | 0.05 | 0 | 0 | 0 |
| 2.55 | 0 | 0 | 1.53 | 0 | 0 | 0 |
| 2.65 | 0.31 | 0 | 6.90 | 0 | 0 | 0 |
| 2.75 | 1.22 | 0 | 10.66 | 0 | 0 | 0 |
| 2.85 | 2.47 | 0 | 7.40 | 0 | 0 | 0 |
| 2.95 | 6.46 | 0 | 4.07 | 0 | 0.02 | 0 |
| 3.05 | 7.60 | 0 | 2.07 | 0 | 0.08 | 0 |
| 3.15 | 7.07 | 0 | 0.70 | 0 | 1.06 | 0.05 |
| 3.25 | 5.75 | 0 | 0.21 | 0 | 3.22 | 0.27 |
| 3.35 | 4.23 | 0 | 0.06 | 0 | 4.69 | 0.99 |
| 3.45 | 4.91 | 0 | 0.02 | 0 | 4.42 | 1.77 |
| 3.55 | 4.65 | 0 | 0 | 0 | 2.74 | 2.33 |
| 3.65 | 2.65 | 0 | 0 | 0 | 1.79 | 2.64 |
| 3.75 | 1.57 | 0 | 0.01 | 0 | 1.16 | 2.83 |
| 3.85 | 0.83 | 0 | 0 | 0 | 1.10 | 2.68 |
| 3.95 | 0.17 | 0 | 0.04 | 0 | 1.03 | 1.93 |
| 4.05 | 0.13 | 0 | 0.13 | 0 | 1.18 | 1.53 |
| 4.15 | 0.08 | 0 | 0.48 | 0.08 | 1.22 | 1.54 |
| 4.25 | 0.41 | 0 | 1.22 | 0.17 | 0.93 | 1.35 |
| 4.35 | 1.36 | 0 | 2.07 | 0.42 | 0.73 | 1.23 |
| 4.45 | 2.97 | 0 | 2.37 | 1.06 | 0.54 | 1.13 |
| 4.55 | 4.23 | 0 | 2.02 | 2.82 | 0.31 | 1.07 |
| 4.65 | 2.22 | 0 | 1.39 | 5.09 | 0.17 | 1.06 |
| 4.75 | 1.08 | 0.01 | 0.80 | 7.55 | 0.08 | 1.10 |
| 4.85 | 0.36 | 0.05 | 0.35 | 8.81 | 0.07 | 1.15 |
| 4.95 | 0.07 | 0.12 | 0.12 | 7.37 | 0.08 | 0.89 |
| 5.05 | 0 | 0.37 | 0.19 | 5.35 | 0.13 | 0.53 |
| 5.15 | 0 | 0.37 | 0.33 | 3.25 | 0.28 | 0.36 |
| 5.25 | 0 | 0.63 | 0.70 | 1.62 | 0.41 | 0.49 |
| 5.35 | 0.09 | 0.78 | 1.03 | 0.57 | 0.48 | 0.75 |
| 5.45 | 0.22 | 0.89 | 2.10 | 0.34 | 0.67 | 1.00 |
| 5.55 | 0.65 | 1.08 | 3.01 | 0.06 | 0.68 | 1.02 |
| 5.65 | 1.29 | 0.94 | 3.15 | 0.01 | 0.78 | 0.73 |
| 5.75 | 1.46 | 1.10 | 2.31 | 0.01 | 0.89 | 0.46 |
| 5.85 | 1.94 | 0.70 | 1.35 | 0 | 1.05 | 0.34 |
| 5.95 | 1.03 | 0.68 | 0.73 | 0 | 1.09 | 0.57 |

At 650 K:

| r (Å) | V–V | V–Sr | V–Po | Sr–Sr | Sr–Po | Po–Po |
| --- | --- | --- | --- | --- | --- | --- |
| 2.45 | 0 | 0 | 0.05 | 0 | 0 | 0 |
| 2.55 | 0.14 | 0 | 1.98 | 0 | 0 | 0 |
| 2.65 | 0.82 | 0 | 6.96 | 0 | 0 | 0 |
| 2.75 | 1.11 | 0 | 9.72 | 0 | 0 | 0 |
| 2.85 | 2.63 | 0 | 7.17 | 0 | 0 | 0 |
| 2.95 | 6.11 | 0 | 4.23 | 0 | 0.06 | 0.01 |
| 3.05 | 6.40 | 0 | 2.18 | 0 | 0.43 | 0.01 |
| 3.15 | 6.90 | 0 | 1.01 | 0 | 1.40 | 0.07 |
| 3.25 | 5.47 | 0 | 0.36 | 0 | 2.88 | 0.23 |
| 3.35 | 4.49 | 0 | 0.13 | 0 | 4.02 | 0.80 |
| 3.45 | 4.30 | 0 | 0.05 | 0 | 3.47 | 1.43 |
| 3.55 | 3.43 | 0 | 0.03 | 0 | 2.74 | 2.30 |
| 3.65 | 2.71 | 0 | 0 | 0 | 2.10 | 2.59 |
| 3.75 | 2.12 | 0 | 0.01 | 0 | 1.63 | 2.81 |
| 3.85 | 1.47 | 0 | 0.01 | 0 | 1.44 | 2.77 |
| 3.95 | 0.89 | 0 | 0.06 | 0 | 1.29 | 2.32 |
| 4.05 | 0.52 | 0 | 0.19 | 0 | 1.23 | 2.00 |
| 4.15 | 0.34 | 0 | 0.57 | 0.08 | 1.18 | 1.49 |
| 4.25 | 0.69 | 0 | 1.14 | 0.22 | 0.94 | 1.29 |
| 4.35 | 1.36 | 0 | 1.59 | 0.94 | 0.70 | 1.25 |
| 4.45 | 2.63 | 0.01 | 1.90 | 1.75 | 0.51 | 1.22 |
| 4.55 | 2.94 | 0.02 | 1.89 | 3.33 | 0.31 | 1.09 |
| 4.65 | 2.53 | 0 | 1.46 | 4.62 | 0.19 | 0.94 |
| 4.75 | 1.58 | 0.03 | 1.07 | 5.46 | 0.09 | 0.88 |
| 4.85 | 0.59 | 0.15 | 0.65 | 6.27 | 0.09 | 0.86 |
| 4.95 | 0.25 | 0.16 | 0.40 | 6.67 | 0.10 | 0.82 |
| 5.05 | 0.12 | 0.37 | 0.37 | 5.17 | 0.16 | 0.65 |
| 5.15 | 0 | 0.52 | 0.42 | 4.25 | 0.28 | 0.49 |
| 5.25 | 0.03 | 0.73 | 0.66 | 2.71 | 0.40 | 0.66 |
| 5.35 | 0.09 | 1.00 | 1.14 | 1.40 | 0.55 | 0.81 |
| 5.45 | 0.21 | 0.95 | 1.77 | 0.78 | 0.60 | 0.94 |
| 5.55 | 0.49 | 0.92 | 2.42 | 0.33 | 0.63 | 0.92 |
| 5.65 | 0.99 | 1.09 | 2.55 | 0.26 | 0.76 | 0.71 |
| 5.75 | 0.90 | 0.88 | 2.33 | 0.14 | 0.84 | 0.52 |
| 5.85 | 1.36 | 0.72 | 1.70 | 0.04 | 0.92 | 0.39 |
| 5.95 | 1.33 | 0.73 | 1.13 | 0 | 1.04 | 0.44 |

At 825 K:

| r (Å) | V–V | V–Sr | V–Po | Sr–Sr | Sr–Po | Po–Po |
| --- | --- | --- | --- | --- | --- | --- |
| 2.25 | 0.09 | 0 | 0 | 0 | 0 | 0 |
| 2.35 | 0 | 0 | 0 | 0 | 0 | 0 |
| 2.45 | 0.30 | 0 | 0.28 | 0 | 0 | 0 |
| 2.55 | 0.61 | 0 | 2.15 | 0 | 0 | 0 |
| 2.65 | 1.47 | 0 | 6.64 | 0 | 0 | 0 |
| 2.75 | 2.43 | 0 | 8.27 | 0 | 0 | 0 |
| 2.85 | 3.41 | 0 | 7.26 | 0 | 0 | 0 |
| 2.95 | 5.45 | 0 | 4.38 | 0 | 0.08 | 0.01 |
| 3.05 | 6.65 | 0 | 2.45 | 0 | 0.50 | 0.03 |
| 3.15 | 6.01 | 0 | 1.21 | 0 | 1.47 | 0.12 |
| 3.25 | 5.48 | 0 | 0.58 | 0 | 3.35 | 0.43 |
| 3.35 | 4.85 | 0 | 0.25 | 0 | 3.84 | 0.76 |
| 3.45 | 3.73 | 0 | 0.16 | 0 | 3.47 | 1.58 |
| 3.55 | 3.24 | 0 | 0.05 | 0 | 2.59 | 2.22 |
| 3.65 | 2.16 | 0 | 0.02 | 0 | 2.00 | 2.68 |
| 3.75 | 1.50 | 0 | 0.03 | 0 | 1.44 | 2.61 |
| 3.85 | 1.39 | 0 | 0.04 | 0.03 | 1.29 | 2.47 |
| 3.95 | 1.03 | 0 | 0.11 | 0.09 | 1.09 | 2.15 |
| 4.05 | 0.93 | 0 | 0.34 | 0.11 | 1.09 | 1.81 |
| 4.15 | 0.73 | 0 | 0.69 | 0.23 | 1.01 | 1.42 |
| 4.25 | 0.74 | 0 | 1.23 | 0.47 | 0.89 | 1.25 |
| 4.35 | 1.47 | 0 | 1.60 | 1.49 | 0.75 | 1.30 |
| 4.45 | 1.79 | 0 | 1.81 | 2.22 | 0.57 | 1.28 |
| 4.55 | 3.14 | 0 | 1.58 | 3.59 | 0.52 | 1.26 |
| 4.65 | 2.28 | 0.01 | 1.33 | 5.01 | 0.34 | 1.14 |
| 4.75 | 1.51 | 0.01 | 1.00 | 5.96 | 0.27 | 0.95 |
| 4.85 | 0.94 | 0.04 | 0.68 | 6.19 | 0.14 | 0.88 |
| 4.95 | 0.44 | 0.10 | 0.51 | 5.27 | 0.18 | 0.83 |
| 5.05 | 0.19 | 0.24 | 0.41 | 4.43 | 0.18 | 0.67 |
| 5.15 | 0.10 | 0.32 | 0.54 | 4.21 | 0.29 | 0.56 |
| 5.25 | 0.11 | 0.43 | 0.77 | 2.38 | 0.36 | 0.63 |
| 5.35 | 0.11 | 0.62 | 1.31 | 1.54 | 0.50 | 0.66 |
| 5.45 | 0.57 | 0.85 | 1.80 | 0.92 | 0.59 | 0.89 |
| 5.55 | 0.81 | 0.88 | 2.23 | 0.47 | 0.70 | 0.87 |
| 5.65 | 0.98 | 0.87 | 2.24 | 0.30 | 0.72 | 0.72 |
| 5.75 | 1.02 | 0.94 | 2.21 | 0.12 | 0.86 | 0.62 |
| 5.85 | 1.14 | 1.08 | 1.65 | 0.08 | 0.98 | 0.55 |
| 5.95 | 0.99 | 0.90 | 1.20 | 0.04 | 1.04 | 0.64 |

At 1000 K:

| r (Å) | V–V | V–Sr | V–Po | Sr–Sr | Sr–Po | Po–Po |
| --- | --- | --- | --- | --- | --- | --- |
| 2.15 | 0.29 | 0 | 0 | 0 | 0 | 0 |
| 2.25 | 0.63 | 0 | 0 | 0 | 0 | 0 |
| 2.35 | 0.83 | 0 | 0.01 | 0 | 0 | 0 |
| 2.45 | 1.21 | 0 | 0.52 | 0 | 0 | 0 |
| 2.55 | 1.60 | 0 | 2.72 | 0 | 0 | 0 |
| 2.65 | 2.59 | 0 | 6.23 | 0 | 0 | 0 |
| 2.75 | 3.12 | 0 | 7.47 | 0 | 0 | 0 |
| 2.85 | 5.20 | 0 | 6.32 | 0 | 0.04 | 0.01 |
| 2.95 | 4.54 | 0 | 4.28 | 0 | 0.15 | 0.02 |
| 3.05 | 4.58 | 0 | 2.60 | 0 | 0.47 | 0.09 |
| 3.15 | 4.82 | 0 | 1.61 | 0 | 1.76 | 0.26 |
| 3.25 | 6.16 | 0 | 0.84 | 0 | 3.08 | 0.61 |
| 3.35 | 4.10 | 0 | 0.45 | 0 | 3.50 | 1.20 |
| 3.45 | 3.13 | 0 | 0.31 | 0 | 3.33 | 1.60 |
| 3.55 | 2.13 | 0 | 0.16 | 0 | 2.76 | 2.14 |
| 3.65 | 2.01 | 0 | 0.12 | 0 | 2.13 | 2.25 |
| 3.75 | 2.03 | 0 | 0.12 | 0 | 1.54 | 2.32 |
| 3.85 | 1.35 | 0 | 0.18 | 0.03 | 1.17 | 2.27 |
| 3.95 | 1.02 | 0 | 0.31 | 0.06 | 0.97 | 1.89 |
| 4.05 | 1.00 | 0 | 0.59 | 0.11 | 0.97 | 1.70 |
| 4.15 | 1.27 | 0 | 0.91 | 0.39 | 0.97 | 1.46 |
| 4.25 | 1.13 | 0 | 1.19 | 0.58 | 0.83 | 1.36 |
| 4.35 | 1.44 | 0.01 | 1.34 | 1.42 | 0.74 | 1.25 |
| 4.45 | 1.72 | 0 | 1.59 | 2.36 | 0.58 | 1.32 |
| 4.55 | 2.11 | 0.01 | 1.30 | 3.64 | 0.59 | 1.12 |
| 4.65 | 1.66 | 0.01 | 1.07 | 4.29 | 0.43 | 1.25 |
| 4.75 | 1.55 | 0.05 | 0.88 | 5.20 | 0.30 | 1.12 |
| 4.85 | 1.24 | 0.10 | 0.91 | 5.86 | 0.27 | 1.00 |
| 4.95 | 0.72 | 0.13 | 0.72 | 5.69 | 0.25 | 0.91 |
| 5.05 | 0.57 | 0.20 | 0.68 | 4.71 | 0.24 | 0.72 |
| 5.15 | 0.50 | 0.29 | 0.80 | 3.87 | 0.28 | 0.69 |
| 5.25 | 0.58 | 0.34 | 1.07 | 2.49 | 0.39 | 0.63 |
| 5.35 | 0.57 | 0.55 | 1.53 | 2.01 | 0.40 | 0.76 |
| 5.45 | 0.77 | 0.66 | 1.75 | 1.24 | 0.54 | 0.78 |
| 5.55 | 0.78 | 0.67 | 1.86 | 0.74 | 0.71 | 0.78 |
| 5.65 | 0.71 | 0.84 | 1.83 | 0.31 | 0.80 | 0.74 |
| 5.75 | 0.89 | 0.92 | 1.72 | 0.19 | 0.90 | 0.66 |
| 5.85 | 1.01 | 0.88 | 1.49 | 0.16 | 0.92 | 0.66 |
| 5.95 | 0.94 | 0.88 | 1.22 | 0.04 | 0.96 | 0.70 |

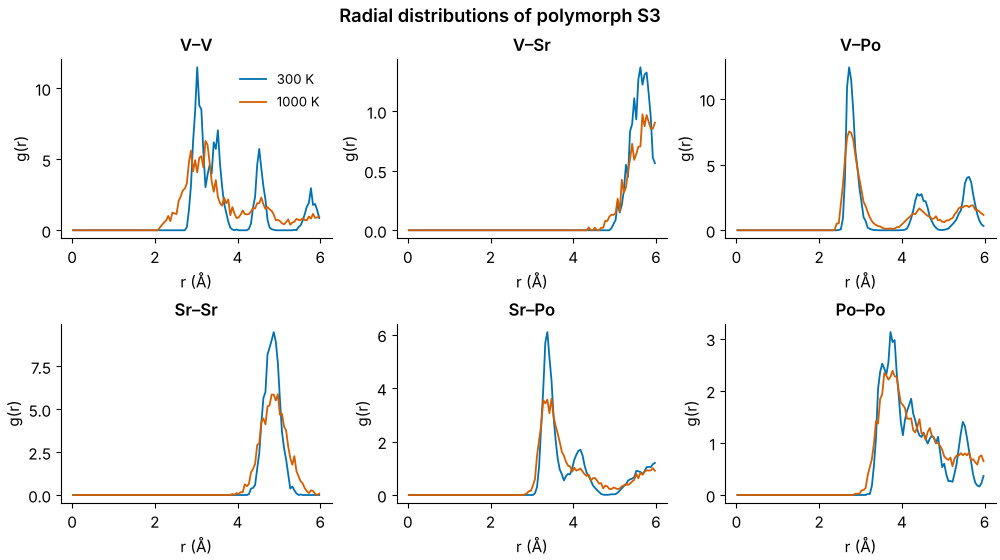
The radial distribution of each pair of elements in polymorph S3, at 300 and 1000 K.

The number of neighbours is the integral of 4πr²ρ g(r) out to the minimum after the first peak, on the finer steps. A peak under 0.8 doesn't count, and a pair is left out unless g(r), smoothed, then falls to under 1 and under 0.6 of the peak within the range gathered.

| T (K) | Pair | Peak (Å) | Height | Minimum (Å) | Of the second round the first | Of the first round the second |
| --- | --- | --- | --- | --- | --- | --- |
| 475 | V–V | 3.08 | 8.7 | 4.10 | 4.00 | 4.00 |
| 650 | V–V | 2.98 | 7.4 | 4.15 | 3.99 | 3.99 |
| 825 | V–V | 3.03 | 6.7 | 4.20 | 4.04 | 4.04 |
| 300 | V–Po | 2.73 | 12.4 | 3.55 | 6.00 | 2.00 |
| 475 | V–Po | 2.73 | 11.0 | 3.65 | 6.00 | 2.00 |
| 650 | V–Po | 2.73 | 10.3 | 3.70 | 6.00 | 2.00 |
| 825 | V–Po | 2.73 | 8.5 | 3.70 | 5.99 | 2.00 |
| 1000 | V–Po | 2.73 | 7.5 | 3.75 | 5.98 | 1.99 |
| 300 | Sr–Sr | 4.88 | 9.5 | 5.70 | 8.00 | 8.00 |
| 300 | Sr–Po | 3.38 | 6.1 | 3.80 | 5.02 | 1.67 |
| 475 | Sr–Po | 3.33 | 4.8 | 4.90 | 8.02 | 2.67 |
| 650 | Sr–Po | 3.38 | 4.1 | 4.85 | 8.00 | 2.67 |
| 825 | Sr–Po | 3.33 | 3.9 | 4.95 | 8.07 | 2.69 |
| 1000 | Sr–Po | 3.48 | 3.6 | 5.05 | 8.13 | 2.71 |
| 300 | Po–Po | 3.73 | 3.1 | 5.20 | 10.71 | 10.71 |
| 475 | Po–Po | 3.73 | 2.9 | 5.20 | 10.75 | 10.75 |
| 650 | Po–Po | 3.83 | 3.1 | 5.20 | 10.60 | 10.60 |
| 825 | Po–Po | 3.78 | 2.7 | 5.85 | 13.79 | 13.79 |
| 1000 | Po–Po | 3.78 | 2.4 | 5.80 | 13.47 | 13.47 |

### Vibrational spectra

Each element's spectrum is the power of the Fourier transform of its velocities, in overlapping windows of 4 ps, with the frequencies corrected for the time step. For comparison the 360 harmonic modes of the same box were found at 0 K by finite displacements, up to 8.2 THz, and none is imaginary beyond 0.3i THz. The difference between the two is from expansion and anharmonic motion.

The spectrum of V in 1/THz, smoothed by a Gaussian of σ = 0.15 THz, up to 9.4 THz and without the empty rows:

| THz | Harmonic | 300 K | 475 K | 650 K | 825 K | 1000 K |
| --- | --- | --- | --- | --- | --- | --- |
| 0.12 | 0.007 | 0.003 | 0.002 | 0.001 | 0.002 | 0.003 |
| 0.38 | 0.006 | 0.009 | 0.006 | 0.003 | 0.006 | 0.012 |
| 0.62 | 0.005 | 0.015 | 0.011 | 0.010 | 0.014 | 0.032 |
| 0.88 | 0.012 | 0.024 | 0.026 | 0.028 | 0.033 | 0.063 |
| 1.12 | 0.025 | 0.039 | 0.044 | 0.060 | 0.060 | 0.086 |
| 1.38 | 0.045 | 0.054 | 0.063 | 0.079 | 0.080 | 0.091 |
| 1.62 | 0.059 | 0.064 | 0.075 | 0.084 | 0.081 | 0.082 |
| 1.88 | 0.049 | 0.069 | 0.063 | 0.084 | 0.068 | 0.064 |
| 2.12 | 0.045 | 0.059 | 0.047 | 0.065 | 0.048 | 0.050 |
| 2.38 | 0.040 | 0.040 | 0.035 | 0.045 | 0.038 | 0.047 |
| 2.62 | 0.029 | 0.031 | 0.028 | 0.038 | 0.039 | 0.052 |
| 2.88 | 0.023 | 0.026 | 0.023 | 0.029 | 0.034 | 0.051 |
| 3.12 | 0.018 | 0.019 | 0.016 | 0.019 | 0.025 | 0.046 |
| 3.38 | 0.007 | 0.010 | 0.013 | 0.017 | 0.026 | 0.049 |
| 3.62 | 0.003 | 0.007 | 0.014 | 0.022 | 0.034 | 0.066 |
| 3.88 | 0.000 | 0.008 | 0.017 | 0.031 | 0.045 | 0.097 |
| 4.12 | 0.000 | 0.012 | 0.026 | 0.046 | 0.063 | 0.135 |
| 4.38 | 0.000 | 0.018 | 0.041 | 0.068 | 0.095 | 0.169 |
| 4.62 | 0.000 | 0.031 | 0.070 | 0.102 | 0.146 | 0.202 |
| 4.88 | 0.000 | 0.070 | 0.134 | 0.176 | 0.230 | 0.230 |
| 5.12 | 0.034 | 0.176 | 0.247 | 0.259 | 0.311 | 0.253 |
| 5.38 | 0.311 | 0.343 | 0.339 | 0.322 | 0.319 | 0.258 |
| 5.62 | 0.618 | 0.422 | 0.346 | 0.321 | 0.283 | 0.229 |
| 5.88 | 0.316 | 0.358 | 0.295 | 0.245 | 0.255 | 0.212 |
| 6.12 | 0.210 | 0.253 | 0.233 | 0.212 | 0.237 | 0.214 |
| 6.38 | 0.155 | 0.165 | 0.241 | 0.238 | 0.219 | 0.197 |
| 6.62 | 0.203 | 0.151 | 0.294 | 0.265 | 0.203 | 0.174 |
| 6.88 | 0.086 | 0.223 | 0.280 | 0.251 | 0.192 | 0.151 |
| 7.12 | 0.115 | 0.312 | 0.231 | 0.202 | 0.188 | 0.132 |
| 7.38 | 0.406 | 0.320 | 0.192 | 0.172 | 0.167 | 0.121 |
| 7.62 | 0.501 | 0.260 | 0.147 | 0.142 | 0.127 | 0.098 |
| 7.88 | 0.323 | 0.168 | 0.115 | 0.099 | 0.089 | 0.072 |
| 8.12 | 0.291 | 0.088 | 0.086 | 0.071 | 0.057 | 0.054 |
| 8.38 | 0.050 | 0.050 | 0.055 | 0.050 | 0.036 | 0.039 |
| 8.62 | 0.001 | 0.027 | 0.036 | 0.033 | 0.027 | 0.028 |
| 8.88 | 0.000 | 0.016 | 0.024 | 0.023 | 0.022 | 0.022 |
| 9.12 | 0.000 | 0.011 | 0.016 | 0.018 | 0.018 | 0.018 |
| 9.38 | 0.000 | 0.008 | 0.011 | 0.013 | 0.014 | 0.016 |

The spectrum of Sr in 1/THz, smoothed by a Gaussian of σ = 0.15 THz, up to 9.4 THz and without the empty rows:

| THz | Harmonic | 300 K | 475 K | 650 K | 825 K | 1000 K |
| --- | --- | --- | --- | --- | --- | --- |
| 0.12 | 0.014 | 0.007 | 0.008 | 0.003 | 0.009 | 0.004 |
| 0.38 | 0.021 | 0.021 | 0.024 | 0.016 | 0.028 | 0.018 |
| 0.62 | 0.041 | 0.052 | 0.074 | 0.068 | 0.088 | 0.082 |
| 0.88 | 0.159 | 0.150 | 0.207 | 0.182 | 0.190 | 0.179 |
| 1.12 | 0.259 | 0.222 | 0.258 | 0.238 | 0.217 | 0.203 |
| 1.38 | 0.146 | 0.168 | 0.166 | 0.192 | 0.173 | 0.176 |
| 1.62 | 0.078 | 0.109 | 0.117 | 0.165 | 0.176 | 0.196 |
| 1.88 | 0.094 | 0.127 | 0.147 | 0.208 | 0.235 | 0.266 |
| 2.12 | 0.140 | 0.202 | 0.246 | 0.339 | 0.347 | 0.383 |
| 2.38 | 0.250 | 0.445 | 0.458 | 0.533 | 0.483 | 0.453 |
| 2.62 | 0.775 | 0.659 | 0.535 | 0.529 | 0.455 | 0.381 |
| 2.88 | 0.691 | 0.492 | 0.333 | 0.286 | 0.263 | 0.269 |
| 3.12 | 0.189 | 0.214 | 0.170 | 0.175 | 0.188 | 0.271 |
| 3.38 | 0.032 | 0.179 | 0.258 | 0.279 | 0.301 | 0.334 |
| 3.62 | 0.200 | 0.319 | 0.401 | 0.311 | 0.331 | 0.288 |
| 3.88 | 0.514 | 0.329 | 0.307 | 0.194 | 0.204 | 0.168 |
| 4.12 | 0.335 | 0.164 | 0.123 | 0.093 | 0.103 | 0.090 |
| 4.38 | 0.052 | 0.054 | 0.049 | 0.051 | 0.060 | 0.054 |
| 4.62 | 0.001 | 0.027 | 0.029 | 0.033 | 0.034 | 0.038 |
| 4.88 | 0.000 | 0.016 | 0.020 | 0.025 | 0.024 | 0.033 |
| 5.12 | 0.000 | 0.010 | 0.017 | 0.022 | 0.022 | 0.030 |
| 5.38 | 0.000 | 0.007 | 0.015 | 0.017 | 0.018 | 0.022 |
| 5.62 | 0.000 | 0.006 | 0.011 | 0.010 | 0.012 | 0.014 |
| 5.88 | 0.000 | 0.004 | 0.007 | 0.006 | 0.008 | 0.010 |
| 6.12 | 0.000 | 0.003 | 0.004 | 0.004 | 0.006 | 0.007 |
| 6.38 | 0.000 | 0.002 | 0.002 | 0.003 | 0.004 | 0.005 |
| 6.62 | 0.000 | 0.001 | 0.002 | 0.002 | 0.003 | 0.004 |
| 6.88 | 0.000 | 0.001 | 0.001 | 0.002 | 0.002 | 0.003 |
| 7.12 | 0.000 | 0.000 | 0.001 | 0.001 | 0.002 | 0.002 |
| 7.38 | 0.000 | 0.000 | 0.001 | 0.001 | 0.001 | 0.002 |
| 7.62 | 0.000 | 0.000 | 0.001 | 0.001 | 0.001 | 0.001 |
| 7.88 | 0.000 | 0.000 | 0.000 | 0.001 | 0.001 | 0.001 |
| 8.12 | 0.000 | 0.000 | 0.000 | 0.000 | 0.001 | 0.001 |
| 8.38 | 0.000 | 0.000 | 0.000 | 0.000 | 0.000 | 0.001 |

The spectrum of Po in 1/THz, smoothed by a Gaussian of σ = 0.15 THz, up to 9.4 THz and without the empty rows:

| THz | Harmonic | 300 K | 475 K | 650 K | 825 K | 1000 K |
| --- | --- | --- | --- | --- | --- | --- |
| 0.12 | 0.029 | 0.014 | 0.012 | 0.004 | 0.013 | 0.009 |
| 0.38 | 0.033 | 0.043 | 0.035 | 0.021 | 0.039 | 0.038 |
| 0.62 | 0.049 | 0.088 | 0.089 | 0.081 | 0.112 | 0.141 |
| 0.88 | 0.164 | 0.212 | 0.232 | 0.229 | 0.261 | 0.309 |
| 1.12 | 0.296 | 0.332 | 0.337 | 0.383 | 0.371 | 0.409 |
| 1.38 | 0.285 | 0.341 | 0.351 | 0.443 | 0.404 | 0.445 |
| 1.62 | 0.317 | 0.383 | 0.415 | 0.459 | 0.460 | 0.471 |
| 1.88 | 0.418 | 0.457 | 0.474 | 0.471 | 0.482 | 0.440 |
| 2.12 | 0.486 | 0.424 | 0.441 | 0.431 | 0.415 | 0.386 |
| 2.38 | 0.402 | 0.377 | 0.396 | 0.390 | 0.362 | 0.341 |
| 2.62 | 0.461 | 0.396 | 0.371 | 0.354 | 0.314 | 0.285 |
| 2.88 | 0.388 | 0.338 | 0.275 | 0.237 | 0.214 | 0.198 |
| 3.12 | 0.217 | 0.213 | 0.157 | 0.132 | 0.134 | 0.119 |
| 3.38 | 0.151 | 0.118 | 0.105 | 0.089 | 0.096 | 0.082 |
| 3.62 | 0.087 | 0.066 | 0.075 | 0.056 | 0.064 | 0.055 |
| 3.88 | 0.046 | 0.038 | 0.039 | 0.030 | 0.035 | 0.037 |
| 4.12 | 0.019 | 0.016 | 0.018 | 0.017 | 0.023 | 0.028 |
| 4.38 | 0.002 | 0.007 | 0.010 | 0.013 | 0.018 | 0.023 |
| 4.62 | 0.000 | 0.005 | 0.009 | 0.012 | 0.016 | 0.021 |
| 4.88 | 0.000 | 0.006 | 0.011 | 0.014 | 0.018 | 0.020 |
| 5.12 | 0.002 | 0.009 | 0.016 | 0.017 | 0.021 | 0.020 |
| 5.38 | 0.017 | 0.016 | 0.020 | 0.018 | 0.019 | 0.018 |
| 5.62 | 0.029 | 0.018 | 0.018 | 0.016 | 0.016 | 0.015 |
| 5.88 | 0.013 | 0.013 | 0.014 | 0.011 | 0.013 | 0.012 |
| 6.12 | 0.006 | 0.008 | 0.009 | 0.008 | 0.010 | 0.010 |
| 6.38 | 0.004 | 0.005 | 0.008 | 0.008 | 0.009 | 0.009 |
| 6.62 | 0.005 | 0.004 | 0.009 | 0.009 | 0.008 | 0.008 |
| 6.88 | 0.002 | 0.005 | 0.009 | 0.008 | 0.008 | 0.007 |
| 7.12 | 0.002 | 0.008 | 0.008 | 0.007 | 0.008 | 0.006 |
| 7.38 | 0.008 | 0.009 | 0.007 | 0.007 | 0.007 | 0.006 |
| 7.62 | 0.011 | 0.009 | 0.006 | 0.006 | 0.005 | 0.005 |
| 7.88 | 0.010 | 0.006 | 0.005 | 0.004 | 0.004 | 0.004 |
| 8.12 | 0.013 | 0.003 | 0.003 | 0.003 | 0.003 | 0.003 |
| 8.38 | 0.002 | 0.002 | 0.002 | 0.002 | 0.002 | 0.002 |
| 8.62 | 0.000 | 0.001 | 0.002 | 0.001 | 0.001 | 0.002 |
| 8.88 | 0.000 | 0.001 | 0.001 | 0.001 | 0.001 | 0.001 |
| 9.12 | 0.000 | 0.000 | 0.001 | 0.001 | 0.001 | 0.001 |
| 9.38 | 0.000 | 0.000 | 0.001 | 0.001 | 0.001 | 0.001 |

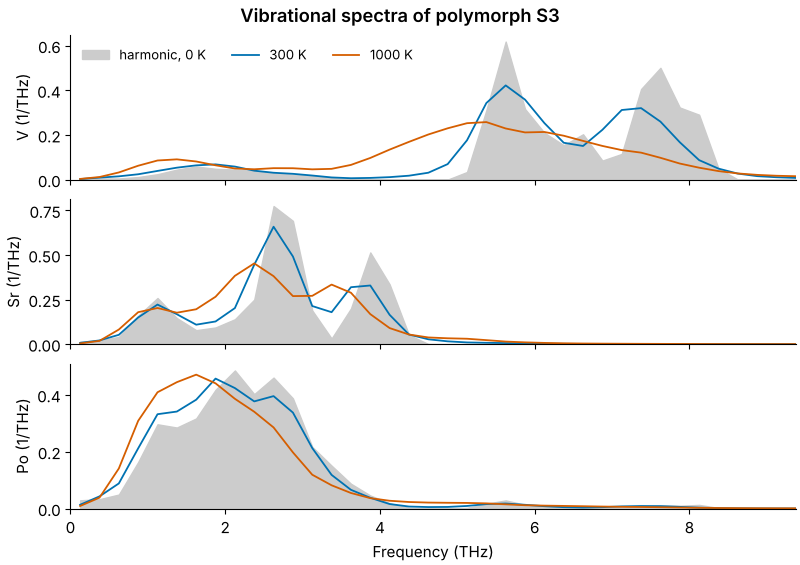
Each element's vibrational spectrum in polymorph S3, from its velocities at 300 and 1000 K, over the harmonic spectrum of the same box at 0 K (grey). Each curve has an area of 1.

Each element's mean frequency is the first moment of its spectrum before smoothing, from 0.2 THz to a quarter above the highest harmonic mode. Broad tails count in it, so it can rise while the peaks fall. The table has it in THz, with the error from the scatter between parts of the run, as a root mean square over the temperatures, and its change from the harmonic one.

| Element | Harmonic | 300 K | 475 K | 650 K | 825 K | 1000 K |
| --- | --- | --- | --- | --- | --- | --- |
| V | 6.27 | 5.94 ± 0.04 (−5.3%) | 5.81 ± 0.04 (−7.3%) | 5.61 ± 0.04 (−10.6%) | 5.48 ± 0.04 (−12.6%) | 5.13 ± 0.04 (−18.1%) |
| Sr | 2.73 | 2.69 ± 0.03 (−1.5%) | 2.64 ± 0.03 (−3.1%) | 2.57 ± 0.03 (−5.8%) | 2.58 ± 0.03 (−5.3%) | 2.60 ± 0.03 (−4.6%) |
| Po | 2.28 | 2.19 ± 0.03 (−3.9%) | 2.18 ± 0.03 (−4.3%) | 2.12 ± 0.03 (−6.9%) | 2.11 ± 0.03 (−7.2%) | 2.06 ± 0.03 (−9.6%) |

## Field gradients and hyperfine fields at the nuclei of SrVPo3, polymorph S3

A nucleus with a spin above 1/2 isn't spherical, so its energy depends on its direction in the gradient of the electric field at its site. That gradient is a traceless tensor, zero at a cubic site, and comes mostly from the atom's own p and d electrons close to the nucleus. It is therefore a sensitive mark of how a site is bonded. Its principal values are ordered so that |Vxx| ≤ |Vyy| ≤ |Vzz|, and it is described by Vzz and the asymmetry η = |Vxx − Vyy|/|Vzz|. The sign of Vzz means little where η is near 1.

VASP finds the tensor from the all-electron density that the PAW method rebuilds inside each atom. The structures are held as they were relaxed in r²SCAN+rVV10, and the dispersion term, which hardly touches the density, is left out here. Each run is made in r²SCAN and again in LAK, a meta-GGA of another design, and the difference is the error bar. Each functional has its own zero of total energy, so the two energies can't be compared. The bar shows how far a value hangs on the functional, and leaves out the error of the structure, vibrations and spin–orbit coupling. Like atoms' values are averaged. A gradient under 0.005×10²¹ V/m² is within the numerical noise, and gets no η or coupling.

The coupling C_Q = eQVzz/h sets the levels of H = h C_Q [3Iz² − I(I + 1) + η(Ix² − Iy²)]/(4I(2I − 1)), whose transitions in no magnetic field are the lines of quadrupole resonance. Nuclear constants, which are inputs: ⁵¹V, spin 7/2, Q = -52 mb; ⁸⁷Sr, spin 9/2, Q = 305 mb.

In a magnet, the spin density at and around a nucleus gives it a field. The contact part has a share from the valence electrons and one from the core, which their exchange polarises. VASP estimates the core's share afterwards, and in PBE whatever the valence's functional. The field at an ion with a large moment also hangs strongly on how exchange is treated, so it is far less sure than the change between two meta-GGAs says. The core here is only what the PAW file freezes, so a semicore s shell that the file treats as valence counts in the valence share. The two shares have opposite signs at an ion with a large moment. The dipolar part, from the spin density round the nucleus, is a traceless tensor, of which the principal value of largest size is given. The orbital part is left out.

Polymorph S3 has the space group P1 and 20 atoms in its cell. Taken as metals: SrVPo3, Po, V.

Spins in S3 are parallel (ferromagnetic), the lowest order found in this cell. No phase here has a Hubbard U.

For reference, SrPo, Po and V are relaxed in the same way and put through the same calculation. They made up the lowest mixture of competing phases at 0 K in the learned potential of the structure search. DFT may favour another mixture, so a sample that split could hold other phases, with other spectra.

### SrVPo3, polymorph S3

Within 0.02 Å its space group is P1, and its cell of 20 atoms has these vectors in Å, which fix x, y and z: a₁ = (6.8500, 0.0000, 0.0000); a₂ = (0.0717, 7.0210, 0.0000); a₃ = (0.8378, 0.0469, 13.8983). Each atom's number in VASP's tables for this cell (a supercell has its own), its site and its fractional coordinates are:

```
  1 V1    0.96382 0.25017 0.49957
  2 V2    0.53686 0.99581 0.49961
  3 V3    0.96276 0.74610 0.50150
  4 V4    0.51845 0.50063 0.49439
  5 Sr1   0.02435 0.00425 0.88037
  6 Sr2   0.99563 0.49884 0.12029
  7 Sr3   0.52275 0.50335 0.87729
  8 Sr4   0.48414 0.99958 0.12205
  9 Po1   0.68036 0.24758 0.35983
 10 Po2   0.18724 0.50242 0.37615
 11 Po3   0.19424 0.99995 0.38533
 12 Po4   0.98316 0.99961 0.12755
 13 Po5   0.30677 0.74718 0.61855
 14 Po6   0.79364 0.50030 0.63532
 15 Po7   0.69266 0.74712 0.35990
 16 Po8   0.02695 0.50310 0.88312
 17 Po9   0.30155 0.24363 0.61682
 18 Po10  0.81262 0.00583 0.63911
 19 Po11  0.52002 0.00474 0.88384
 20 Po12  0.49278 0.49981 0.11853
```

| Site | Atoms in the cell | Neighbours (within 1.2 times either atom's nearest, as they are or scaled by covalent radii, with no atom but hydrogen between; a cation among anions lists only those) |
| --- | --- | --- |
| V1 | 1 | 6 Po at 2.75–2.91 Å |
| V2 | 1 | 6 Po at 2.77–2.91 Å |
| V3 | 1 | 6 Po at 2.75–2.94 Å |
| V4 | 1 | 6 Po at 2.76–2.88 Å |
| Sr1 | 1 | 6 Po at 3.40–3.74 Å |
| Sr2 | 1 | 5 Po at 3.30–3.52 Å; 1 Po at 3.87 Å |
| Sr3 | 1 | 6 Po at 3.35–3.75 Å |
| Sr4 | 1 | 5 Po at 3.31–3.51 Å |
| Po1 | 1 | 3 V at 2.76–2.83 Å |
| Po2 | 1 | 3 V at 2.83–2.88 Å; 1 Sr at 3.87 Å |
| Po3 | 1 | 3 V at 2.79–2.91 Å; 1 Po at 3.95 Å |
| Po4 | 1 | 5 Sr at 3.42–3.52 Å; 2 Po at 3.95–4.10 Å |
| Po5 | 1 | 3 V at 2.79–2.94 Å |
| Po6 | 1 | 3 V at 2.75–2.80 Å; 1 Sr at 3.75 Å; 1 Po at 3.89 Å |
| Po7 | 1 | 3 V at 2.77–2.78 Å; 1 Po at 4.10 Å |
| Po8 | 1 | 5 Sr at 3.30–3.52 Å; 1 Po at 3.89 Å |
| Po9 | 1 | 3 V at 2.82–2.91 Å |
| Po10 | 1 | 3 V at 2.75–2.79 Å; 1 Sr at 3.74 Å; 1 Po at 3.85 Å |
| Po11 | 1 | 5 Sr at 3.31–3.52 Å; 1 Po at 3.85 Å |
| Po12 | 1 | 5 Sr at 3.35–3.51 Å |

The main run is in r²SCAN, on a 6×6×3 mesh of k-points. Its settings, its last cycles and its gradients are:

```
ENCUT = 600
LASPH = True
EDIFF = 4e-06
ISMEAR = 0
SIGMA = 0.1
ISPIN = 2
METAGGA = R2SCAN
LEFG = True
LHYPERFINE = True
NGYROMAG = 1 1 1

       N       E                     dE             d eps       ncg     rms          rms(c)
DAV:  26    -0.870906677613E+03   -0.19873E-04   -0.33906E-04 57180   0.634E-02    0.176E-02
DAV:  27    -0.870906690727E+03   -0.13114E-04   -0.65105E-05 41415   0.366E-02    0.815E-03
DAV:  28    -0.870906693503E+03   -0.27762E-05   -0.15529E-05 36195   0.214E-02
   1 F= -.87090669E+03 E0= -.87088959E+03  d E =-.342057E-01  mag=     6.2753

Electric field gradients (V/A^2)
---------------------------------------------------------------------
 ion       V_xx      V_yy      V_zz      V_xy      V_xz      V_yz
---------------------------------------------------------------------
   1      -7.159    24.115   -16.956     2.761    -0.519     8.900
   2      -6.103    20.476   -14.372     1.383     3.103     2.834
   3      -6.786    24.788   -18.002    -0.302     0.419    -7.887
   4      -5.685    31.865   -26.180     0.804    -2.297    -4.652
   5     -29.953    -7.519    37.473    -0.992    -1.541     0.464
   6     -25.349    -1.574    26.923    -0.967    -4.625     0.322
   7     -27.387    -3.589    30.975    -0.752     2.373     0.292
   8     -27.610    -6.576    34.186    -0.955     2.571     0.372
   9       0.410   320.676  -321.086   -29.377    -0.905   -37.158
  10    -151.990   518.441  -366.451    -4.164   -68.642   -14.127
  11     -82.094   421.369  -339.274    39.377    84.921   -17.671
  12    -107.056   -50.421   157.477    10.440    13.239    -1.520
  13    -109.335   484.557  -375.223     9.926    22.885   -62.210
  14      43.183   297.137  -340.320   -26.245    65.535    27.286
  15      -0.945   316.626  -315.681    28.220   -23.352    22.315
  16     -72.363    39.869    32.494    10.018     2.520    -0.213
  17    -105.801   493.224  -387.423    22.031    13.708    22.719
  18     -44.160   333.512  -289.352    -7.404  -107.279    17.850
  19     -59.282     7.942    51.340    10.617   -10.626    -2.574
  20     -68.147    20.014    48.133    10.452     9.228    -3.966
```

For an error bar it is repeated in LAK, on a 6×6×3 mesh of k-points. Its settings, its last cycles and its gradients are:

```
ENCUT = 600
LASPH = True
EDIFF = 4e-06
ISMEAR = 0
SIGMA = 0.1
ISPIN = 2
METAGGA = LAK
LEFG = True
LHYPERFINE = True
NGYROMAG = 1 1 1

       N       E                     dE             d eps       ncg     rms          rms(c)
DAV:  34     0.689507598057E+03    0.98258E-05   -0.26897E-04 46320   0.612E-02    0.554E-03
DAV:  35     0.689507592286E+03   -0.57709E-05   -0.16431E-05 37320   0.209E-02    0.293E-03
DAV:  36     0.689507590520E+03   -0.17666E-05   -0.18172E-05 28965   0.224E-02
   1 F= 0.68950759E+03 E0= 0.68952442E+03  d E =-.336616E-01  mag=     6.2380

Electric field gradients (V/A^2)
---------------------------------------------------------------------
 ion       V_xx      V_yy      V_zz      V_xy      V_xz      V_yz
---------------------------------------------------------------------
   1      -5.972    24.185   -18.212     3.185    -0.436    10.575
   2      -4.359    20.491   -16.132     1.677     2.118     3.704
   3      -5.869    24.812   -18.943    -0.516     0.999    -9.403
   4      -5.172    31.110   -25.937     0.192    -1.850    -5.273
   5     -26.968    -6.915    33.883    -0.882    -0.875     0.387
   6     -22.853    -1.045    23.898    -0.865    -4.259     0.324
   7     -24.807    -3.351    28.158    -0.686     1.716     0.242
   8     -25.338    -6.453    31.791    -0.851     2.685     0.366
   9      19.693   263.193  -282.886   -24.715    -3.406   -40.359
  10    -150.739   497.424  -346.685     1.159   -83.661   -15.292
  11     -85.895   380.369  -294.474    35.833    72.044   -13.799
  12    -117.701   -54.053   171.754    10.523    18.515    -0.553
  13    -106.298   455.576  -349.278    14.628    11.368   -69.399
  14      56.811   254.792  -311.602   -22.196    65.272    31.044
  15      20.287   260.405  -280.692    21.504   -26.644    28.217
  16     -78.860    39.618    39.242     9.674     1.772    -0.157
  17    -103.436   455.921  -352.485    18.166    -0.331    33.605
  18     -42.887   289.819  -246.933    -9.755  -118.520    19.309
  19     -69.633     2.832    66.801    10.450   -11.189    -3.003
  20     -76.174    23.689    52.485    10.650     7.982    -3.801
```

In r²SCAN, every nucleus was given a gyromagnetic ratio of 1 MHz/T, so a coupling in MHz, times half of the cell's moment of 6.275 μB, is a field in tesla.

```
Fermi contact (isotropic) hyperfine coupling parameter (MHz)
 -------------------------------------------------------------
  ion      A_pw      A_1PS     A_1AE     A_1c      A_tot
 -------------------------------------------------------------
   1       5.910     5.906     7.972    -8.954     7.976
   2       5.846     5.842     7.849    -8.859     7.852
   3       5.905     5.901     7.940    -8.947     7.944
   4       5.883     5.879     7.798    -8.913     7.801
   5      -0.003    -0.002    -0.194     0.000    -0.194
   6      -0.002    -0.002    -0.139     0.000    -0.139
   7      -0.002    -0.002    -0.185     0.000    -0.185
   8      -0.003    -0.003    -0.214     0.000    -0.215
   9       0.151     0.150    14.852     0.012    14.852
  10       0.132     0.131    13.861     0.014    13.862
  11       0.133     0.132    13.789     0.013    13.789
  12       0.026     0.025    -1.806    -0.016    -1.806
  13       0.130     0.129    13.589     0.013    13.590
  14       0.147     0.146     9.021    -0.009     9.022
  15       0.152     0.151    14.454     0.010    14.455
  16       0.017     0.016    -0.539    -0.008    -0.539
  17       0.127     0.126    13.127     0.012    13.128
  18       0.157     0.156    11.976    -0.001    11.977
  19       0.020     0.020    -0.940    -0.010    -0.940
  20       0.019     0.019    -0.692    -0.009    -0.692

Dipolar hyperfine coupling parameters (MHz)
 ---------------------------------------------------------------------
  ion      A_xx      A_yy      A_zz      A_xy      A_xz      A_yz
 ---------------------------------------------------------------------
   1       0.546    -0.344    -0.202     0.003     0.579    -0.175
   2       0.527    -0.245    -0.281    -0.021     0.502    -0.088
   3       0.536    -0.342    -0.194    -0.062     0.518     0.137
   4       0.566    -0.537    -0.030     0.004     0.596    -0.002
   5       0.012     0.006    -0.018    -0.000     0.001     0.001
   6       0.010     0.010    -0.020     0.000    -0.003     0.000
   7       0.013     0.009    -0.021     0.000     0.005    -0.001
   8       0.013     0.013    -0.026     0.000     0.005     0.001
   9      -3.870    -2.495     6.365     0.357     1.499     0.505
  10       1.172    -3.159     1.987    -0.014     1.126     0.219
  11       0.691    -0.917     0.226    -0.095    -0.891     0.159
  12       1.116     1.181    -2.297     0.011    -0.161    -0.062
  13       0.783    -2.193     1.410    -0.362    -0.049     0.532
  14      -3.765    -2.622     6.387     0.056    -0.477    -0.278
  15      -4.062    -2.296     6.359    -0.216     1.159    -0.362
  16       0.769     0.668    -1.437     0.014     0.217     0.008
  17       0.762    -1.908     1.146     0.178     0.187    -0.218
  18      -3.202    -3.133     6.335     0.202     3.005     0.122
  19       0.955     0.762    -1.717     0.027     0.013    -0.017
  20       0.753     0.779    -1.532     0.017     0.164    -0.034
```

In LAK, every nucleus was given a gyromagnetic ratio of 1 MHz/T, so a coupling in MHz, times half of the cell's moment of 6.238 μB, is a field in tesla.

```
Fermi contact (isotropic) hyperfine coupling parameter (MHz)
 -------------------------------------------------------------
  ion      A_pw      A_1PS     A_1AE     A_1c      A_tot
 -------------------------------------------------------------
   1       5.982     5.979     8.800    -9.031     8.802
   2       5.922     5.919     8.638    -8.943     8.641
   3       5.972     5.970     8.738    -9.019     8.740
   4       5.974     5.971     8.602    -9.021     8.604
   5      -0.004    -0.003    -0.325     0.000    -0.326
   6      -0.002    -0.002    -0.205     0.001    -0.205
   7      -0.003    -0.002    -0.266     0.000    -0.267
   8      -0.004    -0.003    -0.352     0.000    -0.353
   9       0.176     0.179    26.052     0.060    26.050
  10       0.154     0.156    24.692     0.059    24.690
  11       0.156     0.157    24.793     0.059    24.791
  12       0.030     0.029    -1.676    -0.014    -1.676
  13       0.152     0.154    24.485     0.059    24.484
  14       0.170     0.173    17.283     0.027    17.280
  15       0.177     0.180    25.108     0.056    25.106
  16       0.019     0.019    -0.225    -0.006    -0.225
  17       0.147     0.149    23.241     0.055    23.239
  18       0.180     0.182    21.492     0.041    21.490
  19       0.023     0.023    -0.452    -0.008    -0.452
  20       0.020     0.020    -0.316    -0.007    -0.316

Dipolar hyperfine coupling parameters (MHz)
 ---------------------------------------------------------------------
  ion      A_xx      A_yy      A_zz      A_xy      A_xz      A_yz
 ---------------------------------------------------------------------
   1       0.506    -0.317    -0.189    -0.002     0.579    -0.223
   2       0.475    -0.230    -0.246    -0.023     0.539    -0.118
   3       0.500    -0.327    -0.173    -0.068     0.505     0.177
   4       0.551    -0.508    -0.043     0.017     0.580     0.017
   5       0.026     0.018    -0.044    -0.000     0.002     0.001
   6       0.020     0.019    -0.039     0.000    -0.005    -0.000
   7       0.024     0.021    -0.045     0.000     0.008    -0.001
   8       0.029     0.027    -0.056     0.001     0.003     0.001
   9      -4.573    -2.738     7.311     0.452     1.613     0.636
  10       1.399    -3.892     2.493    -0.070     1.223     0.254
  11       0.977    -0.762    -0.215    -0.087    -1.194     0.009
  12       1.188     1.236    -2.425     0.008    -0.401    -0.075
  13       1.020    -2.631     1.611    -0.379    -0.120     0.875
  14      -4.389    -2.803     7.192    -0.035    -0.558    -0.367
  15      -4.832    -2.469     7.301    -0.236     1.240    -0.495
  16       0.793     0.638    -1.431     0.017     0.260     0.002
  17       0.985    -2.034     1.049     0.185     0.195    -0.627
  18      -3.536    -3.432     6.968     0.244     3.378     0.145
  19       1.046     0.838    -1.884     0.027    -0.077    -0.006
  20       0.766     0.709    -1.475     0.007     0.191    -0.035
```

At Sr1, atom 5 of the table, the tensor's principal values are -7.48, -30.03 and 37.51 V/Å². As 1 V/Å² is 10²⁰ V/m², Vzz = 3.751×10²¹ V/m², and η = |-0.748 − (-3.003)|/3.751 = 0.60. Its coupling is C_Q = eQVzz/h = 0.02418 × (305) × (3.751) = 27.666 MHz.

| Site | Atoms | Vzz (10²¹ V/m²) | η |
| --- | --- | --- | --- |
| V1 | 1 | +2.616 ± 0.079 | 0.44 ± 0.10 |
| V2 | 1 | +2.080 ± 0.020 | 0.49 ± 0.11 |
| V3 | 1 | +2.620 ± 0.056 | 0.48 ± 0.08 |
| V4 | 1 | +3.226 ± 0.066 | 0.66 ± 0.02 |
| Sr1 | 1 | +3.751 ± 0.361 | 0.60 ± 0.01 |
| Sr2 | 1 | +2.733 ± 0.305 | 0.89 ± 0.03 |
| Sr3 | 1 | +3.107 ± 0.286 | 0.77 ± 0.01 |
| Sr4 | 1 | +3.430 ± 0.238 | 0.62 ± 0.02 |
| Po1 | 1 | +32.546 ± 3.952 | 0.99 ± 0.11 |
| Po2 | 1 | +51.868 ± 2.097 | 0.49 ± 0.03 |
| Po3 | 1 | +42.459 ± 4.138 | 0.72 ± 0.06 |
| Po4 | 1 | +15.814 ± 1.479 | 0.39 ± 0.01 |
| Po5 | 1 | +48.915 ± 2.731 | 0.56 ± 0.02 |
| Po6 | 1 | -35.271 ± 2.785 | 0.70 ± 0.11 |
| Po7 | 1 | +31.976 ± 3.507 | 0.99 ± 0.14 |
| Po8 | 1 | -7.331 ± 0.636 | 0.11 ± 0.10 |
| Po9 | 1 | +49.464 ± 3.674 | 0.57 ± 0.03 |
| Po10 | 1 | +33.433 ± 3.273 | 0.97 ± 0.04 |
| Po11 | 1 | -6.182 ± 1.011 | 0.70 ± 0.19 |
| Po12 | 1 | -7.015 ± 0.768 | 0.40 ± 0.03 |

| Site | Nucleus | C_Q (MHz) | Lines with no applied or hyperfine field (MHz) |
| --- | --- | --- | --- |
| V1 | ⁵¹V | -3.29 ± 0.10 | 0.36, 0.44, 0.69 |
| V2 | ⁵¹V | -2.62 ± 0.02 | 0.31, 0.35, 0.55 |
| V3 | ⁵¹V | -3.29 ± 0.07 | 0.38, 0.44, 0.69 |
| V4 | ⁵¹V | -4.06 ± 0.08 | 0.57, 0.53, 0.83 |
| Sr1 | ⁸⁷Sr | +27.67 ± 2.67 | 2.93, 2.22, 3.21, 4.47 |
| Sr2 | ⁸⁷Sr | +20.16 ± 2.25 | 2.82, 1.93, 2.16, 3.14 |
| Sr3 | ⁸⁷Sr | +22.92 ± 2.11 | 2.90, 2.02, 2.53, 3.63 |
| Sr4 | ⁸⁷Sr | +25.29 ± 1.75 | 2.74, 2.05, 2.92, 4.08 |

A contact field is the valence coupling A_tot and the core's A_1c together. The table's values are r²SCAN's, but for its last column. At V3 the field is (7.944 + (-8.947)) × 3.138 = -3.15 T. A negative field opposes the cell's net magnetic moment. Moments are those inside a sphere round each atom.

| Site | Moment (μB) | Valence part (T) | Core part (T) | Contact field (T) | Largest dipolar part (T) | Contact field in LAK (T) |
| --- | --- | --- | --- | --- | --- | --- |
| V1 | +1.856 | +25.03 | -28.09 | -3.07 ± 2.35 | +2.72 | -0.71 |
| V2 | +1.842 | +24.64 | -27.80 | -3.16 ± 2.22 | +2.42 | -0.94 |
| V3 | +1.857 | +24.93 | -28.07 | -3.15 ± 2.28 | +2.52 | -0.87 |
| V4 | +1.848 | +24.48 | -27.97 | -3.49 ± 2.19 | +2.93 | -1.30 |
| Sr1 | -0.004 | -0.61 | +0.00 | -0.61 ± 0.41 | -0.06 | -1.02 |
| Sr2 | -0.004 | -0.44 | +0.00 | -0.44 ± 0.20 | -0.06 | -0.64 |
| Sr3 | -0.003 | -0.58 | +0.00 | -0.58 ± 0.25 | -0.07 | -0.83 |
| Sr4 | -0.004 | -0.67 | +0.00 | -0.67 ± 0.43 | -0.08 | -1.10 |
| Po1 | -0.139 | +46.60 | +0.04 | +46.64 ± 34.80 | +20.75 | +81.44 |
| Po2 | -0.124 | +43.49 | +0.04 | +43.54 ± 33.65 | -9.94 | +77.19 |
| Po3 | -0.124 | +43.26 | +0.04 | +43.31 ± 34.20 | +4.37 | +77.51 |
| Po4 | -0.028 | -5.67 | -0.05 | -5.72 ± 0.45 | -7.23 | -5.27 |
| Po5 | -0.122 | +42.64 | +0.04 | +42.68 ± 33.87 | -7.25 | +76.55 |
| Po6 | -0.135 | +28.31 | -0.03 | +28.28 ± 25.70 | +20.14 | +53.98 |
| Po7 | -0.139 | +45.35 | +0.03 | +45.39 ± 33.09 | +20.40 | +78.48 |
| Po8 | -0.018 | -1.69 | -0.03 | -1.72 ± 1.00 | -4.58 | -0.72 |
| Po9 | -0.119 | +41.19 | +0.04 | +41.23 ± 31.43 | -6.08 | +72.65 |
| Po10 | -0.144 | +37.58 | +0.00 | +37.58 ± 29.58 | +22.61 | +67.16 |
| Po11 | -0.022 | -2.95 | -0.03 | -2.98 ± 1.55 | -5.39 | -1.43 |
| Po12 | -0.020 | -2.17 | -0.03 | -2.20 ± 1.19 | -4.85 | -1.01 |

### SrPo, a competing phase

Within 0.02 Å its space group is Fm-3m, and its cell of 2 atoms has these vectors in Å, which fix x, y and z: a₁ = (0.0000, 3.4092, 3.4092); a₂ = (3.4092, 0.0000, 3.4092); a₃ = (3.4092, 3.4092, 0.0000). Each atom's number in VASP's tables for this cell (a supercell has its own), its site and its fractional coordinates are:

```
  1 Sr1   0.00000 0.00000 0.00000
  2 Po1   0.50000 0.50000 0.50000
```

| Site | Atoms in the cell | Neighbours (within 1.2 times either atom's nearest, as they are or scaled by covalent radii, with no atom but hydrogen between; a cation among anions lists only those) |
| --- | --- | --- |
| Sr1 | 1 | 6 Po at 3.41 Å |
| Po1 | 1 | 6 Sr at 3.41 Å |

The main run is in r²SCAN, on a 6×6×6 mesh of k-points. Its settings, its last cycles and its gradients are:

```
ENCUT = 600
LASPH = True
EDIFF = 4e-07
ISMEAR = 0
SIGMA = 0.03
METAGGA = R2SCAN
LEFG = True

       N       E                     dE             d eps       ncg     rms          rms(c)
DAV:   6    -0.827201780966E+02   -0.43666E-05   -0.37501E-05  1408   0.768E-02    0.329E-02
DAV:   7    -0.827201774354E+02    0.66117E-06   -0.24728E-06  1360   0.169E-02    0.147E-02
DAV:   8    -0.827201772495E+02    0.18598E-06   -0.12118E-07  1040   0.254E-03
   1 F= -.82720177E+02 E0= -.82720177E+02  d E =-.300219-168

Electric field gradients (V/A^2)
---------------------------------------------------------------------
 ion       V_xx      V_yy      V_zz      V_xy      V_xz      V_yz
---------------------------------------------------------------------
   1       0.000     0.000    -0.000    -0.000    -0.000    -0.000
   2       0.000     0.000    -0.000    -0.001    -0.001    -0.001
```

For an error bar it is repeated in LAK, on a 6×6×6 mesh of k-points. Its settings, its last cycles and its gradients are:

```
ENCUT = 600
LASPH = True
EDIFF = 4e-07
ISMEAR = 0
SIGMA = 0.03
METAGGA = LAK
LEFG = True

       N       E                     dE             d eps       ncg     rms          rms(c)
DAV:  10     0.663803574989E+02    0.46653E-06   -0.22985E-06  1264   0.108E-02    0.155E-02
DAV:  11     0.663803554264E+02   -0.20724E-05   -0.83987E-07  1264   0.890E-03    0.948E-04
DAV:  12     0.663803553093E+02   -0.11715E-06   -0.32900E-08  1168   0.165E-03
   1 F= 0.66380355E+02 E0= 0.66380355E+02  d E =-.479231E-69

Electric field gradients (V/A^2)
---------------------------------------------------------------------
 ion       V_xx      V_yy      V_zz      V_xy      V_xz      V_yz
---------------------------------------------------------------------
   1      -0.000    -0.000     0.000     0.000     0.000     0.000
   2       0.000     0.000    -0.000    -0.001    -0.001    -0.001
```

Every gradient is under 0.005×10²¹ V/m², which is the numerical noise.

| Site | Atoms | Vzz (10²¹ V/m²) | η |
| --- | --- | --- | --- |
| Sr1 | 1 | +0.000 ± <0.001 | none |
| Po1 | 1 | +0.000 ± <0.001 | none |

### Po, a competing phase

Within 0.02 Å its space group is P3221, and its cell of 3 atoms has these vectors in Å, which fix x, y and z: a₁ = (3.9575, -2.2825, 0.0081); a₂ = (3.9575, 2.2825, 0.0081); a₃ = (-0.0054, 0.0000, 6.2515). Each atom's number in VASP's tables for this cell (a supercell has its own), its site and its fractional coordinates are:

```
  1 Po1   0.99999 0.71497 0.66688
  2 Po1   0.28503 0.00001 0.33312
  3 Po1   0.71505 0.28495 0.00000
```

| Site | Atoms in the cell | Neighbours (within 1.2 times either atom's nearest, as they are or scaled by covalent radii, with no atom but hydrogen between; a cation among anions lists only those) |
| --- | --- | --- |
| Po1 | 3 | 2 Po at 3.07 Å; 4 Po at 3.53 Å |

The main run is in r²SCAN, on a 11×11×7 mesh of k-points. Its settings, its last cycles and its gradients are:

```
ENCUT = 600
LASPH = True
EDIFF = 6e-07
ISMEAR = 0
SIGMA = 0.1
METAGGA = R2SCAN
LEFG = True

       N       E                     dE             d eps       ncg     rms          rms(c)
DAV:   6    -0.178122612655E+03   -0.22219E-05   -0.16364E-06 16536   0.210E-02    0.195E-03
DAV:   7    -0.178122613535E+03   -0.87954E-06   -0.44883E-07 11088   0.165E-02    0.392E-04
DAV:   8    -0.178122613554E+03   -0.19700E-07   -0.12807E-07  9720   0.135E-02
   1 F= -.17812261E+03 E0= -.17812261E+03  d E =-.639044E-05

Electric field gradients (V/A^2)
---------------------------------------------------------------------
 ion       V_xx      V_yy      V_zz      V_xy      V_xz      V_yz
---------------------------------------------------------------------
   1     100.181  -426.196   326.015   452.452  -310.047   538.512
   2     100.181  -426.196   326.015  -452.452  -310.047  -538.512
   3    -686.101   359.087   327.014    -0.000   620.957     0.000
```

For an error bar it is repeated in LAK, on a 11×11×7 mesh of k-points. Its settings, its last cycles and its gradients are:

```
ENCUT = 600
LASPH = True
EDIFF = 6e-07
ISMEAR = 0
SIGMA = 0.1
METAGGA = LAK
LEFG = True

       N       E                     dE             d eps       ncg     rms          rms(c)
DAV:   6     0.163332803991E+03   -0.26619E-04   -0.30263E-05 22712   0.596E-02    0.680E-03
DAV:   7     0.163332786058E+03   -0.17933E-04   -0.46681E-05 18992   0.425E-02    0.248E-03
DAV:   8     0.163332785808E+03   -0.25003E-06   -0.21645E-06 18184   0.169E-02
   1 F= 0.16333279E+03 E0= 0.16333280E+03  d E =-.338022E-04

Electric field gradients (V/A^2)
---------------------------------------------------------------------
 ion       V_xx      V_yy      V_zz      V_xy      V_xz      V_yz
---------------------------------------------------------------------
   1      88.224  -363.455   275.231   388.564  -269.807   469.070
   2      88.224  -363.455   275.231  -388.564  -269.807  -469.070
   3    -586.392   310.262   276.131    -0.000   540.367     0.000
```

At Po1, atom 1 of the table, the tensor's principal values are 359.98, 621.46 and -981.44 V/Å². As 1 V/Å² is 10²⁰ V/m², Vzz = -98.144×10²¹ V/m², and η = |35.998 − (62.146)|/98.144 = 0.27.

| Site | Atoms | Vzz (10²¹ V/m²) | η |
| --- | --- | --- | --- |
| Po1 | 3 | -98.144 ± 13.408 | 0.27 ± <0.01 |

### V, a competing phase

Within 0.02 Å its space group is Im-3m, and its cell of 1 atom has these vectors in Å, which fix x, y and z: a₁ = (-1.4883, 1.4883, 1.4883); a₂ = (1.4883, -1.4883, 1.4883); a₃ = (1.4883, 1.4883, -1.4883). Each atom's number in VASP's tables for this cell (a supercell has its own), its site and its fractional coordinates are:

```
  1 V1    0.00000 0.00000 0.00000
```

| Site | Atoms in the cell | Neighbours (within 1.2 times either atom's nearest, as they are or scaled by covalent radii, with no atom but hydrogen between; a cation among anions lists only those) |
| --- | --- | --- |
| V1 | 1 | 8 V at 2.58 Å; 6 V at 2.98 Å |

The main run is in r²SCAN, on a 19×19×19 mesh of k-points. Its settings, its last cycles and its gradients are:

```
ENCUT = 600
LASPH = True
EDIFF = 2e-07
ISMEAR = 0
SIGMA = 0.1
METAGGA = R2SCAN
LEFG = True

       N       E                     dE             d eps       ncg     rms          rms(c)
DAV:   5    -0.160945235930E+02   -0.39948E-05   -0.54889E-06  9974   0.441E-02    0.598E-03
DAV:   6    -0.160945258553E+02   -0.22623E-05   -0.15720E-06  9514   0.208E-02    0.713E-04
DAV:   7    -0.160945257290E+02    0.12636E-06   -0.13802E-08  3788   0.149E-03
   1 F= -.16094526E+02 E0= -.16090382E+02  d E =-.828777E-02

Electric field gradients (V/A^2)
---------------------------------------------------------------------
 ion       V_xx      V_yy      V_zz      V_xy      V_xz      V_yz
---------------------------------------------------------------------
   1       0.000     0.000    -0.000     0.010     0.003     0.003
```

For an error bar it is repeated in LAK, on a 19×19×19 mesh of k-points. Its settings, its last cycles and its gradients are:

```
ENCUT = 600
LASPH = True
EDIFF = 2e-07
ISMEAR = 0
SIGMA = 0.1
METAGGA = LAK
LEFG = True

       N       E                     dE             d eps       ncg     rms          rms(c)
DAV:   8    -0.291003585425E+01    0.31399E-06   -0.49137E-08  3698   0.611E-03    0.464E-04
DAV:   9    -0.291003628793E+01   -0.43369E-06   -0.10240E-08  3506   0.353E-03    0.934E-05
DAV:  10    -0.291003634242E+01   -0.54490E-07   -0.89636E-09  3368   0.207E-03
   1 F= -.29100363E+01 E0= -.29055375E+01  d E =-.899767E-02

Electric field gradients (V/A^2)
---------------------------------------------------------------------
 ion       V_xx      V_yy      V_zz      V_xy      V_xz      V_yz
---------------------------------------------------------------------
   1       0.000     0.000    -0.000     0.011     0.003     0.003
```

Every gradient is under 0.005×10²¹ V/m², which is the numerical noise.

| Site | Atoms | Vzz (10²¹ V/m²) | η |
| --- | --- | --- | --- |
| V1 | 1 | +0.001 ± <0.001 | none |

### Pictures

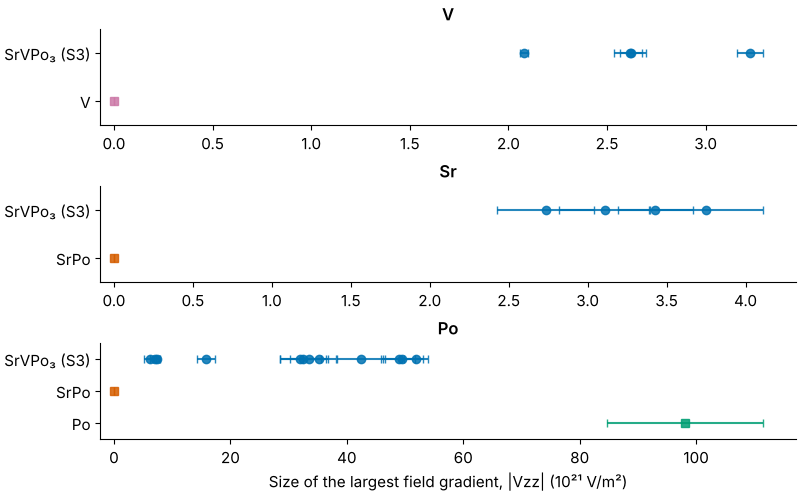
The size of the largest principal field gradient, |Vzz|, at each site of SrVPo3 (S3), as circles, and of its competing phases, as squares, in VASP's r²SCAN. A bar is the change to LAK. Each element has its own scale.

### Wall times

Each is the whole time from the start to the converged result. Like runs can differ several times over from one machine to another.

```
VASP, r²SCAN, field gradients and hyperfine couplings with parallel spins, SrVPo3 (S3), 20 atoms, 600 eV, 6×6×3 k-points: 51.7 min on 60 virtual CPU cores (AMD EPYC)
VASP, LAK, field gradients and hyperfine couplings with parallel spins, SrVPo3 (S3), 20 atoms, 600 eV, 6×6×3 k-points: 97.6 min on 60 virtual CPU cores (AMD EPYC)
VASP, r²SCAN, field gradients, SrPo, 2 atoms, 600 eV, 6×6×6 k-points: 0.30 min on 16 virtual CPU cores (AMD EPYC)
VASP, LAK, field gradients, SrPo, 2 atoms, 600 eV, 6×6×6 k-points: 0.57 min on 16 virtual CPU cores (AMD EPYC)
VASP, r²SCAN, field gradients, Po, 3 atoms, 600 eV, 11×11×7 k-points: 2.1 min on 16 virtual CPU cores (AMD EPYC)
VASP, LAK, field gradients, Po, 3 atoms, 600 eV, 11×11×7 k-points: 2.5 min on 16 virtual CPU cores (AMD EPYC)
VASP, r²SCAN, field gradients, V, 1 atoms, 600 eV, 19×19×19 k-points: 0.22 min on 16 virtual CPU cores (AMD EPYC)
VASP, LAK, field gradients, V, 1 atoms, 600 eV, 19×19×19 k-points: 0.35 min on 16 virtual CPU cores (AMD EPYC)
```

Further known sources of error: the PAW files or their frozen cores.

## Core-level photoemission of SrVPo3, polymorph S3

A core electron's binding energy is the cost of taking it out, and has two parts. The first is the depth of its level in the ground state, which follows the electrostatic potential at the atom. The second is the energy that the other electrons gain as they screen the hole. The second's change between crystals can outweigh the first's, so both are calculated. What the hole adds to the depth is E(hole) − E(ground) + the level in that supercell + the images' correction, or in a metal less the Fermi level in place of that correction. Softer PAW files move the zero of all levels, so a supercell's level differs from that in the crystal's own cell.

The depths come from the crystal's own cell, in r²SCAN at a cutoff of 500 eV, on the structure that r²SCAN+rVV10 relaxed. They are repeated in LAK, a meta-GGA of another design, for an error bar. A level includes exchange and correlation, and feels the potential over its own shell, so its shifts differ from shell to shell, and from those of the electrostatic potential at the core. The holes are made one at a time in supercells, in the same functional at 450 eV with the atoms held, and with softer PAW files for the atoms that only screen. They are made on sites that are picked to differ in depth and in neighbours, and each other site takes the screening of the one that is most like it in both.

Every energy with a hole holds a constant of that atom's PAW file, so the sums below aren't binding energies, and only their differences between crystals or sites have meaning. Each crystal's energies are counted from its own valence top, or from its Fermi level if it has no gap. A spectrometer counts from the Fermi level, whose place in a gap depends on the sample, so a measurement would shift all of one insulator's lines together, and their spacings are the safer test. Spin–orbit partners, multiplets and satellites aren't calculated.

Polymorph S3 has the space group P1 and 20 atoms in its cell. Taken as metals: SrVPo3, Po, V. Po is taken as a metal, but on this k-mesh has 0.43 eV between its filled and empty levels. Its zero, and any shift between it and another phase, is unsure by about that much, which ± leaves out.

Spins in S3 are parallel (ferromagnetic), the lowest order found in this cell. No phase here has a Hubbard U.

For reference, SrPo, Po and V are relaxed in the same way and put through the same calculation. They made up the lowest mixture of competing phases at 0 K in the learned potential of the structure search. DFT may favour another mixture, so a sample that split could hold other phases, with other spectra.

### SrVPo3, polymorph S3

Within 0.02 Å its space group is P1, and its cell of 20 atoms has these vectors in Å, which fix x, y and z: a₁ = (6.8500, 0.0000, 0.0000); a₂ = (0.0717, 7.0210, 0.0000); a₃ = (0.8378, 0.0469, 13.8983). Each atom's number in VASP's tables for this cell (a supercell has its own), its site and its fractional coordinates are:

(This output is printed above, under “Field gradients and hyperfine fields at the nuclei of SrVPo3, polymorph S3”.)

(This table is printed above, under “Field gradients and hyperfine fields at the nuclei of SrVPo3, polymorph S3”.)

The ground state in r²SCAN, on a 5×5×3 mesh, where the Fermi level is at 2.9779 eV. Its core levels, by atom, are:

```
       N       E                     dE             d eps       ncg     rms          rms(c)
DAV:  29    -0.870804077849E+03   -0.33230E-05   -0.65833E-06 19440   0.262E-02
   1 F= -.87080408E+03 E0= -.87078994E+03  d E =-.282697E-01  mag=     6.2872

the core state eigenenergies are
   1-  1s  -5403.2974  2s   -608.6041  2p   -509.8295
   2-  1s  -5403.3179  2s   -608.6314  2p   -509.8562
   3-  1s  -5403.3138  2s   -608.6233  2p   -509.8485
   4-  1s  -5403.2368  2s   -608.5473  2p   -509.7723
   5-  1s -16012.4547  2s  -2179.3058  2p  -1940.5073  3s   -338.7252  3p   -260.3757
       3d   -130.6318
   6-  1s -16012.2890  2s  -2179.1412  2p  -1940.3424  3s   -338.5657  3p   -260.2163
       3d   -130.4723
   7-  1s -16012.3596  2s  -2179.2106  2p  -1940.4120  3s   -338.6320  3p   -260.2825
       3d   -130.5385
   8-  1s -16012.3485  2s  -2179.1994  2p  -1940.4008  3s   -338.6216  3p   -260.2721
       3d   -130.5281
   9-  1s -93464.5948  2s -16908.9637  2p -14428.7860  3s  -4120.4882  3p  -3412.7269
       3d  -2715.6643  4s   -966.1566  4p   -733.1933  4d   -470.3858  4f   -182.0212
       5p   -105.9591
  10-  1s -93464.4990  2s -16908.8640  2p -14428.6865  3s  -4120.3851  3p  -3412.6236
       3d  -2715.5613  4s   -966.0484  4p   -733.0846  4d   -470.2766  4f   -181.9116
       5p   -105.8391
  11-  1s -93464.5138  2s -16908.8790  2p -14428.7014  3s  -4120.4008  3p  -3412.6394
       3d  -2715.5770  4s   -966.0656  4p   -733.1019  4d   -470.2940  4f   -181.9292
       5p   -105.8600
  12-  1s -93463.2836  2s -16907.6566  2p -14427.4789  3s  -4119.1737  3p  -3411.4121
       3d  -2714.3513  4s   -964.8270  4p   -731.8621  4d   -469.0535  4f   -180.6879
       5p   -104.5873
  13-  1s -93464.4748  2s -16908.8398  2p -14428.6623  3s  -4120.3611  3p  -3412.5997
       3d  -2715.5373  4s   -966.0248  4p   -733.0611  4d   -470.2531  4f   -181.8881
       5p   -105.8166
  14-  1s -93464.6322  2s -16909.0022  2p -14428.8244  3s  -4120.5274  3p  -3412.7661
       3d  -2715.7035  4s   -966.1964  4p   -733.2333  4d   -470.4258  4f   -182.0613
       5p   -105.9999
  15-  1s -93464.6028  2s -16908.9722  2p -14428.7944  3s  -4120.4971  3p  -3412.7358
       3d  -2715.6731  4s   -966.1660  4p   -733.2029  4d   -470.3954  4f   -182.0309
       5p   -105.9699
  16-  1s -93463.2434  2s -16907.6180  2p -14427.4402  3s  -4119.1360  3p  -3411.3744
       3d  -2714.3136  4s   -964.7902  4p   -731.8255  4d   -469.0170  4f   -180.6515
       5p   -104.5522
  17-  1s -93464.4710  2s -16908.8356  2p -14428.6581  3s  -4120.3566  3p  -3412.5951
       3d  -2715.5328  4s   -966.0199  4p   -733.0561  4d   -470.2481  4f   -181.8831
       5p   -105.8109
  18-  1s -93464.6553  2s -16909.0248  2p -14428.8471  3s  -4120.5498  3p  -3412.7884
       3d  -2715.7258  4s   -966.2186  4p   -733.2554  4d   -470.4480  4f   -182.0834
       5p   -106.0218
  19-  1s -93463.2624  2s -16907.6368  2p -14427.4590  3s  -4119.1547  3p  -3411.3931
       3d  -2714.3323  4s   -964.8089  4p   -731.8441  4d   -469.0357  4f   -180.6702
       5p   -104.5710
  20-  1s -93463.1987  2s -16907.5729  2p -14427.3951  3s  -4119.0908  3p  -3411.3292
       3d  -2714.2683  4s   -964.7449  4p   -731.7801  4d   -468.9716  4f   -180.6061
       5p   -104.5067
```

The ground state in LAK, on a 5×5×3 mesh, where the Fermi level is at 3.3474 eV. Its core levels, by atom, are:

```
       N       E                     dE             d eps       ncg     rms          rms(c)
DAV:  37     0.689693862252E+03   -0.16820E-05   -0.26946E-05 23184   0.217E-02
   1 F= 0.68969386E+03 E0= 0.68970780E+03  d E =-.278777E-01  mag=     6.2867

the core state eigenenergies are
   1-  1s  -5411.6981  2s   -612.3568  2p   -513.9945
   2-  1s  -5411.7199  2s   -612.3833  2p   -514.0213
   3-  1s  -5411.7150  2s   -612.3757  2p   -514.0136
   4-  1s  -5411.6273  2s   -612.2880  2p   -513.9256
   5-  1s -16028.6517  2s  -2187.6348  2p  -1949.7456  3s   -342.4533  3p   -263.8904
       3d   -133.6587
   6-  1s -16028.5032  2s  -2187.4870  2p  -1949.5976  3s   -342.3096  3p   -263.7467
       3d   -133.5148
   7-  1s -16028.5645  2s  -2187.5474  2p  -1949.6581  3s   -342.3672  3p   -263.8043
       3d   -133.5724
   8-  1s -16028.5690  2s  -2187.5514  2p  -1949.6621  3s   -342.3714  3p   -263.8084
       3d   -133.5766
   9-  1s -93499.6897  2s -16932.0524  2p -14454.4073  3s  -4131.0260  3p  -3423.9319
       3d  -2728.2348  4s   -971.1542  4p   -738.1253  4d   -475.4565  4f   -186.6672
       5p   -107.7678
  10-  1s -93499.5820  2s -16931.9411  2p -14454.2962  3s  -4130.9114  3p  -3423.8172
       3d  -2728.1204  4s   -971.0347  4p   -738.0051  4d   -475.3358  4f   -186.5461
       5p   -107.6385
  11-  1s -93499.6011  2s -16931.9606  2p -14454.3157  3s  -4130.9317  3p  -3423.8375
       3d  -2728.1406  4s   -971.0564  4p   -738.0270  4d   -475.3579  4f   -186.5683
       5p   -107.6638
  12-  1s -93498.4675  2s -16930.8334  2p -14453.1885  3s  -4129.7954  3p  -3422.7008
       3d  -2727.0061  4s   -969.9034  4p   -736.8722  4d   -474.2018  4f   -185.4111
       5p   -106.4729
  13-  1s -93499.5562  2s -16931.9153  2p -14454.2704  3s  -4130.8858  3p  -3423.7916
       3d  -2728.0948  4s   -971.0095  4p   -737.9800  4d   -475.3108  4f   -186.5211
       5p   -107.6140
  14-  1s -93499.7244  2s -16932.0879  2p -14454.4427  3s  -4131.0620  3p  -3423.9679
       3d  -2728.2708  4s   -971.1907  4p   -738.1618  4d   -475.4931  4f   -186.7038
       5p   -107.8066
  15-  1s -93499.6980  2s -16932.0612  2p -14454.4160  3s  -4131.0352  3p  -3423.9410
       3d  -2728.2439  4s   -971.1639  4p   -738.1350  4d   -475.4663  4f   -186.6770
       5p   -107.7787
  16-  1s -93498.4138  2s -16930.7813  2p -14453.1363  3s  -4129.7440  3p  -3422.6495
       3d  -2726.9548  4s   -969.8529  4p   -736.8218  4d   -474.1516  4f   -185.3610
       5p   -106.4251
  17-  1s -93499.5484  2s -16931.9074  2p -14454.2625  3s  -4130.8777  3p  -3423.7835
       3d  -2728.0867  4s   -971.0011  4p   -737.9716  4d   -475.3024  4f   -186.5126
       5p   -107.6052
  18-  1s -93499.7452  2s -16932.1083  2p -14454.4632  3s  -4131.0823  3p  -3423.9882
       3d  -2728.2911  4s   -971.2109  4p   -738.1820  4d   -475.5132  4f   -186.7239
       5p   -107.8264
  19-  1s -93498.4396  2s -16930.8069  2p -14453.1619  3s  -4129.7695  3p  -3422.6750
       3d  -2726.9802  4s   -969.8784  4p   -736.8472  4d   -474.1770  4f   -185.3864
       5p   -106.4503
  20-  1s -93498.3744  2s -16930.7416  2p -14453.0967  3s  -4129.7043  3p  -3422.6097
       3d  -2726.9150  4s   -969.8130  4p   -736.7819  4d   -474.1117  4f   -185.3211
       5p   -106.3849
```

A level's depth is the Fermi level less its own energy:

| Site | Shell | Depth in r²SCAN (eV) | Depth in LAK (eV) |
| --- | --- | --- | --- |
| V1 | 2p | 512.807 | 517.342 |
| V2 | 2p | 512.834 | 517.369 |
| V3 | 2p | 512.826 | 517.361 |
| V4 | 2p | 512.750 | 517.273 |
| Sr1 | 3d | 133.610 | 137.006 |
| Sr2 | 3d | 133.450 | 136.862 |
| Sr3 | 3d | 133.516 | 136.920 |
| Sr4 | 3d | 133.506 | 136.924 |
| Po1 | 4f | 184.999 | 190.015 |
| Po2 | 4f | 184.890 | 189.894 |
| Po3 | 4f | 184.907 | 189.916 |
| Po4 | 4f | 183.666 | 188.759 |
| Po5 | 4f | 184.866 | 189.869 |
| Po6 | 4f | 185.039 | 190.051 |
| Po7 | 4f | 185.009 | 190.024 |
| Po8 | 4f | 183.629 | 188.708 |
| Po9 | 4f | 184.861 | 189.860 |
| Po10 | 4f | 185.061 | 190.071 |
| Po11 | 4f | 183.648 | 188.734 |
| Po12 | 4f | 183.584 | 188.669 |

Its holes are made in a supercell of 80 atoms, in which a hole's images lie at least 14.0 Å away. It has no gap, so the electron stays in the cell, at the Fermi level.

A hole in V1's 2p shell, on a 3×3×3 mesh, with a net moment of 25 μB before it. The atom's own moment goes from 1.86 to 3.42 μB. The settings with the hole are below, and then the last cycles without it and with it.

```
ENCUT = 450
LREAL = Auto
NBANDS = 365
ISMEAR = 0
SIGMA = 0.1
ISPIN = 2
NELECT = 627.0
METAGGA = R2SCAN
ICORELEVEL = 2
CLNT = 1
CLN = 2
CLL = 1
CLZ = 1

       N       E                     dE             d eps       ncg     rms          rms(c)
DAV:  23    -0.338297843069E+04   -0.12375E-03   -0.26275E-04 17280   0.508E-02    0.746E-02
DAV:  24    -0.338297848717E+04   -0.56476E-04   -0.12598E-04 15975   0.387E-02
   1 F= -.33829785E+04 E0= -.33829084E+04  d E =-.140174E+00  mag=    25.0765
the core state eigenenergies are
   1-  1s  -5401.8634  2s   -607.1912  2p   -508.4136

       N       E                     dE             d eps       ncg     rms          rms(c)
DAV:  53    -0.367210434135E+04    0.10663E-02   -0.13194E-04 17925   0.333E-02    0.136E+00
DAV:  54    -0.367210430495E+04    0.36404E-04   -0.17308E-05 13725   0.228E-02
   1 F= -.36721043E+04 E0= -.36720399E+04  d E =-.128877E+00  mag=    26.0227
```

VASP's list of core levels for the supercell without the hole has it at -508.4136 eV, and that run has its Fermi level at 4.3565 eV. So the hole adds (-3672.040) − (-3382.908) + (-508.414) − (4.357) = -801.902 eV to the level's depth.

A hole in V4's 2p shell, on a 3×3×3 mesh, with a net moment of 25 μB before it. The atom's own moment goes from 1.85 to 3.26 μB. The settings with the hole are below, and then the last cycles without it and with it.

```
ENCUT = 450
LREAL = Auto
NBANDS = 365
ISMEAR = 0
SIGMA = 0.1
ISPIN = 2
NELECT = 627.0
METAGGA = R2SCAN
ICORELEVEL = 2
CLNT = 1
CLN = 2
CLL = 1
CLZ = 1

       N       E                     dE             d eps       ncg     rms          rms(c)
DAV:  24    -0.338297988548E+04   -0.99195E-04   -0.20534E-04 17250   0.421E-02    0.699E-02
DAV:  25    -0.338297994759E+04   -0.62105E-04   -0.18968E-04 14670   0.464E-02
   1 F= -.33829799E+04 E0= -.33829098E+04  d E =-.140382E+00  mag=    25.0825
the core state eigenenergies are
   1-  1s  -5401.7995  2s   -607.1310  2p   -508.3530

       N       E                     dE             d eps       ncg     rms          rms(c)
DAV:  41    -0.367220578461E+04   -0.24064E-03   -0.10767E-03 26880   0.175E-01    0.884E-02
DAV:  42    -0.367220585603E+04   -0.71417E-04   -0.10614E-04 15915   0.491E-02
   1 F= -.36722059E+04 E0= -.36721405E+04  d E =-.130686E+00  mag=    25.7499
```

VASP's list of core levels for the supercell without the hole has it at -508.3530 eV, and that run has its Fermi level at 4.3563 eV. So the hole adds (-3672.141) − (-3382.910) + (-508.353) − (4.356) = -801.940 eV to the level's depth.

A hole in Sr1's 3d shell, on a 3×3×3 mesh, with a net moment of 25 μB before it. The settings with the hole are below, and then the last cycles without it and with it.

```
ENCUT = 450
LREAL = Auto
NBANDS = 364
ISMEAR = 0
SIGMA = 0.1
ISPIN = 2
METAGGA = R2SCAN
ICORELEVEL = 2
CLNT = 2
CLN = 3
CLL = 2
CLZ = 1
NELECT = 625.0

       N       E                     dE             d eps       ncg     rms          rms(c)
DAV:  23    -0.338570911274E+04   -0.14478E-03   -0.25895E-04 17205   0.302E-02    0.657E-02
DAV:  24    -0.338570918701E+04   -0.74274E-04   -0.13499E-04 14460   0.242E-02
   1 F= -.33857092E+04 E0= -.33856391E+04  d E =-.140200E+00  mag=    25.0754
the core state eigenenergies are
  17-  1s -16011.1067  2s  -2177.9556  2p  -1939.1573  3s   -337.3720  3p   -259.0224
       3d   -129.2785

       N       E                     dE             d eps       ncg     rms          rms(c)
DAV:  15    -0.350691500129E+04   -0.29513E-03   -0.12620E-03 25650   0.798E-02    0.149E-01
DAV:  16    -0.350691501602E+04   -0.14737E-04   -0.38776E-04 21555   0.509E-02
   1 F= -.35069150E+04 E0= -.35068557E+04  d E =-.118550E+00  mag=    25.3663
```

VASP's list of core levels for the supercell without the hole has it at -129.2785 eV, and that run has its Fermi level at 4.3568 eV. So the hole adds (-3506.856) − (-3385.639) + (-129.279) − (4.357) = -254.852 eV to the level's depth.

A hole in Sr4's 3d shell, on a 3×3×3 mesh, with a net moment of 25 μB before it. The settings with the hole are below, and then the last cycles without it and with it.

```
ENCUT = 450
LREAL = Auto
NBANDS = 364
ISMEAR = 0
SIGMA = 0.1
ISPIN = 2
METAGGA = R2SCAN
ICORELEVEL = 2
CLNT = 2
CLN = 3
CLL = 2
CLZ = 1
NELECT = 625.0

       N       E                     dE             d eps       ncg     rms          rms(c)
DAV:  23    -0.338571001287E+04   -0.16280E-03   -0.31663E-04 18660   0.324E-02    0.649E-02
DAV:  24    -0.338571007691E+04   -0.64036E-04   -0.10835E-04 13425   0.232E-02
   1 F= -.33857101E+04 E0= -.33856400E+04  d E =-.140194E+00  mag=    25.0750
the core state eigenenergies are
  17-  1s -16011.0008  2s  -2177.8495  2p  -1939.0512  3s   -337.2687  3p   -258.9191
       3d   -129.1750

       N       E                     dE             d eps       ncg     rms          rms(c)
DAV:  15    -0.350702489794E+04   -0.27802E-03   -0.13161E-03 27795   0.996E-02    0.138E-01
DAV:  16    -0.350702494412E+04   -0.46182E-04   -0.28049E-04 19725   0.484E-02
   1 F= -.35070249E+04 E0= -.35069654E+04  d E =-.119061E+00  mag=    25.3765
```

VASP's list of core levels for the supercell without the hole has it at -129.1750 eV, and that run has its Fermi level at 4.3567 eV. So the hole adds (-3506.965) − (-3385.640) + (-129.175) − (4.357) = -254.857 eV to the level's depth.

A hole in Po2's 4f shell, on a 3×3×3 mesh, with a net moment of 25 μB before it. The settings with the hole are below, and then the last cycles without it and with it.

```
ENCUT = 450
LREAL = Auto
NBANDS = 370
ISMEAR = 0
SIGMA = 0.1
ISPIN = 2
NELECT = 637.0
METAGGA = R2SCAN
ICORELEVEL = 2
CLNT = 3
CLN = 4
CLL = 3
CLZ = 1

       N       E                     dE             d eps       ncg     rms          rms(c)
DAV:  23    -0.338087703174E+04   -0.15432E-03   -0.26468E-04 19710   0.388E-02    0.639E-02
DAV:  24    -0.338087709228E+04   -0.60535E-04   -0.88881E-05 13650   0.338E-02
   1 F= -.33808771E+04 E0= -.33808070E+04  d E =-.140169E+00  mag=    25.0747
the core state eigenenergies are
  33-  1s -93463.1674  2s -16907.5360  2p -14427.3583  3s  -4119.0615  3p  -3411.3002
       3d  -2714.2373  4s   -964.7315  4p   -731.7684  4d   -468.9610  4f   -180.5964
       5p   -104.5325

       N       E                     dE             d eps       ncg     rms          rms(c)
DAV:  23    -0.370308545973E+04   -0.89090E-04   -0.10594E-04 14805   0.311E-02    0.515E-02
DAV:  24    -0.370308550768E+04   -0.47946E-04   -0.87835E-05 13515   0.256E-02
   1 F= -.37030855E+04 E0= -.37030272E+04  d E =-.116518E+00  mag=    25.4284
```

VASP's list of core levels for the supercell without the hole has it at -180.5964 eV, and that run has its Fermi level at 4.2961 eV. So the hole adds (-3703.027) − (-3380.807) + (-180.596) − (4.296) = -507.113 eV to the level's depth.

A hole in Po12's 4f shell, on a 3×3×3 mesh, with a net moment of 25 μB before it. The settings with the hole are below, and then the last cycles without it and with it.

```
ENCUT = 450
LREAL = Auto
NBANDS = 370
ISMEAR = 0
SIGMA = 0.1
ISPIN = 2
NELECT = 637.0
METAGGA = R2SCAN
ICORELEVEL = 2
CLNT = 3
CLN = 4
CLL = 3
CLZ = 1

       N       E                     dE             d eps       ncg     rms          rms(c)
DAV:  23    -0.338089858154E+04   -0.14209E-03   -0.22894E-04 18750   0.428E-02    0.629E-02
DAV:  24    -0.338089864731E+04   -0.65776E-04   -0.12971E-04 14610   0.336E-02
   1 F= -.33808986E+04 E0= -.33808286E+04  d E =-.140137E+00  mag=    25.0748
the core state eigenenergies are
  33-  1s -93461.8820  2s -16906.2597  2p -14426.0818  3s  -4117.7817  3p  -3410.0202
       3d  -2712.9589  4s   -963.4419  4p   -730.4778  4d   -467.6699  4f   -179.3047
       5p   -103.2129

       N       E                     dE             d eps       ncg     rms          rms(c)
DAV:  16    -0.370396893979E+04   -0.10893E-03   -0.18696E-04 17295   0.503E-02    0.914E-02
DAV:  17    -0.370396900890E+04   -0.69108E-04   -0.10498E-04 14430   0.343E-02
   1 F= -.37039690E+04 E0= -.37039091E+04  d E =-.119837E+00  mag=    25.3892
```

VASP's list of core levels for the supercell without the hole has it at -179.3047 eV, and that run has its Fermi level at 4.2961 eV. So the hole adds (-3703.909) − (-3380.829) + (-179.305) − (4.296) = -506.681 eV to the level's depth.

| Site | Depth (eV) | Hole taken from | What it adds (eV) | Sum (eV) |
| --- | --- | --- | --- | --- |
| V1 | 512.807 | V1 | -801.902 | -289.094 |
| V2 | 512.834 | V1 | -801.902 | -289.067 |
| V3 | 512.826 | V1 | -801.902 | -289.075 |
| V4 | 512.750 | V4 | -801.940 | -289.190 |
| Sr1 | 133.610 | Sr1 | -254.852 | -121.242 |
| Sr2 | 133.450 | Sr1 | -254.852 | -121.402 |
| Sr3 | 133.516 | Sr1 | -254.852 | -121.335 |
| Sr4 | 133.506 | Sr4 | -254.857 | -121.351 |
| Po1 | 184.999 | Po2 | -507.113 | -322.114 |
| Po2 | 184.890 | Po2 | -507.113 | -322.223 |
| Po3 | 184.907 | Po2 | -507.113 | -322.206 |
| Po4 | 183.666 | Po12 | -506.681 | -323.015 |
| Po5 | 184.866 | Po2 | -507.113 | -322.247 |
| Po6 | 185.039 | Po2 | -507.113 | -322.074 |
| Po7 | 185.009 | Po2 | -507.113 | -322.104 |
| Po8 | 183.629 | Po12 | -506.681 | -323.052 |
| Po9 | 184.861 | Po2 | -507.113 | -322.252 |
| Po10 | 185.061 | Po2 | -507.113 | -322.051 |
| Po11 | 183.648 | Po12 | -506.681 | -323.033 |
| Po12 | 183.584 | Po12 | -506.681 | -323.097 |

### SrPo, a competing phase

Within 0.02 Å its space group is Fm-3m, and its cell of 2 atoms has these vectors in Å, which fix x, y and z: a₁ = (0.0000, 3.4092, 3.4092); a₂ = (3.4092, 0.0000, 3.4092); a₃ = (3.4092, 3.4092, 0.0000). Each atom's number in VASP's tables for this cell (a supercell has its own), its site and its fractional coordinates are:

```
  1 Sr1   0.00000 0.00000 0.00000
  2 Po1   0.50000 0.50000 0.50000
```

| Site | Atoms in the cell | Neighbours (within 1.2 times either atom's nearest, as they are or scaled by covalent radii, with no atom but hydrogen between; a cation among anions lists only those) |
| --- | --- | --- |
| Sr1 | 1 | 6 Po at 3.41 Å |
| Po1 | 1 | 6 Sr at 3.41 Å |

The ground state in r²SCAN, on a 6×6×6 mesh, where the highest filled level is at 1.9670 and the lowest empty one at 3.9422 eV. Its core levels, by atom, are:

```
       N       E                     dE             d eps       ncg     rms          rms(c)
DAV:   8    -0.827152223612E+02    0.21747E-06   -0.12361E-07  1040   0.261E-03
   1 F= -.82715222E+02 E0= -.82715222E+02  d E =-.126217-168

the core state eigenenergies are
   1-  1s -16012.8643  2s  -2179.7233  2p  -1940.9235  3s   -339.1604  3p   -260.8113
       3d   -131.0673
   2-  1s -93464.1618  2s -16908.5405  2p -14428.3625  3s  -4120.0603  3p  -3412.2987
       3d  -2715.2380  4s   -965.7162  4p   -732.7516  4d   -469.9434  4f   -181.5780
       5p   -105.4803
```

The ground state in LAK, on a 6×6×6 mesh, where the highest filled level is at 2.2964 and the lowest empty one at 4.2062 eV. Its core levels, by atom, are:

```
       N       E                     dE             d eps       ncg     rms          rms(c)
DAV:  14     0.663893538958E+02    0.42881E-07   -0.80258E-09   784   0.741E-04
   1 F= 0.66389354E+02 E0= 0.66389354E+02  d E =-.237119E-69

the core state eigenenergies are
   1-  1s -16029.1168  2s  -2188.1064  2p  -1950.2161  3s   -342.9397  3p   -264.3770
       3d   -134.1453
   2-  1s -93499.3235  2s -16931.6947  2p -14454.0494  3s  -4130.6591  3p  -3423.5646
       3d  -2727.8699  4s   -970.7697  4p   -737.7388  4d   -475.0688  4f   -186.2784
       5p   -107.3477
```

A level's depth is the highest filled level less its own energy:

| Site | Shell | Depth in r²SCAN (eV) | Depth in LAK (eV) |
| --- | --- | --- | --- |
| Sr1 | 3d | 133.034 | 136.442 |
| Po1 | 4f | 183.545 | 188.575 |

Its holes are made in a supercell of 26 atoms, in which a hole's images lie at least 10.8 Å away. The electron leaves the cell, whose charge a uniform background cancels.

The charge's images are screened by the electrons' permittivity, which r²SCAN gives, for independent particles and at zero frequency, as:

```
  frequency dependent      REAL DIELECTRIC FUNCTION (independent particle, no local field effects) density-density
     E(ev)        X           Y           Z          XY          YZ          ZX
  --------------------------------------------------------------------------------------------------------------
    0.000000    6.409627    6.409627    6.409627   -0.000000   -0.000000    0.000000
```

With it, Ewald's sum for a point charge in this supercell gives 0.321 eV, which the images have taken off the hole's energy and is added back.

A hole in Sr1's 3d shell, on a 3×3×3 mesh. The settings with the hole are below, and then the last cycles without it and with it.

```
ENCUT = 450
LREAL = Auto
NBANDS = 112
ISMEAR = 0
SIGMA = 0.03
METAGGA = R2SCAN
ICORELEVEL = 2
CLNT = 1
CLN = 3
CLL = 2
CLZ = 1
NELECT = 208.0

       N       E                     dE             d eps       ncg     rms          rms(c)
DAV:   6    -0.101987311597E+04   -0.14056E-03   -0.73321E-04  1472   0.772E-02    0.913E-02
DAV:   7    -0.101987312711E+04   -0.11136E-04   -0.26758E-05   816   0.171E-02
   1 F= -.10198731E+04 E0= -.10198731E+04  d E =-.204267E-25
the core state eigenenergies are
   1-  1s -16012.0926  2s  -2178.9502  2p  -1940.1505  3s   -338.3858  3p   -260.0365
       3d   -130.2925

       N       E                     dE             d eps       ncg     rms          rms(c)
DAV:  12    -0.114446321060E+04   -0.52279E-04   -0.29675E-04  1240   0.319E-02    0.181E-01
DAV:  13    -0.114446320249E+04    0.81083E-05   -0.92400E-05  1104   0.210E-02
   1 F= -.11444632E+04 E0= -.11444632E+04  d E =-.101667E-28
```

VASP's list of core levels for the supercell without the hole has it at -130.2925 eV. So the hole adds (-1144.463) − (-1019.873) + (-130.292) + 0.321 = -254.562 eV to the level's depth.

A hole in Po1's 4f shell, on a 3×3×3 mesh. The settings with the hole are below, and then the last cycles without it and with it.

```
ENCUT = 450
LREAL = Auto
NBANDS = 118
ISMEAR = 0
SIGMA = 0.03
NELECT = 220.0
METAGGA = R2SCAN
ICORELEVEL = 2
CLNT = 2
CLN = 4
CLL = 3
CLZ = 1

       N       E                     dE             d eps       ncg     rms          rms(c)
DAV:   6    -0.101506502384E+04   -0.25025E-03   -0.80810E-04  1786   0.104E-01    0.398E-02
DAV:   7    -0.101506503394E+04   -0.10107E-04   -0.33562E-05   920   0.297E-02
   1 F= -.10150650E+04 E0= -.10150650E+04  d E =-.170054E-31
the core state eigenenergies are
  14-  1s -93463.5235  2s -16907.9059  2p -14427.7276  3s  -4119.4299  3p  -3411.6684
       3d  -2714.6072  4s   -965.0923  4p   -732.1284  4d   -469.3208  4f   -180.9557
       5p   -104.8661

       N       E                     dE             d eps       ncg     rms          rms(c)
DAV:  12    -0.134069668920E+04   -0.33560E-04   -0.87860E-05  1242   0.383E-02    0.346E-02
DAV:  13    -0.134069668921E+04   -0.13868E-07   -0.37550E-05   990   0.299E-02
   1 F= -.13406967E+04 E0= -.13406967E+04  d E =-.378520E-59
```

VASP's list of core levels for the supercell without the hole has it at -180.9557 eV. So the hole adds (-1340.697) − (-1015.065) + (-180.956) + 0.321 = -506.267 eV to the level's depth.

| Site | Depth (eV) | Hole taken from | What it adds (eV) | Sum (eV) |
| --- | --- | --- | --- | --- |
| Sr1 | 133.034 | Sr1 | -254.562 | -121.527 |
| Po1 | 183.545 | Po1 | -506.267 | -322.722 |

### Po, a competing phase

Within 0.02 Å its space group is P3221, and its cell of 3 atoms has these vectors in Å, which fix x, y and z: a₁ = (3.9575, -2.2825, 0.0081); a₂ = (3.9575, 2.2825, 0.0081); a₃ = (-0.0054, 0.0000, 6.2515). Each atom's number in VASP's tables for this cell (a supercell has its own), its site and its fractional coordinates are:

```
  1 Po1   0.99999 0.71497 0.66688
  2 Po1   0.28503 0.00001 0.33312
  3 Po1   0.71505 0.28495 0.00000
```

| Site | Atoms in the cell | Neighbours (within 1.2 times either atom's nearest, as they are or scaled by covalent radii, with no atom but hydrogen between; a cation among anions lists only those) |
| --- | --- | --- |
| Po1 | 3 | 2 Po at 3.07 Å; 4 Po at 3.53 Å |

The ground state in r²SCAN, on a 8×8×6 mesh, where the Fermi level is at 2.6904, the highest filled level at 2.4662 and the lowest empty one at 2.8953 eV. Its core levels, by atom, are:

```
       N       E                     dE             d eps       ncg     rms          rms(c)
DAV:   8    -0.178107339898E+03   -0.10285E-06   -0.26217E-07  4650   0.160E-02
   1 F= -.17810734E+03 E0= -.17810734E+03  d E =-.902909E-05

the core state eigenenergies are
   1-  1s -93465.5911  2s -16909.9441  2p -14429.7674  3s  -4121.4581  3p  -3413.6966
       3d  -2716.6343  4s   -967.1149  4p   -734.1504  4d   -471.3417  4f   -182.9761
       5p   -106.8976
   2-  1s -93465.5911  2s -16909.9441  2p -14429.7674  3s  -4121.4581  3p  -3413.6966
       3d  -2716.6343  4s   -967.1149  4p   -734.1504  4d   -471.3417  4f   -182.9761
       5p   -106.8976
   3-  1s -93465.5963  2s -16909.9492  2p -14429.7725  3s  -4121.4633  3p  -3413.7018
       3d  -2716.6394  4s   -967.1201  4p   -734.1556  4d   -471.3469  4f   -182.9813
       5p   -106.9030
```

The ground state in LAK, on a 8×8×6 mesh, where the Fermi level is at 3.1427, the highest filled level at 2.9739 and the lowest empty one at 3.2852 eV. Its core levels, by atom, are:

```
       N       E                     dE             d eps       ncg     rms          rms(c)
DAV:   9     0.163352419098E+03    0.54470E-07   -0.93547E-07  4748   0.189E-02
   1 F= 0.16335242E+03 E0= 0.16335246E+03  d E =-.830261E-04

the core state eigenenergies are
   1-  1s -93500.5697  2s -16932.9200  2p -14455.2758  3s  -4131.8853  3p  -3424.7911
       3d  -2729.0942  4s   -972.0038  4p   -738.9740  4d   -476.3043  4f   -187.5138
       5p   -108.5933
   2-  1s -93500.5697  2s -16932.9200  2p -14455.2758  3s  -4131.8853  3p  -3424.7911
       3d  -2729.0942  4s   -972.0038  4p   -738.9740  4d   -476.3043  4f   -187.5138
       5p   -108.5933
   3-  1s -93500.5753  2s -16932.9255  2p -14455.2813  3s  -4131.8908  3p  -3424.7966
       3d  -2729.0997  4s   -972.0094  4p   -738.9795  4d   -476.3098  4f   -187.5194
       5p   -108.5990
```

A level's depth is the Fermi level less its own energy:

| Site | Shell | Depth in r²SCAN (eV) | Depth in LAK (eV) |
| --- | --- | --- | --- |
| Po1 | 4f | 185.668 | 190.658 |

Its holes are made in a supercell of 36 atoms, in which a hole's images lie at least 11.1 Å away. It is taken as a metal, so the electron stays in the cell.

A hole in Po1's 4f shell, on a 3×3×3 mesh. The settings with the hole are below, and then the last cycles without it and with it.

```
ENCUT = 450
LREAL = Auto
NBANDS = 131
ISMEAR = 0
SIGMA = 0.1
NELECT = 229.0
METAGGA = R2SCAN
ICORELEVEL = 2
CLNT = 1
CLN = 4
CLL = 3
CLZ = 1

       N       E                     dE             d eps       ncg     rms          rms(c)
DAV:   5    -0.214175794319E+04   -0.41108E-04   -0.66619E-04  4640   0.691E-02    0.130E-01
DAV:   6    -0.214175796918E+04   -0.25992E-04   -0.62672E-05  2672   0.365E-02
   1 F= -.21417580E+04 E0= -.21417579E+04  d E =-.417317E-04
the core state eigenenergies are
   1-  1s -93462.7364  2s -16907.0935  2p -14426.9166  3s  -4118.6120  3p  -3410.8506
       3d  -2713.7877  4s   -964.2754  4p   -731.3117  4d   -468.5035  4f   -180.1382
       5p   -104.0683

       N       E                     dE             d eps       ncg     rms          rms(c)
DAV:  25    -0.246316530302E+04   -0.49907E-03   -0.48567E-04  4034   0.534E-02    0.903E-01
DAV:  26    -0.246316531980E+04   -0.16782E-04   -0.14477E-05  2189   0.134E-02
   1 F= -.24631653E+04 E0= -.24631354E+04  d E =-.598193E-01
```

VASP's list of core levels for the supercell without the hole has it at -180.1382 eV, and that run has its Fermi level at 5.5329 eV. So the hole adds (-2463.135) − (-2141.758) + (-180.138) − (5.533) = -507.049 eV to the level's depth.

| Site | Depth (eV) | Hole taken from | What it adds (eV) | Sum (eV) |
| --- | --- | --- | --- | --- |
| Po1 | 185.668 | Po1 | -507.049 | -321.380 |

### V, a competing phase

Within 0.02 Å its space group is Im-3m, and its cell of 1 atom has these vectors in Å, which fix x, y and z: a₁ = (-1.4883, 1.4883, 1.4883); a₂ = (1.4883, -1.4883, 1.4883); a₃ = (1.4883, 1.4883, -1.4883). Each atom's number in VASP's tables for this cell (a supercell has its own), its site and its fractional coordinates are:

```
  1 V1    0.00000 0.00000 0.00000
```

| Site | Atoms in the cell | Neighbours (within 1.2 times either atom's nearest, as they are or scaled by covalent radii, with no atom but hydrogen between; a cation among anions lists only those) |
| --- | --- | --- |
| V1 | 1 | 8 V at 2.58 Å; 6 V at 2.98 Å |

The ground state in r²SCAN, on a 16×16×16 mesh, where the Fermi level is at 9.9100 eV. Its core levels, by atom, are:

```
       N       E                     dE             d eps       ncg     rms          rms(c)
DAV:   8    -0.160805188487E+02    0.81146E-07   -0.41058E-09  2312   0.130E-03
   1 F= -.16080519E+02 E0= -.16075724E+02  d E =-.959015E-02

the core state eigenenergies are
   1-  1s  -5395.8260  2s   -601.4967  2p   -502.6947
```

The ground state in LAK, on a 16×16×16 mesh, where the Fermi level is at 10.2130 eV. Its core levels, by atom, are:

```
       N       E                     dE             d eps       ncg     rms          rms(c)
DAV:  10    -0.288887470015E+01    0.23374E-07   -0.41812E-09  2144   0.149E-03
   1 F= -.28888747E+01 E0= -.28847936E+01  d E =-.816213E-02

the core state eigenenergies are
   1-  1s  -5404.3807  2s   -605.4055  2p   -507.0255
```

A level's depth is the Fermi level less its own energy:

| Site | Shell | Depth in r²SCAN (eV) | Depth in LAK (eV) |
| --- | --- | --- | --- |
| V1 | 2p | 512.605 | 517.238 |

Its holes are made in a supercell of 32 atoms, in which a hole's images lie at least 8.4 Å away. It has no gap, so the electron stays in the cell, at the Fermi level.

A hole in V1's 2p shell, on a 5×5×5 mesh. The settings with the hole are below, and then the last cycles without it and with it.

```
ENCUT = 450
LREAL = Auto
NBANDS = 192
ISMEAR = 0
SIGMA = 0.1
NELECT = 355.0
METAGGA = R2SCAN
ICORELEVEL = 2
CLNT = 1
CLN = 2
CLL = 1
CLZ = 1

       N       E                     dE             d eps       ncg     rms          rms(c)
DAV:  14    -0.452740176507E+03    0.55630E-04   -0.21747E-04  4008   0.101E-01    0.455E-02
DAV:  15    -0.452740177418E+03   -0.91150E-06   -0.70384E-05  2600   0.467E-02
   1 F= -.45274018E+03 E0= -.45259816E+03  d E =-.284027E+00
the core state eigenenergies are
   1-  1s  -5399.5854  2s   -605.2712  2p   -506.4667

       N       E                     dE             d eps       ncg     rms          rms(c)
DAV:  18    -0.741564638167E+03   -0.28033E-04   -0.44735E-04  4808   0.975E-02    0.470E-02
DAV:  19    -0.741564647878E+03   -0.97106E-05   -0.67129E-05  2792   0.698E-02
   1 F= -.74156465E+03 E0= -.74142424E+03  d E =-.280814E+00
```

VASP's list of core levels for the supercell without the hole has it at -506.4667 eV, and that run has its Fermi level at 6.1095 eV. So the hole adds (-741.424) − (-452.598) + (-506.467) − (6.109) = -801.402 eV to the level's depth.

| Site | Depth (eV) | Hole taken from | What it adds (eV) | Sum (eV) |
| --- | --- | --- | --- | --- |
| V1 | 512.605 | V1 | -801.402 | -288.798 |

### Shifts

The mean of V's sums in V, weighted by atoms, is -288.798 eV. So V1's line lies at -289.094 − (-288.798) = -0.30 eV from it. The column without the hole is the same difference of the depths alone, and the error bar is how much that changes in LAK.

| Element | Reference | Mean of its sums (eV) |
| --- | --- | --- |
| V | V | -288.798 |
| Sr | SrPo | -121.527 |
| Po | SrPo | -322.722 |

| Line | Phase | Site | Atoms | Reference | Shift (eV) | That shell's level, without the hole (eV) | Own hole |
| --- | --- | --- | --- | --- | --- | --- | --- |
| V 2p | S3 | V1 | 1 | V | -0.30 ± 0.10 | +0.20 | yes |
| V 2p | S3 | V2 | 1 | V | -0.27 ± 0.10 | +0.23 | no |
| V 2p | S3 | V3 | 1 | V | -0.28 ± 0.10 | +0.22 | no |
| V 2p | S3 | V4 | 1 | V | -0.39 ± 0.11 | +0.15 | yes |
| Sr 3d | S3 | Sr1 | 1 | SrPo | +0.29 ± 0.01 | +0.58 | yes |
| Sr 3d | S3 | Sr2 | 1 | SrPo | +0.13 ± <0.01 | +0.42 | no |
| Sr 3d | S3 | Sr3 | 1 | SrPo | +0.19 ± <0.01 | +0.48 | no |
| Sr 3d | S3 | Sr4 | 1 | SrPo | +0.18 ± 0.01 | +0.47 | yes |
| Po 4f | S3 | Po1 | 1 | SrPo | +0.61 ± 0.01 | +1.45 | no |
| Po 4f | S3 | Po2 | 1 | SrPo | +0.50 ± 0.03 | +1.34 | yes |
| Po 4f | S3 | Po3 | 1 | SrPo | +0.52 ± 0.02 | +1.36 | no |
| Po 4f | S3 | Po4 | 1 | SrPo | -0.29 ± 0.06 | +0.12 | no |
| Po 4f | S3 | Po5 | 1 | SrPo | +0.47 ± 0.03 | +1.32 | no |
| Po 4f | S3 | Po6 | 1 | SrPo | +0.65 ± 0.02 | +1.49 | no |
| Po 4f | S3 | Po7 | 1 | SrPo | +0.62 ± 0.01 | +1.46 | no |
| Po 4f | S3 | Po8 | 1 | SrPo | -0.33 ± 0.05 | +0.08 | no |
| Po 4f | S3 | Po9 | 1 | SrPo | +0.47 ± 0.03 | +1.32 | no |
| Po 4f | S3 | Po10 | 1 | SrPo | +0.67 ± 0.02 | +1.52 | no |
| Po 4f | S3 | Po11 | 1 | SrPo | -0.31 ± 0.06 | +0.10 | no |
| Po 4f | S3 | Po12 | 1 | SrPo | -0.38 ± 0.05 | +0.04 | yes |
| Po 4f | Po | Po1 | 3 | SrPo | +1.34 ± 0.04 | +2.12 | yes |

The spacing of two elements' lines needs no valence top, and no correction for images while both holes stay compact, so its change from a competing phase is the surer mark. Its error bar is how much the same change, taken from the depths alone, differs in LAK.

| Lines | Phase | Competing phase | Difference of the mean sums (eV) | The same in the competing phase (eV) | Change (eV) |
| --- | --- | --- | --- | --- | --- |
| Po 4f − Sr 3d | S3 | SrPo | -201.123 | -201.194 | +0.07 ± <0.01 |

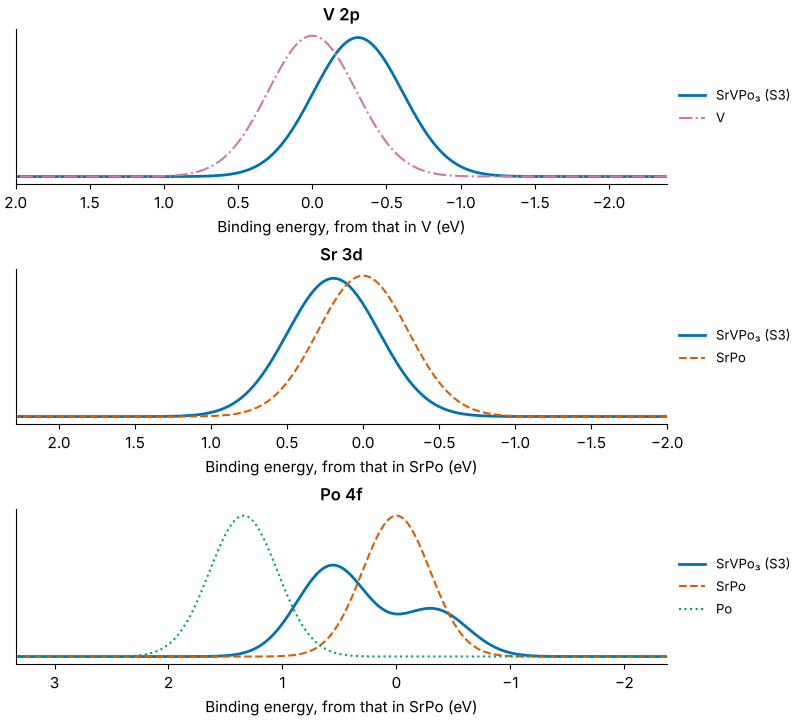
The core-level photoemission lines of SrVPo3 (S3) and of its competing phases, with a core hole, in r²SCAN. Each crystal's energies are counted from its own valence top, or Fermi level if it has no gap, so unless both are metals, an offset between two crystals' lines includes the difference between those zeros. Each panel's zero is the mean line of the phase that its axis names. Lines are drawn 0.7 eV wide, without spin–orbit partners or satellites.

### Wall times

Each is the whole time from the start to the converged result. Like runs can differ several times over from one machine to another.

```
VASP, r²SCAN, core levels, SrVPo3 (S3), 20 atoms, 500 eV, 5×5×3 k-points: 92.3 min on 16 virtual CPU cores (AMD EPYC)
VASP, LAK, core levels, SrVPo3 (S3), 20 atoms, 500 eV, 5×5×3 k-points: 91.3 min on 16 virtual CPU cores (AMD EPYC)
VASP, r²SCAN, ground state and a hole in V1's 2p, SrVPo3 (S3), 80 atoms, 450 eV, 3×3×3 k-points: 216.4 min on 60 virtual CPU cores (Intel(R) Xeon(R) Processor)
VASP, r²SCAN, ground state and a hole in V4's 2p, SrVPo3 (S3), 80 atoms, 450 eV, 3×3×3 k-points: 345.4 min on 60 virtual CPU cores (AMD EPYC)
VASP, r²SCAN, ground state and a hole in Sr1's 3d, SrVPo3 (S3), 80 atoms, 450 eV, 3×3×3 k-points: 78.1 min on 60 virtual CPU cores (AMD EPYC)
VASP, r²SCAN, ground state and a hole in Sr4's 3d, SrVPo3 (S3), 80 atoms, 450 eV, 3×3×3 k-points: 97.8 min on 60 virtual CPU cores (Intel(R) Xeon(R) Processor)
VASP, r²SCAN, ground state and a hole in Po2's 4f, SrVPo3 (S3), 80 atoms, 450 eV, 3×3×3 k-points: 246.2 min on 60 virtual CPU cores (AMD EPYC)
VASP, r²SCAN, ground state and a hole in Po12's 4f, SrVPo3 (S3), 80 atoms, 450 eV, 3×3×3 k-points: 102.7 min on 60 virtual CPU cores (Intel(R) Xeon(R) Processor)
VASP, r²SCAN, core levels, SrPo, 2 atoms, 500 eV, 6×6×6 k-points: 0.27 min on 16 virtual CPU cores (AMD EPYC)
VASP, LAK, core levels, SrPo, 2 atoms, 500 eV, 6×6×6 k-points: 0.33 min on 16 virtual CPU cores (AMD EPYC)
VASP, r²SCAN, permittivity, SrPo, 2 atoms, 450 eV, 7×7×7 k-points: 0.27 min on 16 virtual CPU cores (AMD EPYC)
VASP, r²SCAN, ground state and a hole in Sr1's 3d, SrPo, 26 atoms, 450 eV, 3×3×3 k-points: 4.5 min on 16 virtual CPU cores (AMD EPYC)
VASP, r²SCAN, ground state and a hole in Po1's 4f, SrPo, 26 atoms, 450 eV, 3×3×3 k-points: 4.7 min on 16 virtual CPU cores (AMD EPYC)
VASP, r²SCAN, core levels, Po, 3 atoms, 500 eV, 8×8×6 k-points: 0.60 min on 16 virtual CPU cores (AMD EPYC)
VASP, LAK, core levels, Po, 3 atoms, 500 eV, 8×8×6 k-points: 1.2 min on 16 virtual CPU cores (AMD EPYC)
VASP, r²SCAN, ground state and a hole in Po1's 4f, Po, 36 atoms, 450 eV, 3×3×3 k-points: 16.6 min on 16 virtual CPU cores (AMD EPYC)
VASP, r²SCAN, core levels, V, 1 atoms, 500 eV, 16×16×16 k-points: 0.17 min on 16 virtual CPU cores (AMD EPYC)
VASP, LAK, core levels, V, 1 atoms, 500 eV, 16×16×16 k-points: 0.28 min on 16 virtual CPU cores (AMD EPYC)
VASP, r²SCAN, ground state and a hole in V1's 2p, V, 32 atoms, 450 eV, 5×5×5 k-points: 5.7 min on 16 virtual CPU cores (AMD EPYC)
```

## Valence photoemission of SrVPo3, polymorph S3

An X-ray ejects a valence electron from close to a nucleus, where its orbital is much as in the free atom. So the spectrum is the density of filled states, with each element's s, p, d and f parts weighted by that atomic shell's cross-section: I(E) = Σ (σ/s) × D(E), with s the share that is explained below. The weights fall at different rates as the photons harden, so two photon energies tell the orbitals apart.

The states are from r²SCAN, at a cutoff of 500 eV, on the structure that r²SCAN+rVV10 relaxed, and are repeated in LAK, a meta-GGA of another design, for an error bar. Their energies are Kohn–Sham levels, which put localised bands at too small a binding energy. Spin–orbit splitting, satellites, lifetimes and the angle of emission are left out. Spectra are broadened to 0.6 eV at half height.

A cross-section is for a whole electron, while D(E) counts only the part of each state that lies inside the atoms' spheres. So each cross-section is divided by the share of the free atom's orbital that lies inside the same sphere. That is rough where the share is small, as for a cation's empty outer shells.

Nothing bound by more than 34 eV is shown.

Polymorph S3 has the space group P1 and 20 atoms in its cell. Taken as metals: SrVPo3, Po, V.

Spins in S3 are parallel (ferromagnetic), the lowest order found in this cell. No phase here has a Hubbard U.

For reference, SrPo, Po and V are relaxed in the same way and put through the same calculation. They made up the lowest mixture of competing phases at 0 K in the learned potential of the structure search. DFT may favour another mixture, so a sample that split could hold other phases, with other spectra.

The cross-sections are calculated for free atoms in their ground configurations, in the Hartree–Fock–Slater model, without relativity. For each electron of a shell l they are σ = (4π²αω/3)[l R(l − 1)² + (l + 1) R(l + 1)²]/(2l + 1), with R the radial dipole integral to the continuum. Each orbital is given the cross-section of the element's outermost shell of that kind. Where the filled s or p shell beneath is in the valence too, states within 6 eV of that deep band's peak are given the deep shell's cross-section instead. A d or f part with no such shell in the valence is mostly the neighbours' tails, and gets no weight.

| Shell | Level in the free atom (eV) | Barns per electron at 1.5 keV | Barns per electron at 6 keV | Radius set for the sphere (Å) | Share inside it |
| --- | --- | --- | --- | --- | --- |
| V 4s | -6.6 | 262 | 11.9 | 1.45 | 0.361 |
| V 4p | -3.5 | 66.4 | 1 | 1.45 | 0.122 |
| V 3d | -9.8 | 137 | 0.454 | 1.45 | 0.957 |
| Sr 5s | -5.0 | 171 | 10.7 | 1.45 | 0.14 |
| Sr 5p | -2.9 | 72.1 | 2.2 | 1.45 | 0.0359 |
| Sr 4p | -27.7 | 1700 | 52.2 | 1.45 | 0.968 |
| Sr 4d | -4.0 | 280 | 2.1 | 1.45 | 0.616 |
| Po 6s | -16.3 | 754 | 58.8 | 1.4 | 0.744 |
| Po 6p | -8.2 | 527 | 38.9 | 1.4 | 0.525 |
| Po 5d | -44.8 | 4730 | 197 | 1.4 | 0.996 |

### SrVPo3, polymorph S3

In r²SCAN, on a 6×6×3 mesh, the Fermi level is at 2.9746 eV. The settings and the last cycles are below, and then, as a sample of VASP's projections, those of the highest filled band of spin up at the first k-point. The atoms are 4 V, 4 Sr, 12 Po, in that order.

```
ENCUT = 500
ISMEAR = 0
SIGMA = 0.1
ISPIN = 2
METAGGA = R2SCAN
LORBIT = 1
RWIGS = 1.45 1.45 1.4

       N       E                     dE             d eps       ncg     rms          rms(c)
DAV:  27    -0.870783171241E+03   -0.37422E-04   -0.14646E-04 35168   0.577E-02    0.491E-02
DAV:  28    -0.870783182364E+03   -0.11124E-04   -0.51202E-05 30032   0.525E-02
   1 F= -.87078318E+03 E0= -.87076607E+03  d E =-.342154E-01  mag=     6.2755

band   156 # energy    2.76051411 # occ.  0.99876648
ion      s     py     pz     px    dxy    dyz    dz2    dxz  x2-y2  fy3x2   fxyz   fyz2    fz3   fxz2   fzx2    fx3    tot
    1  0.000  0.000  0.000  0.000  0.201  0.003  0.001  0.001  0.004  0.000  0.000  0.000  0.000  0.000  0.000  0.000  0.210
    2  0.000  0.000  0.000  0.000  0.219  0.003  0.001  0.000  0.000  0.000  0.000  0.000  0.000  0.000  0.000  0.000  0.223
    3  0.000  0.001  0.000  0.000  0.206  0.002  0.000  0.001  0.010  0.000  0.000  0.000  0.000  0.000  0.000  0.000  0.221
    4  0.000  0.001  0.000  0.000  0.228  0.005  0.002  0.000  0.002  0.000  0.000  0.000  0.000  0.000  0.000  0.000  0.238
    5  0.000  0.000  0.000  0.000  0.000  0.000  0.000  0.000  0.000  0.000  0.000  0.000  0.000  0.000  0.000  0.000  0.000
    6  0.000  0.000  0.000  0.000  0.000  0.000  0.000  0.000  0.000  0.000  0.000  0.000  0.000  0.000  0.000  0.000  0.000
    7  0.000  0.000  0.000  0.000  0.000  0.000  0.000  0.000  0.000  0.000  0.000  0.000  0.000  0.000  0.000  0.000  0.000
    8  0.000  0.000  0.000  0.000  0.000  0.000  0.000  0.000  0.000  0.000  0.000  0.000  0.000  0.000  0.000  0.000  0.000
    9  0.000  0.000  0.001  0.000  0.000  0.000  0.000  0.000  0.000  0.000  0.000  0.000  0.000  0.000  0.000  0.000  0.002
   10  0.000  0.002  0.000  0.000  0.000  0.000  0.000  0.000  0.000  0.000  0.000  0.000  0.000  0.000  0.000  0.000  0.004
   11  0.000  0.003  0.000  0.000  0.000  0.000  0.000  0.000  0.000  0.000  0.000  0.000  0.000  0.000  0.000  0.000  0.004
   12  0.000  0.000  0.000  0.002  0.000  0.000  0.000  0.000  0.000  0.000  0.000  0.000  0.000  0.000  0.000  0.000  0.002
   13  0.000  0.004  0.000  0.001  0.000  0.000  0.000  0.000  0.000  0.000  0.000  0.000  0.000  0.000  0.000  0.000  0.006
   14  0.000  0.000  0.000  0.000  0.000  0.000  0.000  0.000  0.000  0.000  0.000  0.000  0.000  0.000  0.000  0.000  0.001
   15  0.000  0.000  0.000  0.000  0.000  0.000  0.000  0.000  0.000  0.000  0.000  0.000  0.000  0.000  0.000  0.000  0.001
   16  0.000  0.000  0.000  0.001  0.000  0.000  0.000  0.000  0.000  0.000  0.000  0.000  0.000  0.000  0.000  0.000  0.001
   17  0.000  0.004  0.000  0.000  0.000  0.000  0.000  0.000  0.000  0.000  0.000  0.000  0.000  0.000  0.000  0.000  0.005
   18  0.000  0.000  0.000  0.000  0.000  0.000  0.000  0.000  0.000  0.000  0.000  0.000  0.000  0.000  0.000  0.000  0.001
   19  0.000  0.000  0.000  0.002  0.000  0.000  0.000  0.000  0.000  0.000  0.000  0.000  0.000  0.000  0.000  0.000  0.002
   20  0.000  0.001  0.001  0.001  0.000  0.000  0.000  0.000  0.000  0.000  0.000  0.000  0.000  0.000  0.000  0.000  0.003
tot    0.000  0.016  0.003  0.008  0.856  0.014  0.004  0.003  0.016  0.001  0.002  0.001  0.000  0.000  0.000  0.000  0.925
```

In LAK, on a 6×6×3 mesh, the Fermi level is at 3.3447 eV. The settings and the last cycles are below, and then, as a sample of VASP's projections, those of the highest filled band of spin up at the first k-point. The atoms are 4 V, 4 Sr, 12 Po, in that order.

```
ENCUT = 500
ISMEAR = 0
SIGMA = 0.1
ISPIN = 2
METAGGA = LAK
LORBIT = 1
RWIGS = 1.45 1.45 1.4

       N       E                     dE             d eps       ncg     rms          rms(c)
DAV:  32     0.689713795775E+03   -0.41741E-04   -0.23366E-04 38344   0.746E-02    0.237E-02
DAV:  33     0.689713779066E+03   -0.16709E-04   -0.60434E-05 31920   0.650E-02
   1 F= 0.68971378E+03 E0= 0.68973064E+03  d E =-.337217E-01  mag=     6.2612

band   156 # energy    3.02791208 # occ.  0.99999626
ion      s     py     pz     px    dxy    dyz    dz2    dxz  x2-y2  fy3x2   fxyz   fyz2    fz3   fxz2   fzx2    fx3    tot
    1  0.001  0.001  0.000  0.000  0.017  0.000  0.024  0.001  0.002  0.000  0.000  0.000  0.000  0.000  0.000  0.000  0.046
    2  0.001  0.000  0.000  0.000  0.039  0.000  0.010  0.001  0.006  0.000  0.000  0.000  0.000  0.000  0.000  0.000  0.057
    3  0.000  0.002  0.000  0.000  0.075  0.002  0.003  0.002  0.005  0.000  0.000  0.000  0.000  0.000  0.000  0.000  0.090
    4  0.000  0.000  0.000  0.001  0.050  0.002  0.031  0.003  0.008  0.000  0.000  0.000  0.000  0.000  0.000  0.000  0.094
    5  0.000  0.000  0.000  0.002  0.000  0.000  0.000  0.000  0.000  0.000  0.000  0.000  0.000  0.000  0.000  0.000  0.003
    6  0.000  0.000  0.000  0.002  0.000  0.000  0.000  0.001  0.000  0.000  0.000  0.000  0.000  0.000  0.000  0.000  0.004
    7  0.001  0.000  0.000  0.002  0.000  0.000  0.000  0.001  0.000  0.000  0.000  0.000  0.000  0.000  0.000  0.000  0.004
    8  0.000  0.000  0.000  0.002  0.000  0.000  0.000  0.001  0.000  0.000  0.000  0.000  0.000  0.000  0.000  0.000  0.005
    9  0.000  0.000  0.001  0.000  0.000  0.000  0.000  0.000  0.000  0.000  0.000  0.000  0.000  0.000  0.000  0.000  0.001
   10  0.001  0.001  0.001  0.004  0.000  0.000  0.000  0.000  0.000  0.000  0.000  0.000  0.000  0.000  0.000  0.000  0.007
   11  0.000  0.001  0.000  0.000  0.000  0.000  0.000  0.000  0.000  0.000  0.000  0.000  0.000  0.000  0.000  0.000  0.002
   12  0.000  0.008  0.001  0.064  0.000  0.000  0.000  0.000  0.000  0.000  0.000  0.000  0.000  0.000  0.000  0.000  0.072
   13  0.000  0.001  0.000  0.001  0.000  0.000  0.000  0.000  0.000  0.000  0.000  0.000  0.000  0.000  0.000  0.000  0.003
   14  0.000  0.000  0.000  0.001  0.000  0.000  0.000  0.000  0.000  0.000  0.000  0.000  0.000  0.000  0.000  0.000  0.002
   15  0.000  0.001  0.000  0.000  0.000  0.000  0.000  0.000  0.000  0.000  0.000  0.000  0.000  0.000  0.000  0.000  0.002
   16  0.000  0.008  0.000  0.059  0.000  0.000  0.000  0.000  0.000  0.000  0.000  0.000  0.000  0.000  0.000  0.000  0.067
   17  0.000  0.000  0.000  0.001  0.000  0.000  0.000  0.000  0.000  0.000  0.000  0.000  0.000  0.000  0.000  0.000  0.002
   18  0.000  0.000  0.004  0.000  0.000  0.000  0.000  0.000  0.000  0.000  0.000  0.000  0.000  0.000  0.000  0.000  0.005
   19  0.000  0.009  0.005  0.059  0.000  0.000  0.000  0.000  0.000  0.000  0.000  0.000  0.000  0.000  0.000  0.000  0.072
   20  0.000  0.008  0.005  0.063  0.000  0.000  0.000  0.000  0.000  0.000  0.000  0.000  0.000  0.000  0.000  0.000  0.076
tot    0.005  0.040  0.017  0.261  0.181  0.006  0.069  0.008  0.022  0.000  0.000  0.000  0.000  0.001  0.000  0.002  0.613
```

The filled states of r²SCAN, per eV and atom, summed from VASP's projections with a Gaussian of standard deviation 0.15 eV, and the two spectra in barns per eV and atom, are below. Rows with next to no filled states are left out.

| Binding energy (eV) | V s | V p | V d | Sr s | Sr p | Sr d | Po s | Po p | Po d | At 1.5 keV | At 6 keV |
| --- | --- | --- | --- | --- | --- | --- | --- | --- | --- | --- | --- |
| -0.4 | 0.000 | 0.000 | 0.001 | 0.000 | 0.000 | 0.000 | 0.000 | 0.001 | 0.000 | 9.99 | 0.58 |
| -0.2 | 0.000 | 0.001 | 0.018 | 0.000 | 0.000 | 0.000 | 0.000 | 0.011 | 0.000 | 39.2 | 2.3 |
| 0.0 | 0.001 | 0.003 | 0.091 | 0.000 | 0.000 | 0.002 | 0.001 | 0.059 | 0.001 | 103 | 6.09 |
| 0.2 | 0.001 | 0.007 | 0.187 | 0.000 | 0.001 | 0.005 | 0.003 | 0.141 | 0.002 | 196 | 11.9 |
| 0.4 | 0.002 | 0.009 | 0.238 | 0.001 | 0.003 | 0.010 | 0.004 | 0.230 | 0.004 | 303 | 18.6 |
| 0.6 | 0.003 | 0.010 | 0.274 | 0.001 | 0.005 | 0.018 | 0.006 | 0.321 | 0.005 | 406 | 25.2 |
| 0.8 | 0.003 | 0.011 | 0.309 | 0.001 | 0.007 | 0.024 | 0.007 | 0.397 | 0.006 | 485 | 30.3 |
| 1.0 | 0.003 | 0.012 | 0.295 | 0.001 | 0.009 | 0.028 | 0.006 | 0.433 | 0.006 | 518 | 32.6 |
| 1.2 | 0.003 | 0.014 | 0.264 | 0.002 | 0.008 | 0.023 | 0.005 | 0.404 | 0.006 | 504 | 31.7 |
| 1.4 | 0.004 | 0.016 | 0.247 | 0.003 | 0.006 | 0.013 | 0.005 | 0.351 | 0.007 | 466 | 29.4 |
| 1.6 | 0.004 | 0.016 | 0.209 | 0.004 | 0.005 | 0.008 | 0.006 | 0.327 | 0.006 | 433 | 27.5 |
| 1.8 | 0.005 | 0.016 | 0.168 | 0.006 | 0.005 | 0.008 | 0.008 | 0.325 | 0.005 | 404 | 26 |
| 2.0 | 0.005 | 0.014 | 0.135 | 0.006 | 0.005 | 0.007 | 0.007 | 0.293 | 0.005 | 368 | 23.9 |
| 2.2 | 0.004 | 0.013 | 0.102 | 0.005 | 0.003 | 0.005 | 0.005 | 0.246 | 0.004 | 330 | 21.6 |
| 2.4 | 0.004 | 0.015 | 0.091 | 0.004 | 0.002 | 0.004 | 0.005 | 0.246 | 0.003 | 304 | 20 |
| 2.6 | 0.004 | 0.016 | 0.088 | 0.003 | 0.002 | 0.003 | 0.005 | 0.238 | 0.003 | 285 | 18.8 |
| 2.8 | 0.004 | 0.016 | 0.078 | 0.002 | 0.001 | 0.002 | 0.005 | 0.209 | 0.003 | 266 | 17.6 |
| 3.0 | 0.005 | 0.017 | 0.077 | 0.001 | 0.001 | 0.001 | 0.006 | 0.209 | 0.002 | 247 | 16.3 |
| 3.2 | 0.005 | 0.016 | 0.068 | 0.001 | 0.001 | 0.001 | 0.005 | 0.186 | 0.002 | 218 | 14.4 |
| 3.4 | 0.005 | 0.012 | 0.051 | 0.001 | 0.001 | 0.001 | 0.004 | 0.141 | 0.002 | 179 | 11.8 |
| 3.6 | 0.005 | 0.008 | 0.034 | 0.001 | 0.000 | 0.000 | 0.004 | 0.098 | 0.001 | 151 | 10 |
| 3.8 | 0.009 | 0.011 | 0.024 | 0.000 | 0.000 | 0.000 | 0.006 | 0.108 | 0.002 | 157 | 10.4 |
| 4.0 | 0.016 | 0.016 | 0.026 | 0.000 | 0.000 | 0.000 | 0.009 | 0.152 | 0.002 | 186 | 12.4 |
| 4.2 | 0.022 | 0.017 | 0.024 | 0.000 | 0.000 | 0.000 | 0.010 | 0.171 | 0.002 | 211 | 14.1 |
| 4.4 | 0.028 | 0.017 | 0.021 | 0.000 | 0.000 | 0.000 | 0.009 | 0.180 | 0.002 | 214 | 14.3 |
| 4.6 | 0.031 | 0.012 | 0.018 | 0.000 | 0.000 | 0.000 | 0.008 | 0.152 | 0.002 | 192 | 12.8 |
| 4.8 | 0.030 | 0.005 | 0.015 | 0.000 | 0.000 | 0.000 | 0.006 | 0.110 | 0.001 | 155 | 10.3 |
| 5.0 | 0.025 | 0.002 | 0.014 | 0.000 | 0.000 | 0.000 | 0.004 | 0.087 | 0.001 | 116 | 7.69 |
| 5.2 | 0.017 | 0.001 | 0.010 | 0.000 | 0.000 | 0.000 | 0.002 | 0.058 | 0.001 | 76.8 | 5.1 |
| 5.4 | 0.007 | 0.000 | 0.005 | 0.000 | 0.000 | 0.000 | 0.001 | 0.025 | 0.000 | 40.8 | 2.7 |
| 5.6 | 0.001 | 0.000 | 0.001 | 0.000 | 0.000 | 0.000 | 0.000 | 0.004 | 0.000 | 15.6 | 1.03 |
| 11.2 | 0.000 | 0.000 | 0.000 | 0.000 | 0.000 | 0.000 | 0.001 | 0.000 | 0.000 | 31.9 | 2.44 |
| 11.4 | 0.000 | 0.000 | 0.000 | 0.000 | 0.000 | 0.000 | 0.031 | 0.000 | 0.000 | 138 | 10.6 |
| 11.6 | 0.000 | 0.000 | 0.000 | 0.000 | 0.005 | 0.001 | 0.322 | 0.000 | 0.000 | 333 | 25.5 |
| 11.8 | 0.000 | 0.000 | 0.000 | 0.001 | 0.010 | 0.002 | 0.687 | 0.000 | 0.000 | 452 | 34.6 |
| 12.0 | 0.000 | 0.000 | 0.000 | 0.001 | 0.004 | 0.001 | 0.336 | 0.000 | 0.000 | 359 | 27.5 |
| 12.2 | 0.000 | 0.000 | 0.001 | 0.000 | 0.001 | 0.000 | 0.074 | 0.000 | 0.000 | 215 | 16.5 |
| 12.4 | 0.000 | 0.002 | 0.003 | 0.000 | 0.000 | 0.000 | 0.144 | 0.000 | 0.000 | 201 | 15.5 |
| 12.6 | 0.001 | 0.004 | 0.006 | 0.000 | 0.000 | 0.000 | 0.297 | 0.001 | 0.000 | 290 | 22.4 |
| 12.8 | 0.002 | 0.005 | 0.008 | 0.000 | 0.000 | 0.000 | 0.406 | 0.001 | 0.000 | 378 | 29.2 |
| 13.0 | 0.002 | 0.006 | 0.007 | 0.000 | 0.000 | 0.000 | 0.429 | 0.002 | 0.000 | 409 | 31.6 |
| 13.2 | 0.003 | 0.006 | 0.005 | 0.000 | 0.000 | 0.000 | 0.385 | 0.002 | 0.000 | 384 | 29.6 |
| 13.4 | 0.003 | 0.006 | 0.003 | 0.000 | 0.000 | 0.000 | 0.312 | 0.002 | 0.000 | 330 | 25.4 |
| 13.6 | 0.004 | 0.005 | 0.002 | 0.000 | 0.000 | 0.000 | 0.257 | 0.001 | 0.000 | 271 | 20.9 |
| 13.8 | 0.004 | 0.004 | 0.001 | 0.000 | 0.000 | 0.000 | 0.207 | 0.001 | 0.000 | 217 | 16.6 |
| 14.0 | 0.005 | 0.002 | 0.001 | 0.000 | 0.000 | 0.000 | 0.154 | 0.001 | 0.000 | 164 | 12.6 |
| 14.2 | 0.005 | 0.001 | 0.000 | 0.000 | 0.000 | 0.000 | 0.103 | 0.001 | 0.000 | 115 | 8.78 |
| 14.4 | 0.004 | 0.000 | 0.000 | 0.000 | 0.000 | 0.000 | 0.065 | 0.000 | 0.000 | 71.6 | 5.48 |
| 14.6 | 0.002 | 0.000 | 0.000 | 0.000 | 0.000 | 0.000 | 0.028 | 0.000 | 0.000 | 36.8 | 2.82 |
| 14.8 | 0.000 | 0.000 | 0.000 | 0.000 | 0.000 | 0.000 | 0.005 | 0.000 | 0.000 | 14 | 1.07 |
| 17.4 | 0.000 | 0.000 | 0.000 | 0.000 | 0.001 | 0.000 | 0.000 | 0.000 | 0.000 | 157 | 4.8 |
| 17.6 | 0.000 | 0.000 | 0.000 | 0.000 | 0.071 | 0.000 | 0.000 | 0.000 | 0.000 | 747 | 22.9 |
| 17.8 | 0.000 | 0.000 | 0.000 | 0.000 | 0.958 | 0.000 | 0.001 | 0.000 | 0.000 | 1980 | 60.7 |
| 18.0 | 0.000 | 0.000 | 0.000 | 0.000 | 2.642 | 0.000 | 0.003 | 0.001 | 0.001 | 2910 | 89.5 |
| 18.2 | 0.000 | 0.000 | 0.000 | 0.000 | 1.582 | 0.000 | 0.002 | 0.000 | 0.000 | 2400 | 73.6 |
| 18.4 | 0.000 | 0.000 | 0.000 | 0.000 | 0.211 | 0.000 | 0.000 | 0.000 | 0.000 | 1100 | 33.9 |
| 18.6 | 0.000 | 0.000 | 0.000 | 0.000 | 0.006 | 0.000 | 0.000 | 0.000 | 0.000 | 284 | 8.73 |
| 27.2 | 0.000 | 0.000 | 0.000 | 0.000 | 0.000 | 0.000 | 0.000 | 0.000 | 0.002 | 831 | 34.6 |
| 27.4 | 0.000 | 0.000 | 0.000 | 0.000 | 0.000 | 0.000 | 0.000 | 0.000 | 0.135 | 3950 | 164 |
| 27.6 | 0.000 | 0.000 | 0.000 | 0.000 | 0.000 | 0.000 | 0.000 | 0.000 | 1.928 | 10200 | 426 |
| 27.8 | 0.000 | 0.000 | 0.000 | 0.000 | 0.000 | 0.000 | 0.000 | 0.000 | 5.080 | 14500 | 602 |
| 28.0 | 0.000 | 0.000 | 0.000 | 0.000 | 0.000 | 0.000 | 0.000 | 0.000 | 2.454 | 11100 | 464 |
| 28.2 | 0.000 | 0.000 | 0.000 | 0.000 | 0.000 | 0.000 | 0.000 | 0.000 | 0.215 | 4720 | 197 |
| 28.4 | 0.000 | 0.000 | 0.000 | 0.000 | 0.000 | 0.000 | 0.000 | 0.000 | 0.004 | 1520 | 63.1 |
| 28.6 | 0.000 | 0.000 | 0.000 | 0.000 | 0.000 | 0.000 | 0.000 | 0.000 | 0.037 | 2940 | 122 |
| 28.8 | 0.000 | 0.000 | 0.000 | 0.000 | 0.000 | 0.000 | 0.000 | 0.000 | 0.916 | 10200 | 425 |
| 29.0 | 0.000 | 0.001 | 0.000 | 0.000 | 0.000 | 0.000 | 0.000 | 0.000 | 5.205 | 21600 | 901 |
| 29.2 | 0.000 | 0.002 | 0.001 | 0.000 | 0.000 | 0.000 | 0.000 | 0.000 | 8.509 | 27000 | 1130 |
| 29.4 | 0.000 | 0.001 | 0.000 | 0.000 | 0.000 | 0.000 | 0.000 | 0.000 | 4.359 | 19900 | 830 |
| 29.6 | 0.000 | 0.000 | 0.000 | 0.000 | 0.000 | 0.000 | 0.000 | 0.000 | 0.586 | 8610 | 359 |
| 29.8 | 0.000 | 0.000 | 0.000 | 0.000 | 0.000 | 0.000 | 0.000 | 0.000 | 0.017 | 2150 | 89.6 |

The peaks at 1.5 keV are below. A peak's place in LAK is the energy that has the same share of the electrons above it.

| Phase | Binding energy (eV) | In LAK (eV) | Height (b/eV per atom) | Made of |
| --- | --- | --- | --- | --- |
| S3 | 1.0 ± 0.1 | 1.1 | 518 | Po p 78% |
| S3 | 4.3 ± 0.1 | 4.4 | 216 | Po p 77% |
| S3 | 11.8 ± 0.2 | 12.0 | 452 | Po s 97% |
| S3 | 13.0 ± 0.2 | 13.2 | 409 | Po s 98% |
| S3 | 18.0 ± 0.3 | 18.3 | 2910 | Sr p 100% |
| S3 | 27.8 ± 0.5 | 28.3 | 14500 | Po d 100% |
| S3 | 29.2 ± 0.5 | 29.7 | 27000 | Po d 100% |

### SrPo, a competing phase

In r²SCAN, on a 7×7×7 mesh, the highest filled level is at 1.9664 eV. The settings and the last cycles are below, and then, as a sample of VASP's projections, those of the highest filled band at the first k-point. The atoms are 1 Sr, 1 Po, in that order.

```
ENCUT = 500
ISMEAR = 0
SIGMA = 0.03
METAGGA = R2SCAN
LORBIT = 1
RWIGS = 1.45 1.4

       N       E                     dE             d eps       ncg     rms          rms(c)
DAV:   6    -0.827159177248E+02   -0.47438E-05   -0.36991E-05  1856   0.658E-02    0.304E-02
DAV:   7    -0.827159175038E+02    0.22105E-06   -0.14036E-06  1760   0.119E-02
   1 F= -.82715918E+02 E0= -.82715918E+02  d E =-.448679-174

band    14 # energy    1.96644518 # occ.  2.00000000
ion      s     py     pz     px    dxy    dyz    dz2    dxz  x2-y2  fy3x2   fxyz   fyz2    fz3   fxz2   fzx2    fx3    tot
    1  0.000  0.002  0.005  0.004  0.000  0.000  0.000  0.000  0.000  0.001  0.000  0.000  0.003  0.001  0.000  0.001  0.018
    2  0.000  0.091  0.223  0.167  0.000  0.000  0.000  0.000  0.000  0.000  0.000  0.000  0.000  0.000  0.000  0.000  0.482
tot    0.000  0.093  0.229  0.171  0.000  0.000  0.000  0.000  0.000  0.001  0.000  0.000  0.003  0.001  0.000  0.001  0.500
```

In LAK, on a 7×7×7 mesh, the highest filled level is at 2.2958 eV. The settings and the last cycles are below, and then, as a sample of VASP's projections, those of the highest filled band at the first k-point. The atoms are 1 Sr, 1 Po, in that order.

```
ENCUT = 500
ISMEAR = 0
SIGMA = 0.03
METAGGA = LAK
LORBIT = 1
RWIGS = 1.45 1.4

       N       E                     dE             d eps       ncg     rms          rms(c)
DAV:  10     0.663886166386E+02    0.56544E-05   -0.41122E-06  1600   0.125E-02    0.446E-02
DAV:  11     0.663886170782E+02    0.43958E-06   -0.75603E-06  1616   0.210E-02
   1 F= 0.66388617E+02 E0= 0.66388617E+02  d E =-.207312E-73

band    14 # energy    2.29577234 # occ.  2.00000000
ion      s     py     pz     px    dxy    dyz    dz2    dxz  x2-y2  fy3x2   fxyz   fyz2    fz3   fxz2   fzx2    fx3    tot
    1  0.000  0.004  0.004  0.004  0.000  0.000  0.000  0.000  0.000  0.001  0.000  0.001  0.002  0.001  0.000  0.001  0.018
    2  0.000  0.155  0.160  0.160  0.000  0.000  0.000  0.000  0.000  0.000  0.000  0.000  0.000  0.000  0.000  0.000  0.476
tot    0.000  0.159  0.164  0.164  0.000  0.000  0.000  0.000  0.000  0.001  0.000  0.001  0.002  0.001  0.000  0.001  0.494
```

The filled states of r²SCAN, per eV and atom, summed from VASP's projections with a Gaussian of standard deviation 0.15 eV, and the two spectra in barns per eV and atom, are below. Rows with next to no filled states are left out.

| Binding energy (eV) | Sr s | Sr p | Sr d | Po s | Po p | Po d | At 1.5 keV | At 6 keV |
| --- | --- | --- | --- | --- | --- | --- | --- | --- |
| -0.2 | 0.000 | 0.000 | 0.000 | 0.000 | 0.005 | 0.000 | 17.6 | 1.25 |
| 0.0 | 0.000 | 0.001 | 0.001 | 0.000 | 0.031 | 0.000 | 52.5 | 3.69 |
| 0.2 | 0.000 | 0.002 | 0.004 | 0.000 | 0.098 | 0.000 | 119 | 8.28 |
| 0.4 | 0.000 | 0.005 | 0.010 | 0.000 | 0.161 | 0.000 | 235 | 16.2 |
| 0.6 | 0.000 | 0.011 | 0.027 | 0.000 | 0.345 | 0.001 | 430 | 29.6 |
| 0.8 | 0.001 | 0.019 | 0.057 | 0.001 | 0.601 | 0.001 | 690 | 47.2 |
| 1.0 | 0.004 | 0.028 | 0.109 | 0.002 | 0.961 | 0.002 | 885 | 60.3 |
| 1.2 | 0.005 | 0.030 | 0.099 | 0.001 | 0.888 | 0.002 | 845 | 57.4 |
| 1.4 | 0.003 | 0.023 | 0.042 | 0.001 | 0.455 | 0.001 | 610 | 41.2 |
| 1.6 | 0.004 | 0.016 | 0.016 | 0.002 | 0.246 | 0.001 | 402 | 27 |
| 1.8 | 0.009 | 0.014 | 0.012 | 0.004 | 0.233 | 0.001 | 334 | 22.5 |
| 2.0 | 0.014 | 0.017 | 0.013 | 0.004 | 0.286 | 0.000 | 363 | 24.6 |
| 2.2 | 0.024 | 0.020 | 0.018 | 0.005 | 0.379 | 0.001 | 393 | 26.8 |
| 2.4 | 0.027 | 0.011 | 0.018 | 0.004 | 0.332 | 0.001 | 343 | 23.6 |
| 2.6 | 0.016 | 0.003 | 0.009 | 0.002 | 0.162 | 0.000 | 225 | 15.6 |
| 2.8 | 0.009 | 0.001 | 0.004 | 0.000 | 0.076 | 0.000 | 114 | 7.95 |
| 3.0 | 0.002 | 0.000 | 0.001 | 0.000 | 0.018 | 0.000 | 44.5 | 3.12 |
| 3.2 | 0.000 | 0.000 | 0.000 | 0.000 | 0.001 | 0.000 | 12.2 | 0.86 |
| 11.2 | 0.000 | 0.000 | 0.000 | 0.002 | 0.000 | 0.000 | 85 | 6.44 |
| 11.4 | 0.000 | 0.002 | 0.000 | 0.085 | 0.000 | 0.000 | 360 | 27.3 |
| 11.6 | 0.001 | 0.020 | 0.003 | 0.842 | 0.000 | 0.000 | 845 | 64.3 |
| 11.8 | 0.002 | 0.036 | 0.005 | 1.674 | 0.000 | 0.000 | 1110 | 84.8 |
| 12.0 | 0.002 | 0.015 | 0.002 | 0.790 | 0.000 | 0.000 | 835 | 63.7 |
| 12.2 | 0.001 | 0.002 | 0.000 | 0.131 | 0.000 | 0.000 | 365 | 27.9 |
| 12.4 | 0.000 | 0.000 | 0.000 | 0.009 | 0.000 | 0.000 | 95.6 | 7.31 |
| 17.0 | 0.000 | 0.002 | 0.000 | 0.000 | 0.000 | 0.000 | 424 | 13 |
| 17.2 | 0.000 | 0.179 | 0.000 | 0.000 | 0.000 | 0.000 | 2030 | 62.3 |
| 17.4 | 0.000 | 2.663 | 0.000 | 0.003 | 0.001 | 0.001 | 5270 | 162 |
| 17.6 | 0.000 | 7.078 | 0.000 | 0.013 | 0.004 | 0.002 | 7470 | 229 |
| 17.8 | 0.000 | 3.416 | 0.000 | 0.009 | 0.002 | 0.001 | 5770 | 177 |
| 18.0 | 0.000 | 0.303 | 0.000 | 0.001 | 0.000 | 0.000 | 2430 | 74.6 |
| 18.2 | 0.000 | 0.005 | 0.000 | 0.000 | 0.000 | 0.000 | 557 | 17.1 |
| 27.2 | 0.000 | 0.000 | 0.000 | 0.000 | 0.000 | 0.020 | 3830 | 159 |
| 27.4 | 0.000 | 0.000 | 0.000 | 0.000 | 0.000 | 0.991 | 14900 | 619 |
| 27.6 | 0.000 | 0.000 | 0.000 | 0.000 | 0.000 | 8.361 | 31200 | 1300 |
| 27.8 | 0.000 | 0.000 | 0.000 | 0.000 | 0.000 | 12.063 | 35500 | 1480 |
| 28.0 | 0.000 | 0.000 | 0.000 | 0.000 | 0.000 | 2.978 | 21800 | 908 |
| 28.2 | 0.000 | 0.000 | 0.000 | 0.000 | 0.000 | 0.126 | 7250 | 302 |
| 28.4 | 0.000 | 0.000 | 0.000 | 0.000 | 0.000 | 0.001 | 1300 | 54.2 |

The peaks at 1.5 keV are below. A peak's place in LAK is the energy that has the same share of the electrons above it.

| Phase | Binding energy (eV) | In LAK (eV) | Height (b/eV per atom) | Made of |
| --- | --- | --- | --- | --- |
| SrPo | 1.1 ± <0.1 | 1.1 | 899 | Po p 88% |
| SrPo | 2.2 ± <0.1 | 2.2 | 393 | Po p 82% |
| SrPo | 11.8 ± 0.2 | 12.0 | 1110 | Po s 96% |
| SrPo | 17.6 ± 0.3 | 17.9 | 7470 | Sr p 100% |
| SrPo | 27.7 ± 0.5 | 28.2 | 36000 | Po d 100% |

### Po, a competing phase

In r²SCAN, on a 10×10×6 mesh, the Fermi level is at 2.6878 eV. The settings and the last cycles are below, and then, as a sample of VASP's projections, those of the highest filled band at the first k-point. The atoms are 3 Po, in that order.

```
ENCUT = 500
ISMEAR = 0
SIGMA = 0.1
METAGGA = R2SCAN
LORBIT = 1
RWIGS = 1.4

       N       E                     dE             d eps       ncg     rms          rms(c)
DAV:   5    -0.178107336335E+03   -0.24977E-05   -0.31052E-05 15840   0.113E-01    0.443E-03
DAV:   6    -0.178107338189E+03   -0.18533E-05   -0.10642E-06  7376   0.269E-02
   1 F= -.17810734E+03 E0= -.17810732E+03  d E =-.378504E-04

band    27 # energy    1.60377425 # occ.  2.00000000
ion      s     py     pz     px    dxy    dyz    dz2    dxz  x2-y2  fy3x2   fxyz   fyz2    fz3   fxz2   fzx2    fx3    tot
    1  0.000  0.122  0.004  0.040  0.001  0.000  0.000  0.001  0.002  0.000  0.001  0.000  0.000  0.000  0.000  0.000  0.171
    2  0.000  0.122  0.004  0.040  0.001  0.000  0.000  0.001  0.002  0.000  0.001  0.000  0.000  0.000  0.000  0.000  0.171
    3  0.000  0.000  0.004  0.156  0.002  0.001  0.000  0.000  0.000  0.000  0.000  0.000  0.000  0.000  0.001  0.000  0.164
tot    0.000  0.245  0.013  0.236  0.003  0.002  0.000  0.002  0.003  0.000  0.001  0.000  0.000  0.000  0.001  0.000  0.506
```

In LAK, on a 10×10×6 mesh, the Fermi level is at 3.1421 eV. The settings and the last cycles are below, and then, as a sample of VASP's projections, those of the highest filled band at the first k-point. The atoms are 3 Po, in that order.

```
ENCUT = 500
ISMEAR = 0
SIGMA = 0.1
METAGGA = LAK
LORBIT = 1
RWIGS = 1.4

       N       E                     dE             d eps       ncg     rms          rms(c)
DAV:   7     0.163352479092E+03   -0.16541E-04   -0.43371E-05 10344   0.468E-02    0.240E-03
DAV:   8     0.163352478243E+03   -0.84906E-06   -0.26869E-06  7128   0.373E-02
   1 F= 0.16335248E+03 E0= 0.16335257E+03  d E =-.188339E-03

band    27 # energy    2.09602495 # occ.  2.00000000
ion      s     py     pz     px    dxy    dyz    dz2    dxz  x2-y2  fy3x2   fxyz   fyz2    fz3   fxz2   fzx2    fx3    tot
    1  0.000  0.122  0.003  0.039  0.001  0.000  0.000  0.001  0.002  0.000  0.001  0.000  0.000  0.000  0.000  0.000  0.168
    2  0.000  0.122  0.003  0.039  0.001  0.000  0.000  0.001  0.002  0.000  0.001  0.000  0.000  0.000  0.000  0.000  0.168
    3  0.000  0.000  0.003  0.155  0.002  0.001  0.000  0.000  0.000  0.000  0.000  0.000  0.000  0.000  0.001  0.000  0.162
tot    0.000  0.243  0.009  0.234  0.003  0.002  0.000  0.002  0.003  0.000  0.001  0.000  0.000  0.000  0.001  0.000  0.499
```

The filled states of r²SCAN, per eV and atom, summed from VASP's projections with a Gaussian of standard deviation 0.15 eV, and the two spectra in barns per eV and atom, are below. Rows with next to no filled states are left out.

| Binding energy (eV) | Po s | Po p | Po d | At 1.5 keV | At 6 keV |
| --- | --- | --- | --- | --- | --- |
| -0.2 | 0.000 | 0.001 | 0.000 | 10.7 | 0.75 |
| 0.0 | 0.001 | 0.012 | 0.000 | 45.2 | 3.18 |
| 0.2 | 0.005 | 0.077 | 0.002 | 127 | 8.88 |
| 0.4 | 0.011 | 0.205 | 0.006 | 250 | 17.5 |
| 0.6 | 0.017 | 0.347 | 0.010 | 370 | 25.9 |
| 0.8 | 0.019 | 0.394 | 0.012 | 439 | 30.8 |
| 1.0 | 0.020 | 0.376 | 0.011 | 463 | 32.5 |
| 1.2 | 0.024 | 0.412 | 0.012 | 466 | 32.7 |
| 1.4 | 0.022 | 0.377 | 0.011 | 446 | 31.3 |
| 1.6 | 0.020 | 0.330 | 0.009 | 415 | 29.2 |
| 1.8 | 0.020 | 0.335 | 0.009 | 396 | 27.9 |
| 2.0 | 0.019 | 0.316 | 0.009 | 384 | 27.1 |
| 2.2 | 0.019 | 0.320 | 0.009 | 372 | 26.2 |
| 2.4 | 0.018 | 0.296 | 0.008 | 355 | 25.1 |
| 2.6 | 0.016 | 0.279 | 0.006 | 345 | 24.5 |
| 2.8 | 0.015 | 0.306 | 0.006 | 349 | 24.9 |
| 3.0 | 0.017 | 0.311 | 0.006 | 363 | 26 |
| 3.2 | 0.017 | 0.325 | 0.006 | 390 | 27.9 |
| 3.4 | 0.018 | 0.384 | 0.006 | 431 | 30.9 |
| 3.6 | 0.019 | 0.452 | 0.007 | 453 | 32.6 |
| 3.8 | 0.014 | 0.382 | 0.005 | 437 | 31.4 |
| 4.0 | 0.012 | 0.353 | 0.005 | 422 | 30.3 |
| 4.2 | 0.011 | 0.395 | 0.006 | 431 | 31 |
| 4.4 | 0.010 | 0.428 | 0.006 | 432 | 31.1 |
| 4.6 | 0.007 | 0.382 | 0.005 | 393 | 28.3 |
| 4.8 | 0.005 | 0.300 | 0.003 | 322 | 23.2 |
| 5.0 | 0.003 | 0.217 | 0.002 | 246 | 17.8 |
| 5.2 | 0.003 | 0.174 | 0.001 | 181 | 13.1 |
| 5.4 | 0.001 | 0.115 | 0.001 | 122 | 8.9 |
| 5.6 | 0.001 | 0.060 | 0.000 | 68.8 | 5.03 |
| 5.8 | 0.000 | 0.015 | 0.000 | 29.2 | 2.14 |
| 6.0 | 0.000 | 0.001 | 0.000 | 8.45 | 0.619 |
| 11.0 | 0.001 | 0.000 | 0.000 | 7.57 | 0.591 |
| 11.2 | 0.013 | 0.000 | 0.000 | 25.6 | 1.99 |
| 11.4 | 0.052 | 0.000 | 0.000 | 59 | 4.59 |
| 11.6 | 0.103 | 0.001 | 0.000 | 102 | 7.98 |
| 11.8 | 0.136 | 0.001 | 0.000 | 154 | 12 |
| 12.0 | 0.207 | 0.003 | 0.000 | 224 | 17.4 |
| 12.2 | 0.294 | 0.004 | 0.000 | 321 | 24.9 |
| 12.4 | 0.400 | 0.005 | 0.001 | 447 | 34.7 |
| 12.6 | 0.638 | 0.008 | 0.002 | 549 | 42.6 |
| 12.8 | 0.610 | 0.008 | 0.002 | 528 | 40.9 |
| 13.0 | 0.288 | 0.004 | 0.001 | 429 | 33.3 |
| 13.2 | 0.330 | 0.005 | 0.001 | 411 | 31.8 |
| 13.4 | 0.524 | 0.008 | 0.002 | 461 | 35.7 |
| 13.6 | 0.463 | 0.007 | 0.002 | 474 | 36.6 |
| 13.8 | 0.407 | 0.006 | 0.002 | 457 | 35.4 |
| 14.0 | 0.417 | 0.006 | 0.001 | 475 | 36.8 |
| 14.2 | 0.533 | 0.007 | 0.002 | 521 | 40.3 |
| 14.4 | 0.572 | 0.007 | 0.002 | 524 | 40.6 |
| 14.6 | 0.442 | 0.005 | 0.001 | 448 | 34.7 |
| 14.8 | 0.306 | 0.003 | 0.001 | 338 | 26.2 |
| 15.0 | 0.227 | 0.002 | 0.000 | 241 | 18.7 |
| 15.2 | 0.156 | 0.001 | 0.000 | 160 | 12.5 |
| 15.4 | 0.078 | 0.000 | 0.000 | 90 | 7 |
| 15.6 | 0.018 | 0.000 | 0.000 | 37.6 | 2.93 |
| 15.8 | 0.001 | 0.000 | 0.000 | 10.6 | 0.824 |
| 29.2 | 0.000 | 0.000 | 0.011 | 3630 | 151 |
| 29.4 | 0.000 | 0.000 | 0.683 | 16800 | 700 |
| 29.6 | 0.000 | 0.000 | 8.086 | 44100 | 1840 |
| 29.8 | 0.000 | 0.000 | 20.982 | 66600 | 2770 |
| 30.0 | 0.001 | 0.000 | 15.273 | 58900 | 2450 |
| 30.2 | 0.000 | 0.000 | 3.799 | 30900 | 1290 |
| 30.4 | 0.000 | 0.000 | 0.271 | 9680 | 403 |
| 30.6 | 0.000 | 0.000 | 0.004 | 1800 | 75 |

The peaks at 1.5 keV are below. A peak's place in LAK is the energy that has the same share of the electrons above it.

| Phase | Binding energy (eV) | In LAK (eV) | Height (b/eV per atom) | Made of |
| --- | --- | --- | --- | --- |
| Po | 1.1 ± <0.1 | 1.1 | 467 | Po p 84%, Po d 12% |
| Po | 3.6 ± 0.1 | 3.7 | 453 | Po p 90% |
| Po | 12.7 ± 0.2 | 12.9 | 557 | Po s 97% |
| Po | 14.3 ± 0.3 | 14.6 | 532 | Po s 97% |
| Po | 29.9 ± 0.5 | 30.4 | 66900 | Po d 100% |

### V, a competing phase

In r²SCAN, on a 18×18×18 mesh, the Fermi level is at 9.9236 eV. The settings and the last cycles are below, and then, as a sample of VASP's projections, those of the highest filled band at the first k-point. The atoms are 1 V, in that order.

```
ENCUT = 500
ISMEAR = 0
SIGMA = 0.1
METAGGA = R2SCAN
LORBIT = 1
RWIGS = 1.45

       N       E                     dE             d eps       ncg     rms          rms(c)
DAV:   4    -0.160819442705E+02   -0.23173E-03   -0.22237E-04  7316   0.143E-01    0.102E-02
DAV:   5    -0.160819435541E+02    0.71639E-06   -0.44643E-06  7422   0.402E-02
   1 F= -.16081944E+02 E0= -.16077858E+02  d E =-.817209E-02

band     5 # energy    2.81320494 # occ.  2.00000000
ion      s     py     pz     px    dxy    dyz    dz2    dxz  x2-y2  fy3x2   fxyz   fyz2    fz3   fxz2   fzx2    fx3    tot
    1  0.746  0.000  0.000  0.000  0.000  0.000  0.000  0.000  0.000  0.000  0.000  0.000  0.000  0.000  0.000  0.000  0.746
```

In LAK, on a 18×18×18 mesh, the Fermi level is at 10.2113 eV. The settings and the last cycles are below, and then, as a sample of VASP's projections, those of the highest filled band at the first k-point. The atoms are 1 V, in that order.

```
ENCUT = 500
ISMEAR = 0
SIGMA = 0.1
METAGGA = LAK
LORBIT = 1
RWIGS = 1.45

       N       E                     dE             d eps       ncg     rms          rms(c)
DAV:   8    -0.288770213526E+01   -0.13348E-05   -0.17214E-07  3090   0.980E-03    0.506E-04
DAV:   9    -0.288770177193E+01    0.36333E-06   -0.10303E-07  2964   0.854E-03
   1 F= -.28877018E+01 E0= -.28834441E+01  d E =-.851532E-02

band     5 # energy    2.90668499 # occ.  2.00000000
ion      s     py     pz     px    dxy    dyz    dz2    dxz  x2-y2  fy3x2   fxyz   fyz2    fz3   fxz2   fzx2    fx3    tot
    1  0.741  0.000  0.000  0.000  0.000  0.000  0.000  0.000  0.000  0.000  0.000  0.000  0.000  0.000  0.000  0.000  0.741
```

The filled states of r²SCAN, per eV and atom, summed from VASP's projections with a Gaussian of standard deviation 0.15 eV, and the two spectra in barns per eV and atom, are below. Rows with next to no filled states are left out.

| Binding energy (eV) | V s | V p | V d | V f | At 1.5 keV | At 6 keV |
| --- | --- | --- | --- | --- | --- | --- |
| -0.4 | 0.000 | 0.002 | 0.010 | 0.000 | 21.3 | 0.201 |
| -0.2 | 0.002 | 0.023 | 0.149 | 0.004 | 76.3 | 0.72 |
| 0.0 | 0.011 | 0.108 | 0.717 | 0.017 | 174 | 1.65 |
| 0.2 | 0.021 | 0.211 | 1.337 | 0.031 | 271 | 2.57 |
| 0.4 | 0.020 | 0.235 | 1.389 | 0.029 | 319 | 2.97 |
| 0.6 | 0.016 | 0.212 | 1.380 | 0.025 | 324 | 2.88 |
| 0.8 | 0.013 | 0.179 | 1.415 | 0.022 | 319 | 2.65 |
| 1.0 | 0.011 | 0.165 | 1.595 | 0.021 | 314 | 2.44 |
| 1.2 | 0.007 | 0.172 | 1.583 | 0.018 | 284 | 2.17 |
| 1.4 | 0.005 | 0.125 | 0.993 | 0.012 | 219 | 1.78 |
| 1.6 | 0.012 | 0.069 | 0.499 | 0.008 | 160 | 1.6 |
| 1.8 | 0.028 | 0.066 | 0.487 | 0.007 | 146 | 1.94 |
| 2.0 | 0.049 | 0.079 | 0.586 | 0.008 | 174 | 2.79 |
| 2.2 | 0.082 | 0.111 | 0.722 | 0.009 | 220 | 3.95 |
| 2.4 | 0.119 | 0.138 | 0.868 | 0.010 | 257 | 5.04 |
| 2.6 | 0.133 | 0.122 | 0.761 | 0.007 | 267 | 5.75 |
| 2.8 | 0.156 | 0.104 | 0.617 | 0.005 | 257 | 6.17 |
| 3.0 | 0.170 | 0.091 | 0.508 | 0.003 | 238 | 6.31 |
| 3.2 | 0.160 | 0.069 | 0.384 | 0.002 | 215 | 6.19 |
| 3.4 | 0.170 | 0.070 | 0.255 | 0.001 | 188 | 5.85 |
| 3.6 | 0.146 | 0.066 | 0.127 | 0.001 | 153 | 5.08 |
| 3.8 | 0.093 | 0.041 | 0.052 | 0.000 | 119 | 4.16 |
| 4.0 | 0.097 | 0.039 | 0.036 | 0.000 | 102 | 3.71 |
| 4.2 | 0.110 | 0.043 | 0.029 | 0.000 | 94.8 | 3.52 |
| 4.4 | 0.083 | 0.030 | 0.017 | 0.000 | 83.2 | 3.15 |
| 4.6 | 0.070 | 0.022 | 0.011 | 0.000 | 73.6 | 2.84 |
| 4.8 | 0.084 | 0.024 | 0.010 | 0.000 | 70.3 | 2.76 |
| 5.0 | 0.078 | 0.021 | 0.007 | 0.000 | 65.4 | 2.61 |
| 5.2 | 0.061 | 0.014 | 0.004 | 0.000 | 57.9 | 2.34 |
| 5.4 | 0.062 | 0.013 | 0.003 | 0.000 | 53.2 | 2.19 |
| 5.6 | 0.065 | 0.012 | 0.002 | 0.000 | 49.7 | 2.07 |
| 5.8 | 0.052 | 0.008 | 0.001 | 0.000 | 44.5 | 1.87 |
| 6.0 | 0.048 | 0.006 | 0.001 | 0.000 | 39.5 | 1.68 |
| 6.2 | 0.047 | 0.005 | 0.000 | 0.000 | 35.2 | 1.52 |
| 6.4 | 0.038 | 0.003 | 0.000 | 0.000 | 30.1 | 1.31 |
| 6.6 | 0.033 | 0.002 | 0.000 | 0.000 | 24.4 | 1.07 |
| 6.8 | 0.025 | 0.001 | 0.000 | 0.000 | 17.9 | 0.794 |
| 7.0 | 0.014 | 0.000 | 0.000 | 0.000 | 10.7 | 0.48 |
| 7.2 | 0.004 | 0.000 | 0.000 | 0.000 | 4.74 | 0.213 |

The peaks at 1.5 keV are below. A peak's place in LAK is the energy that has the same share of the electrons above it.

| Phase | Binding energy (eV) | In LAK (eV) | Height (b/eV per atom) | Made of |
| --- | --- | --- | --- | --- |
| V | 0.5 ± <0.1 | 0.5 | 325 | V d 61%, V p 36% |
| V | 2.6 ± 0.1 | 2.7 | 267 | V d 39%, V s 36%, V p 24% |

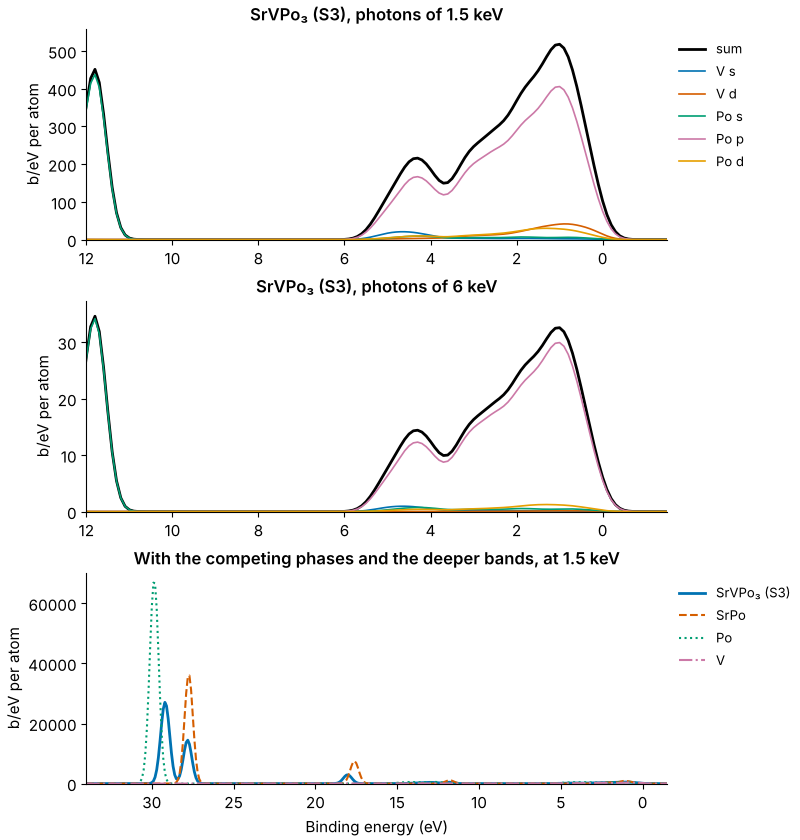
The valence photoemission of SrVPo3 (S3) in r²SCAN without spin–orbit coupling, by orbital at two photon energies, and beside its competing phases. Each crystal's energies are counted from its own valence top, or Fermi level if it has no gap, and lines are drawn 0.6 eV wide. The first two panels are scaled to the upper band, so a deeper peak may run off them.

### Wall times

Each is the whole time from the start to the converged result. Like runs can differ several times over from one machine to another.

```
VASP, r²SCAN, valence states, SrVPo3 (S3), 20 atoms, 500 eV, 6×6×3 k-points: 122.3 min on 16 virtual CPU cores (AMD EPYC)
VASP, LAK, valence states, SrVPo3 (S3), 20 atoms, 500 eV, 6×6×3 k-points: 130.2 min on 16 virtual CPU cores (AMD EPYC)
VASP, r²SCAN, valence states, SrPo, 2 atoms, 500 eV, 7×7×7 k-points: 0.28 min on 16 virtual CPU cores (AMD EPYC)
VASP, LAK, valence states, SrPo, 2 atoms, 500 eV, 7×7×7 k-points: 0.38 min on 16 virtual CPU cores (AMD EPYC)
VASP, r²SCAN, valence states, Po, 3 atoms, 500 eV, 10×10×6 k-points: 0.68 min on 16 virtual CPU cores (AMD EPYC)
VASP, LAK, valence states, Po, 3 atoms, 500 eV, 10×10×6 k-points: 0.78 min on 16 virtual CPU cores (AMD EPYC)
VASP, r²SCAN, valence states, V, 1 atoms, 500 eV, 18×18×18 k-points: 0.18 min on 16 virtual CPU cores (AMD EPYC)
VASP, LAK, valence states, V, 1 atoms, 500 eV, 18×18×18 k-points: 0.13 min on 16 virtual CPU cores (AMD EPYC)
```

## Adsorption of small molecules on SrVPo₃, polymorph S3

### Set-up

The slabs are cut from polymorph S3, as DFT relaxed it. Its indices are those of the surface energies.

The adsorption energy is E = E_both − E_slab − E_molecule, which is negative where the molecule binds. It bears on how the crystal takes to air, and on its use as a sensor or a catalyst.

The face is (001), on its best cut. It is the upper side of the (001) slab, whose other side differs and isn't searched. It is in a slab of 40 atoms whose surface cell is 6.85 by 7.02 Å at 89.4°, with one molecule in it. The sites are searched in PET-MAD, an open machine-learned potential trained on r²SCAN, with the D3 dispersion correction added. In each try the molecule is turned at random, lowered at a random place until it touches, and relaxed together with 0 of the slab's atoms. Those over 4 Å under the top are held. So are the magnetic atoms and their nearest neighbours, out to 1.15 times each one's shortest distance, since PET-MAD has no spin. Any binding to them is therefore unsure, in either direction. Water is also started split, as OH and H. A molecule counts as split if its own bonds have changed. After each try the molecule is taken away and the face relaxed again. If that lies over 0.05 eV under the clean face, the molecule has also set off a change of the face, and E_slab is the changed face's energy. A try doesn't count if it gains over 6 eV, if it only swaps an H with the slab, or if the molecule or a piece of it ends over 4.5 Å from the slab.

### The search

PET-MAD returned −197.0371 eV for the clean slab, and the following for the molecules alone.

| Molecule | Energy (eV) | Bonds (Å) |
| --- | --- | --- |
| H₂O | −15.3019 | O–H 0.96, O–H 0.96 |
| CO₂ | −24.7570 | C–O 1.16, C–O 1.16 |
| CO | −16.0395 | O–C 1.13 |
| NH₃ | −20.7768 | N–H 1.01, N–H 1.01, N–H 1.01 |

#### H₂O

The contacts are the shortest distance from each of the molecule's elements to the slab, and name the molecule's atom first. The height is its mean above the face's outermost atom.

| Started | Ended | Energy (eV) | E_slab (eV) | Adsorption energy (eV) | Its bonds (Å) | Closest contacts (Å) | Height (Å) | Face's largest move (Å) | Counts |
| --- | --- | --- | --- | --- | --- | --- | --- | --- | --- |
| whole | whole | −212.5983 | −197.0371 | −0.259 | O–H 0.96, O–H 0.96 | H–Po 3.19, O–Po 3.52 | 2.79 | 0.00 | yes |
| whole | whole | −212.5958 | −197.0371 | −0.257 | O–H 0.96, O–H 0.96 | H–Po 3.07, O–Po 3.56 | 2.77 | 0.00 | yes |
| whole | whole | −212.5785 | −197.0371 | −0.239 | O–H 0.96, O–H 0.96 | O–Po 3.46, H–Po 3.50 | 2.81 | 0.00 | yes |
| whole | whole | −212.5720 | −197.0371 | −0.233 | O–H 0.96, O–H 0.96 | H–Po 3.14, O–Po 3.36 | 2.70 | 0.00 | yes |
| whole | whole | −212.5695 | −197.0371 | −0.231 | O–H 0.96, O–H 0.96 | H–Po 3.17, O–Po 3.40 | 2.88 | 0.00 | yes |
| whole | whole | −212.5578 | −197.0371 | −0.219 | O–H 0.96, O–H 0.96 | H–Po 3.14, O–Po 3.39 | 2.83 | 0.00 | yes |
| whole | whole | −212.5542 | −197.0371 | −0.215 | O–H 0.96, O–H 0.96 | O–Po 3.36, H–Po 3.59 | 2.97 | 0.00 | yes |
| split | whole | −212.5361 | −197.0371 | −0.197 | O–H 0.96, O–H 0.96 | H–Po 3.18, O–Po 3.51 | 3.36 | 0.00 | yes |
| whole | whole | −212.5291 | −197.0371 | −0.190 | O–H 0.96, O–H 0.96 | H–Po 3.38, O–Po 3.55 | 3.34 | 0.00 | yes |
| whole | whole | −212.5267 | −197.0371 | −0.188 | O–H 0.96, O–H 0.96 | H–Po 3.45, O–Po 3.52 | 2.90 | 0.00 | yes |
| whole | whole | −212.5140 | −197.0371 | −0.175 | O–H 0.96, O–H 0.96 | H–Po 3.36, O–Po 3.56 | 2.76 | 0.00 | yes |
| whole | whole | −212.5070 | −197.0371 | −0.168 | O–H 0.96, O–H 0.96 | H–Po 3.29, O–Po 3.58 | 2.85 | 0.00 | yes |
| whole | whole | −212.4967 | −197.0371 | −0.158 | O–H 0.96, O–H 0.96 | H–Po 3.08, O–Po 3.63 | 2.80 | 0.00 | yes |
| whole | whole | −212.4517 | −197.0371 | −0.113 | O–H 0.96, O–H 0.96 | H–Po 3.12, O–Po 3.53 | 2.91 | 0.00 | yes |
| whole | whole | −212.4334 | −197.0371 | −0.094 | O–H 0.96, O–H 0.96 | H–Po 3.53, O–Po 3.65 | 3.57 | 0.00 | yes |
| split | split | −210.4717 | −197.0371 | 1.867 | O–H 0.96 | H–V 1.64, O–Po 2.17 | 0.82 | 0.00 | yes |
| split | split | −210.4711 | −197.0371 | 1.868 | O–H 0.97 | H–V 1.65, O–Po 2.16 | 0.82 | 0.00 | yes |
| split | split | −210.4693 | −197.0371 | 1.870 | O–H 0.97 | H–V 1.64, O–Po 2.17 | 0.83 | 0.00 | yes |
| split | split | −210.2892 | −197.0371 | 2.050 | O–H 0.96 | H–V 1.66, O–Po 2.20 | 1.10 | 0.00 | yes |
| split | split | −210.2550 | −197.0371 | 2.084 | O–H 0.97 | H–V 1.64, O–Po 2.46 | 1.01 | 0.00 | yes |
| split | split | −210.1781 | −197.0371 | 2.161 | O–H 0.97 | H–V 1.64, O–Po 2.49 | 1.01 | 0.00 | yes |
| split | split | −210.0870 | −197.0371 | 2.252 | O–H 0.96 | H–V 1.66, O–Po 2.18 | 1.06 | 0.00 | yes |
| split | split | −210.0295 | −197.0371 | 2.310 | O–H 0.96 | H–Po 1.77, O–Po 2.34 | 1.68 | 0.00 | yes |
| split | split | −209.6517 | −197.0371 | 2.687 | O–H 0.96 | H–Po 1.88, O–Po 2.16 | 1.54 | 0.00 | yes |
| split | split | −209.6466 | −197.0371 | 2.692 | O–H 0.97 | H–Po 1.79, O–Po 2.17 | 1.72 | 0.00 | yes |
| split | split | −209.6242 | −197.0371 | 2.715 | O–H 0.97 | H–Po 1.84, O–Po 2.25 | 1.73 | 0.00 | yes, though still falling |
| split | split | −209.5840 | −197.0371 | 2.755 | O–H 0.96 | H–Po 1.85, O–Po 2.14 | 1.48 | 0.00 | yes, though still falling |
| split | split | −209.4584 | −197.0371 | 2.881 | O–H 0.96 | H–Po 1.82, O–Po 2.28 | 1.80 | 0.00 | yes |

#### CO₂

| Started | Ended | Energy (eV) | E_slab (eV) | Adsorption energy (eV) | Its bonds (Å) | Closest contacts (Å) | Height (Å) | Face's largest move (Å) | Counts |
| --- | --- | --- | --- | --- | --- | --- | --- | --- | --- |
| whole | whole | −222.1986 | −197.0371 | −0.405 | C–O 1.16, C–O 1.16 | O–Po 3.62, C–Po 3.98 | 3.20 | 0.00 | yes |
| whole | whole | −222.1952 | −197.0371 | −0.401 | C–O 1.16, C–O 1.16 | C–Po 3.76, O–Po 3.87 | 3.22 | 0.00 | yes |
| whole | whole | −222.1942 | −197.0371 | −0.400 | C–O 1.16, C–O 1.16 | O–Po 3.75, C–Po 3.79 | 3.39 | 0.00 | yes |
| whole | whole | −222.1924 | −197.0371 | −0.398 | C–O 1.16, C–O 1.16 | O–Po 3.70, C–Po 3.99 | 3.17 | 0.00 | yes |
| whole | whole | −222.1907 | −197.0371 | −0.397 | C–O 1.16, C–O 1.16 | C–Po 3.72, O–Po 3.75 | 3.37 | 0.00 | yes |
| whole | whole | −222.1871 | −197.0371 | −0.393 | C–O 1.16, C–O 1.16 | C–Po 3.68, O–Po 3.78 | 3.36 | 0.00 | yes |
| whole | whole | −222.1849 | −197.0371 | −0.391 | C–O 1.16, C–O 1.16 | O–Po 3.70, C–Po 3.78 | 3.16 | 0.00 | yes |
| whole | whole | −222.1771 | −197.0371 | −0.383 | C–O 1.16, C–O 1.16 | C–Po 3.61, O–Po 3.72 | 3.60 | 0.00 | yes |
| whole | whole | −222.1759 | −197.0371 | −0.382 | C–O 1.16, C–O 1.16 | O–Po 3.71, C–Po 3.99 | 3.13 | 0.00 | yes |
| whole | whole | −222.1449 | −197.0371 | −0.351 | C–O 1.16, C–O 1.16 | O–Po 3.75, C–Po 3.79 | 3.61 | 0.00 | yes |
| whole | whole | −222.1347 | −197.0371 | −0.341 | C–O 1.16, C–O 1.16 | O–Po 3.70, C–Po 3.76 | 3.29 | 0.00 | yes |
| whole | whole | −222.1315 | −197.0371 | −0.337 | C–O 1.16, C–O 1.16 | O–Po 3.59, C–Po 3.81 | 3.43 | 0.00 | yes |
| whole | whole | −222.1210 | −197.0371 | −0.327 | C–O 1.16, C–O 1.16 | O–Po 3.77, C–Po 3.81 | 3.29 | 0.00 | yes |
| whole | whole | −222.1123 | −197.0371 | −0.318 | C–O 1.16, C–O 1.16 | O–Po 3.73, C–Po 3.90 | 3.23 | 0.00 | yes |

#### CO

| Started | Ended | Energy (eV) | E_slab (eV) | Adsorption energy (eV) | Its bonds (Å) | Closest contacts (Å) | Height (Å) | Face's largest move (Å) | Counts |
| --- | --- | --- | --- | --- | --- | --- | --- | --- | --- |
| whole | whole | −213.2565 | −197.0371 | −0.180 | O–C 1.13 | O–Po 4.04, C–Po 4.13 | 3.78 | 0.00 | yes |
| whole | whole | −213.2363 | −197.0371 | −0.160 | O–C 1.13 | C–Po 3.66, O–Po 3.96 | 3.23 | 0.00 | yes |
| whole | whole | −213.2360 | −197.0371 | −0.159 | O–C 1.13 | O–Po 4.01, C–Po 4.31 | 3.47 | 0.00 | yes |
| whole | whole | −213.2230 | −197.0371 | −0.146 | O–C 1.13 | C–Po 3.77, O–Po 4.08 | 3.26 | 0.00 | yes |
| whole | whole | −213.2212 | −197.0371 | −0.145 | O–C 1.13 | C–Po 3.86, O–Po 3.99 | 3.20 | 0.00 | yes |
| whole | whole | −213.2092 | −197.0371 | −0.133 | O–C 1.13 | C–Po 3.93, O–Po 4.04 | 3.54 | 0.00 | yes |
| whole | whole | −213.1941 | −197.0371 | −0.118 | O–C 1.13 | C–Po 3.93, O–Po 4.10 | 3.31 | 0.00 | yes |
| whole | whole | −213.1914 | −197.0371 | −0.115 | O–C 1.13 | O–Po 3.70, C–Po 3.94 | 3.21 | 0.00 | yes |
| whole | whole | −213.1786 | −197.0371 | −0.102 | O–C 1.13 | C–Po 4.01, O–Po 4.04 | 3.67 | 0.00 | yes |
| whole | whole | −213.1781 | −197.0371 | −0.102 | O–C 1.13 | C–Po 3.67, O–Po 3.87 | 3.29 | 0.00 | yes |
| whole | whole | −213.1651 | −197.0371 | −0.089 | O–C 1.13 | C–Po 3.68, O–Po 4.29 | 3.22 | 0.00 | yes |
| whole | whole | −213.1574 | −197.0371 | −0.081 | O–C 1.13 | C–Po 3.84, O–Po 3.86 | 3.30 | 0.00 | yes |
| whole | whole | −213.1570 | −197.0371 | −0.080 | O–C 1.13 | C–Po 3.81, O–Po 3.98 | 3.24 | 0.00 | yes |
| whole | whole | −213.1413 | −197.0371 | −0.065 | O–C 1.13 | C–Po 4.44, O–Po 5.43 | 4.92 | 0.00 | yes |

#### NH₃

| Started | Ended | Energy (eV) | E_slab (eV) | Adsorption energy (eV) | Its bonds (Å) | Closest contacts (Å) | Height (Å) | Face's largest move (Å) | Counts |
| --- | --- | --- | --- | --- | --- | --- | --- | --- | --- |
| whole | whole | −217.9662 | −197.0371 | −0.152 | N–H 1.01, N–H 1.01, N–H 1.01 | N–Po 3.42, H–Po 3.42 | 3.05 | 0.00 | yes |
| whole | whole | −217.9506 | −197.0371 | −0.137 | N–H 1.01, N–H 1.01, N–H 1.01 | N–Po 3.46, H–Po 3.54 | 3.20 | 0.00 | yes |
| whole | whole | −217.9480 | −197.0371 | −0.134 | N–H 1.01, N–H 1.01, N–H 1.01 | H–Po 3.15, N–Po 3.51 | 2.89 | 0.00 | yes |
| whole | whole | −217.9464 | −197.0371 | −0.132 | N–H 1.01, N–H 1.01, N–H 1.01 | H–Po 3.39, N–Po 3.46 | 3.04 | 0.00 | yes |
| whole | whole | −217.9430 | −197.0371 | −0.129 | N–H 1.01, N–H 1.01, N–H 1.01 | N–Po 3.38, H–Po 3.42 | 2.98 | 0.00 | yes |
| whole | whole | −217.9102 | −197.0371 | −0.096 | N–H 1.01, N–H 1.01, N–H 1.01 | H–Po 3.43, N–Po 3.59 | 2.96 | 0.00 | yes |
| whole | whole | −217.8622 | −197.0371 | −0.048 | N–H 1.01, N–H 1.01, N–H 1.01 | H–Po 3.21, N–Po 3.55 | 3.45 | 0.00 | yes |
| whole | whole | −217.8565 | −197.0371 | −0.043 | N–H 1.01, N–H 1.01, N–H 1.01 | H–Po 3.10, N–Po 4.03 | 3.07 | 0.00 | yes |
| whole | whole | −217.8558 | −197.0371 | −0.042 | N–H 1.01, N–H 1.01, N–H 1.01 | H–Po 3.12, N–Po 3.94 | 2.97 | 0.00 | yes |
| whole | whole | −217.8501 | −197.0371 | −0.036 | N–H 1.01, N–H 1.01, N–H 1.01 | H–Po 3.34, N–Po 3.76 | 3.16 | 0.00 | yes |
| whole | whole | −217.8453 | −197.0371 | −0.031 | N–H 1.01, N–H 1.01, N–H 1.01 | H–Po 3.32, N–Po 3.44 | 3.08 | 0.00 | yes |
| whole | whole | −217.8396 | −197.0371 | −0.026 | N–H 1.01, N–H 1.01, N–H 1.01 | H–Po 3.21, N–Po 3.90 | 3.07 | 0.00 | yes |
| whole | whole | −217.8345 | −197.0371 | −0.021 | N–H 1.01, N–H 1.01, N–H 1.01 | H–Po 3.32, N–Po 3.84 | 2.85 | 0.00 | yes |
| whole | whole | −217.8280 | −197.0371 | −0.014 | N–H 1.01, N–H 1.01, N–H 1.01 | H–Po 3.03, N–Po 3.91 | 3.93 | 0.00 | yes |

For the most strongly bound try, CO₂, E = −222.1986 − (−197.0371) − (−24.7570) = −0.405 eV. The whole search took 97 s on a machine with 60 CPU cores.

### Result

| Molecule | PET-MAD (eV) | Closest contacts (Å) |
| --- | --- | --- |
| CO₂ | −0.40 | O–Po 3.62, C–Po 3.98 |
| H₂O | −0.26 | H–Po 3.19, O–Po 3.52 |
| CO | −0.18 | O–Po 4.04, C–Po 4.13 |
| NH₃ | −0.15 | N–Po 3.42, H–Po 3.42 |
| H₂O, split | 1.87 | H–V 1.64, O–Po 2.17 |

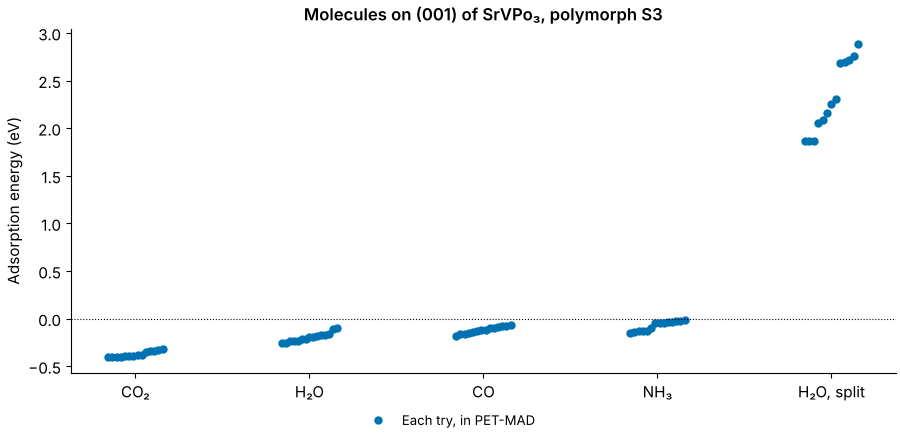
The adsorption energy at the end of each try that counts. Below zero the molecule is bound.

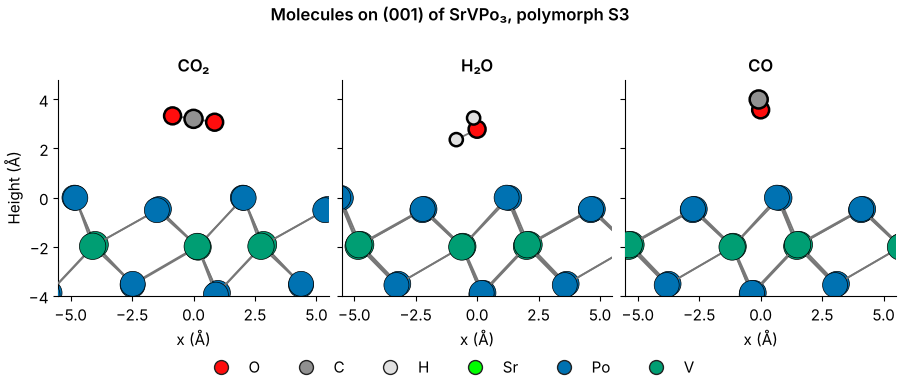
The geometries of the most strongly bound molecules in PET-MAD, seen along y, with a slice of the slab 7.2 Å deep. The molecule's atoms have heavy outlines and are drawn in front, and heights are from the face's outermost atom, which can lie outside the slice.

### Limits

These are static energies at 0 K for one molecule in each cell, with no zero-point energy or entropy. No barrier to splitting was calculated, and a search from random starts can miss the lowest site. Molecules with a spin, such as O₂, were left out, as PET-MAD has none. CO₂ was only started straight, and its lowest try stayed nearly so. Bent and bonded to the face, it might bind far more strongly. Spin–orbit coupling is left out, though it is strong in Po. No try has a value in DFT, so these have no error bar.

